# Simulated properties of K2Na5Li19Cu4Ag2Cl32, polymorph F2 (part 5 of 7)

The nominal charges in K2Na5Li19Cu4Ag2Cl32 are K +1, Na +1, Li +1, Cu +1, Ag +1 and Cl -1. A structure search gave the polymorphs and their orderings their names. “The learned potential” is the interatomic potential of that search. PET-MAD and PET-OMat are open learned potentials, and are named wherever they're used. Our DFT code, like VASP, is a plane-wave DFT code. These logs supplement a report on the compound, whose other calculations supply the inputs that aren't derived here.

F2-210, an ordering of polymorph F2, as relaxed in r²SCAN+rVV10 with no U, in fractional coordinates:
P1; a 9.771, b 10.372, c 13.228, α 67.9, β 78.3, γ 74.7
K 0.579 0.049 0.467
K 0.907 0.454 0.526
Na 0.196 0.700 0.394
Na 0.313 0.807 0.594
Na 0.165 0.192 0.400
Na 0.057 0.558 0.724
Na 0.185 0.682 0.914
Li 0.067 0.083 0.195
Li 0.692 0.200 0.148
Li 0.320 0.316 0.088
Li 0.434 0.453 0.263
Li 0.937 0.435 0.032
Li 0.068 0.560 0.204
Li 0.687 0.690 0.148
Li 0.316 0.817 0.089
Li 0.944 0.939 0.028
Li 0.558 0.064 0.969
Li 0.436 0.420 0.797
Li 0.559 0.562 0.970
Li 0.185 0.187 0.903
Li 0.802 0.807 0.859
Li 0.807 0.302 0.857
Li 0.667 0.659 0.689
Li 0.686 0.174 0.686
Li 0.431 0.932 0.798
Li 0.056 0.057 0.731
Cu 0.436 0.987 0.244
Cu 0.770 0.337 0.319
Cu 0.530 0.581 0.444
Cu 0.915 0.924 0.582
Ag 0.817 0.817 0.336
Ag 0.312 0.308 0.589
Cl 0.439 0.680 0.792
Cl 0.187 0.943 0.910
Cl 0.054 0.812 0.736
Cl 0.317 0.569 0.093
Cl 0.676 0.918 0.689
Cl 0.438 0.175 0.794
Cl 0.296 0.056 0.612
Cl 0.557 0.812 0.975
Cl 0.926 0.148 0.556
Cl 0.672 0.408 0.700
Cl 0.585 0.342 0.467
Cl 0.807 0.050 0.861
Cl 0.197 0.447 0.386
Cl 0.943 0.740 0.525
Cl 0.830 0.553 0.304
Cl 0.049 0.294 0.738
Cl 0.453 0.679 0.268
Cl 0.251 0.942 0.379
Cl 0.066 0.826 0.201
Cl 0.314 0.551 0.598
Cl 0.669 0.944 0.161
Cl 0.447 0.216 0.259
Cl 0.312 0.065 0.083
Cl 0.599 0.739 0.494
Cl 0.934 0.189 0.027
Cl 0.688 0.448 0.137
Cl 0.558 0.307 0.976
Cl 0.838 0.107 0.312
Cl 0.193 0.423 0.908
Cl 0.927 0.693 0.031
Cl 0.804 0.559 0.853
Cl 0.084 0.323 0.190
K has 6 Cl at 2.90–3.07 Å; Na has 6 Cl at 2.62–3.01 Å; Li has 5 or 6 Cl at 2.37–2.90 Å (uncounted ones from 2.98); Cu has 4 Cl at 2.24–2.62 Å; Ag has 6 Cl at 2.56–2.96 Å.
By those neighbours, no two K share an anion; the Na polyhedra share corners and edges with one another and form chains; the Li polyhedra share corners and edges with one another and form sheets; the Cu polyhedra share corners with one another and form isolated groups; no two Ag share an anion. All the bonds between cations and anions together form a three-dimensional network.

F2-1, one ordering of polymorph F2, as relaxed in r²SCAN+rVV10 with no U, in fractional coordinates:
P1; a 9.729, b 10.345, c 13.326, α 68.0, β 78.9, γ 74.9
K 0.152 0.194 0.905
K 0.814 0.809 0.837
Na 0.930 0.925 0.053
Na 0.555 0.060 0.975
Na 0.452 0.444 0.778
Na 0.560 0.556 0.975
Na 0.070 0.568 0.712
Li 0.204 0.687 0.398
Li 0.431 0.939 0.279
Li 0.058 0.057 0.231
Li 0.676 0.182 0.167
Li 0.812 0.312 0.343
Li 0.313 0.303 0.111
Li 0.434 0.434 0.286
Li 0.915 0.413 0.066
Li 0.058 0.554 0.234
Li 0.675 0.681 0.172
Li 0.313 0.800 0.112
Li 0.563 0.571 0.458
Li 0.809 0.815 0.344
Li 0.569 0.071 0.458
Li 0.941 0.436 0.518
Li 0.316 0.831 0.566
Li 0.319 0.323 0.570
Li 0.943 0.957 0.517
Li 0.191 0.193 0.397
Cu 0.802 0.334 0.810
Cu 0.165 0.657 0.965
Cu 0.692 0.729 0.619
Cu 0.656 0.209 0.632
Ag 0.398 0.947 0.769
Ag 0.047 0.074 0.704
Cl 0.512 0.698 0.752
Cl 0.188 0.883 0.926
Cl 0.088 0.832 0.684
Cl 0.306 0.550 0.120
Cl 0.701 0.985 0.626
Cl 0.443 0.185 0.771
Cl 0.329 0.076 0.564
Cl 0.549 0.799 0.997
Cl 0.954 0.203 0.499
Cl 0.704 0.407 0.644
Cl 0.558 0.327 0.454
Cl 0.826 0.094 0.859
Cl 0.189 0.446 0.401
Cl 0.914 0.695 0.535
Cl 0.809 0.563 0.349
Cl 0.081 0.326 0.678
Cl 0.436 0.686 0.286
Cl 0.188 0.936 0.400
Cl 0.062 0.799 0.237
Cl 0.326 0.571 0.578
Cl 0.675 0.927 0.176
Cl 0.435 0.186 0.284
Cl 0.300 0.051 0.113
Cl 0.559 0.818 0.458
Cl 0.918 0.172 0.079
Cl 0.681 0.430 0.175
Cl 0.541 0.304 0.992
Cl 0.809 0.059 0.350
Cl 0.197 0.474 0.906
Cl 0.925 0.660 0.061
Cl 0.841 0.493 0.870
Cl 0.066 0.311 0.222
K has 6 Cl at 2.91–3.10 Å; Na has 6 Cl at 2.59–2.87 Å; Li has 5 or 6 Cl at 2.41–2.90 Å; Cu has 3 or 4 Cl at 2.22–2.49 Å; Ag has 4 or 5 Cl at 2.54–3.00 Å.
By those neighbours, no two K share an anion; the Na polyhedra share corners and edges with one another and form sheets; the Li polyhedra share corners and edges with one another and form sheets; the Cu polyhedra share corners with one another and form isolated groups; the Ag polyhedra share corners with one another and form isolated groups. All the bonds between cations and anions together form a three-dimensional network.

A calculation below may use another cell or other axes, or relax the structure again.

## Thermal expansion and heat capacity of polymorph F2

The phonons here are calculated in the learned interatomic potential that was used for the structure search.

A harmonic crystal doesn't expand. A real one does because its frequencies change with strain, so that straining it can lower the phonons' free energy at the cost of some elastic energy. Two routes are taken. The first expands to first order about the static structure, which gives every direction. The second finds the least of the free energy over several volumes, which also gives the bulk modulus against temperature, but it keeps the static shape of the cell at each volume. Neither includes the change of frequency that the phonons' own amplitudes bring.

Polymorph F2 is an ensemble of orderings. The values are for ordering F2-210 (P1, 64 atoms), ordering F2-1 (P1, 64 atoms) and ordering C (P1, 64 atoms), which stand for 75%, 25% and 0% of its weight at 300 K, each for itself and for any uncalculated orderings that are assigned to it. Its values are their averages with those weights, scaled to add up to one, at every temperature, and a spread is their weighted standard deviation. Each is a periodic ordering, so disorder within a crystal isn't included.

### Ordering F2-210

The ordering (P1, 64 atoms) was taken from DFT and relaxed again in the learned potential, since phonons need a structure at rest in the forces that are used. Its volume went from 18.591 to 18.658 Å³ per atom, a change of 0.4%, and the furthest that an atom moved within the cell was 0.112 Å. The conventional cell is then a = 9.791, b = 10.370 and c = 13.254 Å, with α = 67.8°, β = 78.3° and γ = 74.8°.

The force constants come from moving each of the 64 atoms of the primitive cell by ±0.02 Å along three axes, in a supercell of 2240 atoms whose shortest repeat is 37.8 Å. On a mesh of 6×6×6 wave vectors, which avoids Γ, the frequencies reach 12.02 THz and average 5.05 THz. The lowest is 0.21 THz, so none is imaginary.

The mesh's modes are spread as follows, per atom of the crystal. Each mode is divided among the elements by their shares of its kinetic energy.

| Frequency (THz) | All | Na | Cu | Li | Ag | K | Cl |
| --- | --- | --- | --- | --- | --- | --- | --- |
| 0.00 to 0.40 | 0.0012 | 0.0001 | 0.0002 | 0.0001 | 0.0001 | 0.0000 | 0.0007 |
| 0.40 to 0.80 | 0.0077 | 0.0004 | 0.0014 | 0.0004 | 0.0013 | 0.0003 | 0.0038 |
| 0.80 to 1.20 | 0.0816 | 0.0019 | 0.0306 | 0.0020 | 0.0272 | 0.0016 | 0.0183 |
| 1.20 to 1.60 | 0.1069 | 0.0035 | 0.0379 | 0.0027 | 0.0244 | 0.0034 | 0.0350 |
| 1.60 to 2.00 | 0.1209 | 0.0049 | 0.0381 | 0.0040 | 0.0168 | 0.0058 | 0.0514 |
| 2.00 to 2.40 | 0.1263 | 0.0082 | 0.0235 | 0.0066 | 0.0085 | 0.0058 | 0.0738 |
| 2.40 to 2.80 | 0.1370 | 0.0098 | 0.0113 | 0.0082 | 0.0040 | 0.0073 | 0.0964 |
| 2.80 to 3.21 | 0.1539 | 0.0131 | 0.0070 | 0.0100 | 0.0018 | 0.0065 | 0.1156 |
| 3.21 to 3.61 | 0.1765 | 0.0163 | 0.0044 | 0.0137 | 0.0012 | 0.0074 | 0.1335 |
| 3.61 to 4.01 | 0.1665 | 0.0163 | 0.0028 | 0.0171 | 0.0009 | 0.0080 | 0.1214 |
| 4.01 to 4.41 | 0.1923 | 0.0179 | 0.0027 | 0.0322 | 0.0011 | 0.0076 | 0.1307 |
| 4.41 to 4.81 | 0.2034 | 0.0160 | 0.0027 | 0.0555 | 0.0010 | 0.0084 | 0.1197 |
| 4.81 to 5.21 | 0.2053 | 0.0171 | 0.0023 | 0.0588 | 0.0012 | 0.0060 | 0.1199 |
| 5.21 to 5.61 | 0.1937 | 0.0133 | 0.0017 | 0.0650 | 0.0007 | 0.0051 | 0.1079 |
| 5.61 to 6.01 | 0.1876 | 0.0122 | 0.0017 | 0.0784 | 0.0005 | 0.0049 | 0.0899 |
| 6.01 to 6.41 | 0.1583 | 0.0143 | 0.0017 | 0.0703 | 0.0004 | 0.0047 | 0.0671 |
| 6.41 to 6.81 | 0.1444 | 0.0167 | 0.0015 | 0.0582 | 0.0005 | 0.0044 | 0.0633 |
| 6.81 to 7.21 | 0.1131 | 0.0133 | 0.0015 | 0.0513 | 0.0010 | 0.0030 | 0.0429 |
| 7.21 to 7.61 | 0.0888 | 0.0093 | 0.0045 | 0.0397 | 0.0004 | 0.0020 | 0.0330 |
| 7.61 to 8.01 | 0.0723 | 0.0117 | 0.0032 | 0.0337 | 0.0003 | 0.0005 | 0.0230 |
| 8.01 to 8.41 | 0.0545 | 0.0110 | 0.0008 | 0.0270 | 0.0002 | 0.0003 | 0.0153 |
| 8.41 to 8.82 | 0.0586 | 0.0022 | 0.0045 | 0.0374 | 0.0001 | 0.0003 | 0.0142 |
| 8.82 to 9.22 | 0.0353 | 0.0011 | 0.0008 | 0.0286 | 0.0000 | 0.0001 | 0.0046 |
| 9.22 to 9.62 | 0.0394 | 0.0010 | 0.0003 | 0.0339 | 0.0000 | 0.0001 | 0.0041 |
| 9.62 to 10.02 | 0.0320 | 0.0007 | 0.0002 | 0.0281 | 0.0000 | 0.0001 | 0.0029 |
| 10.02 to 10.42 | 0.0398 | 0.0008 | 0.0001 | 0.0356 | 0.0000 | 0.0001 | 0.0032 |
| 10.42 to 10.82 | 0.0399 | 0.0009 | 0.0001 | 0.0355 | 0.0000 | 0.0001 | 0.0033 |
| 10.82 to 11.22 | 0.0266 | 0.0002 | 0.0001 | 0.0244 | 0.0000 | 0.0000 | 0.0019 |
| 11.22 to 11.62 | 0.0275 | 0.0003 | 0.0001 | 0.0247 | 0.0000 | 0.0000 | 0.0024 |
| 11.62 to 12.02 | 0.0085 | 0.0001 | 0.0000 | 0.0075 | 0.0000 | 0.0000 | 0.0009 |

#### Heat capacity and entropy

With x = hν/kT, a mode adds k·x²eˣ/(eˣ − 1)² to the heat capacity, k[x/(eˣ − 1) − ln(1 − e⁻ˣ)] to the entropy, and hν/2 + kT ln(1 − e⁻ˣ) to the free energy. These are averaged over the mesh, and given per atom. The mean square frequency is 31.44 THz², which corresponds to a Debye temperature of (h/k)·√(5⟨ν²⟩/3) = 347 K.

| T (K) | Free energy (meV) | Energy (meV) | Entropy (k) | Cv (k) | Cv (J/(g K)) |
| --- | --- | --- | --- | --- | --- |
| 0 | 31.32 | 31.32 | 0.0000 | 0.0000 | 0.0000 |
| 30 | 31.19 | 31.65 | 0.1752 | 0.3888 | 0.1072 |
| 40 | 30.98 | 32.09 | 0.3208 | 0.6392 | 0.1763 |
| 50 | 30.63 | 32.75 | 0.4914 | 0.8987 | 0.2479 |
| 75 | 29.07 | 35.33 | 0.9697 | 1.4751 | 0.4068 |
| 100 | 26.45 | 38.99 | 1.4550 | 1.8931 | 0.5221 |
| 125 | 22.82 | 43.40 | 1.9101 | 2.1792 | 0.6010 |
| 150 | 18.25 | 48.32 | 2.3259 | 2.3754 | 0.6551 |
| 200 | 6.63 | 59.11 | 3.0453 | 2.6110 | 0.7201 |
| 250 | −7.82 | 70.66 | 3.6429 | 2.7379 | 0.7551 |
| 300 | −24.63 | 82.63 | 4.1492 | 2.8126 | 0.7757 |
| 350 | −43.47 | 94.86 | 4.5866 | 2.8598 | 0.7888 |
| 400 | −64.08 | 107.26 | 4.9706 | 2.8913 | 0.7975 |
| 450 | −86.25 | 119.76 | 5.3125 | 2.9134 | 0.8036 |
| 500 | −109.81 | 132.35 | 5.6204 | 2.9295 | 0.8080 |
| 600 | −160.62 | 157.70 | 6.1565 | 2.9506 | 0.8138 |
| 700 | −215.69 | 183.18 | 6.6124 | 2.9635 | 0.8174 |
| 800 | −274.41 | 208.76 | 7.0087 | 2.9720 | 0.8197 |
| 900 | −336.35 | 234.40 | 7.3591 | 2.9778 | 0.8213 |
| 1000 | −401.14 | 260.08 | 7.6731 | 2.9820 | 0.8225 |

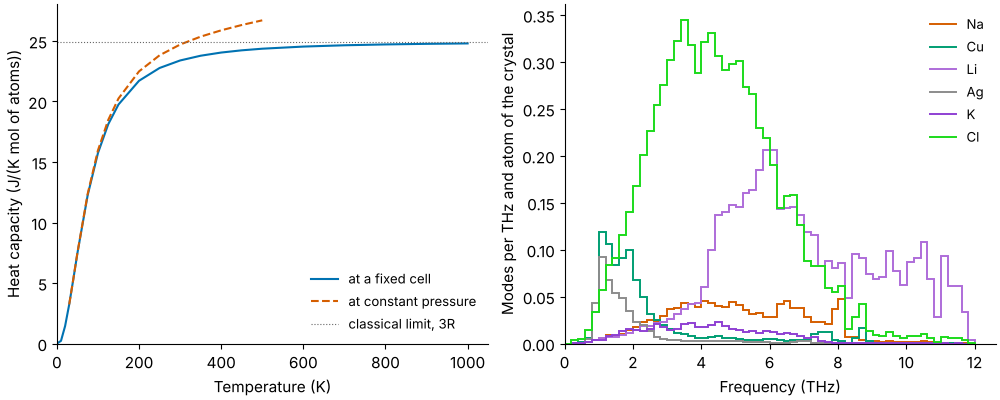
The lattice's heat capacity in ordering F2-210 (left), and the density of the phonons from which it comes, divided among the elements by their shares of each mode's kinetic energy (right). The curve at constant pressure ends before the strain from warming passes 1.7% in the mean or 3% in one direction.

#### Stiffness

The cell was strained by ±0.6% in each of the six Voigt directions, with shears as engineering strains, and its atoms were relaxed each time. x, y and z are the Cartesian axes in which the conventional cell's unit vectors are a = (1.000, −0.001, 0.003), b = (0.263, 0.965, 0.001), c = (0.201, 0.336, 0.920). Stresses are in GPa, and positive in tension.

| Strain | xx | yy | zz | yz | xz | xy | Energy (meV/atom) | Largest shift (Å) |
| --- | --- | --- | --- | --- | --- | --- | --- | --- |
| +xx | 0.287 | 0.118 | 0.104 | −0.001 | −0.003 | 0.017 | 0.100 | 0.024 |
| −xx | −0.296 | −0.122 | −0.110 | 0.002 | 0.007 | −0.015 | 0.103 | 0.028 |
| +yy | 0.116 | 0.361 | 0.136 | 0.007 | −0.001 | 0.007 | 0.129 | 0.014 |
| −yy | −0.123 | −0.388 | −0.145 | −0.007 | 0.001 | −0.011 | 0.136 | 0.013 |
| +zz | 0.104 | 0.139 | 0.263 | 0.014 | −0.006 | 0.020 | 0.094 | 0.035 |
| −zz | −0.111 | −0.142 | −0.282 | −0.012 | 0.003 | −0.019 | 0.099 | 0.035 |
| +yz | −0.002 | 0.006 | 0.013 | 0.101 | −0.003 | −0.008 | 0.037 | 0.012 |
| −yz | −0.001 | −0.009 | −0.014 | −0.101 | 0.002 | 0.008 | 0.037 | 0.013 |
| +xz | −0.008 | −0.002 | −0.008 | −0.002 | 0.082 | 0.001 | 0.030 | 0.019 |
| −xz | 0.005 | 0.000 | 0.002 | 0.003 | −0.081 | −0.001 | 0.030 | 0.027 |
| +xy | 0.014 | 0.008 | 0.018 | −0.008 | 0.001 | 0.104 | 0.038 | 0.014 |
| −xy | −0.017 | −0.010 | −0.020 | 0.008 | −0.001 | −0.104 | 0.038 | 0.014 |

Each column of the stiffness is the difference between two such stresses over 0.012. So C₁₁ = (0.287 − (−0.296))/0.012 = 48.6 GPa. Making the matrix symmetric and giving it the relaxed structure's symmetry changes no entry by more than 0.1 GPa.

| C (GPa) | xx | yy | zz | yz | xz | xy |
| --- | --- | --- | --- | --- | --- | --- |
| xx | 48.6 | 20.0 | 17.9 | −0.2 | −0.9 | 2.6 |
| yy | 20.0 | 62.5 | 23.4 | 1.2 | −0.2 | 1.5 |
| zz | 17.9 | 23.4 | 45.4 | 2.2 | −0.8 | 3.2 |
| yz | −0.2 | 1.2 | 2.2 | 16.8 | −0.4 | −1.3 |
| xz | −0.9 | −0.2 | −0.8 | −0.4 | 13.6 | 0.2 |
| xy | 2.6 | 1.5 | 3.2 | −1.3 | 0.2 | 17.3 |

Its least eigenvalue is 13.5 GPa, so it resists every strain. Its inverse is the compliance S, and one over the sum of S's upper left nine entries is the static bulk modulus under even pressure, 29.6 GPa.

#### Grüneisen parameters

The force constants were calculated again in each of the twelve strained cells. A mode with eigenvector e and angular frequency ω then has γᵢ = −⟨e|∂D/∂εᵢ|e⟩/(2ω²) = −∂ln ω/∂εᵢ, where D is the dynamical matrix, and its volume parameter is the mean of γ along x, y and z. The optical modes at Γ are these. Modes within 0.005 THz share their mean. No separate long-range electric term is added to the phonons, so the splitting of longitudinal from transverse optical modes is missing at Γ and rough near it.

| Mode | THz | Mostly | γ xx | γ yy | γ zz | γ volume |
| --- | --- | --- | --- | --- | --- | --- |
| 4 | 0.98 | Ag 35% | −2.29 | 0.65 | 8.77 | 2.38 |
| 5 | 1.08 | Ag 42% | −1.22 | −1.43 | 0.77 | −0.63 |
| 6 | 1.12 | Cu 70% | 4.48 | 2.22 | 3.43 | 3.38 |
| 7 | 1.19 | Ag 58% | 2.06 | −1.85 | 3.34 | 1.19 |
| 8 | 1.24 | Cu 42% | −0.54 | 0.76 | 2.68 | 0.97 |
| 9 | 1.30 | Ag 41% | 1.68 | 1.11 | 3.52 | 2.10 |
| 10 | 1.34 | Cl 38% | 1.08 | 1.43 | 2.60 | 1.70 |
| 11 | 1.40 | Cu 46% | 1.05 | −0.33 | 2.10 | 0.94 |
| 12 | 1.49 | Cl 43% | −3.95 | 4.46 | 4.36 | 1.62 |
| 13 | 1.58 | Cl 42% | −0.25 | 0.88 | 1.78 | 0.81 |
| 14 | 1.64 | Cu 40% | 1.45 | 0.71 | 0.45 | 0.87 |
| 15 | 1.67 | Cl 38% | 2.03 | 1.00 | 1.51 | 1.51 |
| 16 | 1.76 | Cl 46% | 1.73 | 1.09 | 1.48 | 1.43 |
| 17 | 1.78 | Cu 51% | −0.43 | 1.38 | 2.74 | 1.23 |
| 18 | 1.80 | Cu 46% | 1.62 | 0.20 | 3.92 | 1.91 |
| 19 | 1.85 | Cu 39% | 1.33 | 1.19 | 2.57 | 1.70 |
| 20 | 1.92 | Cl 35% | 1.29 | 1.53 | 1.12 | 1.31 |
| 21 | 1.99 | Cu 45% | 2.18 | 0.56 | 1.98 | 1.57 |
| 22 | 2.02 | Cl 54% | 2.10 | 2.59 | 2.04 | 2.24 |
| 23 | 2.06 | Cl 57% | 3.21 | 1.41 | 2.85 | 2.49 |
| 24 | 2.17 | Cl 61% | 2.51 | 3.00 | 2.74 | 2.75 |
| 25 | 2.20 | Cl 58% | 2.36 | 1.59 | 3.46 | 2.47 |
| 26 | 2.25 | Cl 55% | 1.45 | 1.93 | 3.47 | 2.28 |
| 27 | 2.26 | Cl 70% | 1.38 | 2.96 | 2.83 | 2.39 |
| 28 | 2.35 | Cl 58% | 1.48 | 1.15 | 4.00 | 2.21 |
| 29 | 2.40 | Cl 65% | 1.86 | 1.65 | 1.91 | 1.81 |
| 30 | 2.46 | Cl 77% | 2.12 | 2.30 | 1.66 | 2.03 |
| 31 | 2.48 | Cl 66% | 1.60 | 1.66 | 2.18 | 1.81 |
| 32 | 2.55 | Cl 70% | 2.46 | 3.86 | 1.80 | 2.70 |
| 33 | 2.57 | Cl 76% | 2.03 | 1.40 | 1.99 | 1.81 |
| 34 | 2.61 | Cl 82% | 3.54 | 3.45 | 2.76 | 3.25 |
| 35 | 2.68 | Cl 76% | 3.10 | 3.32 | 1.95 | 2.79 |
| 36 | 2.74 | Cl 72% | 2.69 | 2.41 | 2.30 | 2.46 |
| 37 | 2.75 | Cl 70% | 2.73 | 3.30 | 1.47 | 2.50 |
| 38 | 2.79 | Cl 77% | 2.54 | 1.09 | 1.48 | 1.70 |
| 39 | 2.82 | Cl 74% | 2.54 | 1.43 | 1.70 | 1.89 |
| 40 | 2.89 | Cl 75% | 2.56 | 2.60 | 1.62 | 2.26 |
| 41 | 2.92 | Cl 69% | 1.86 | 2.01 | 1.84 | 1.91 |
| 42 | 2.98 | Cl 83% | 2.10 | 2.23 | 1.24 | 1.85 |
| 43 | 3.03 | Cl 77% | 2.63 | 2.47 | 1.64 | 2.25 |
| 44 | 3.07 | Cl 76% | 2.27 | 1.54 | 3.05 | 2.29 |
| 45 | 3.09 | Cl 78% | 2.07 | 2.25 | 1.56 | 1.96 |
| 46 | 3.11 | Cl 81% | 1.60 | 1.76 | 1.76 | 1.71 |
| 47 | 3.17 | Cl 73% | 1.82 | 2.05 | 1.72 | 1.86 |
| 48 | 3.22 | Cl 80% | 1.89 | 3.29 | 1.28 | 2.15 |
| 49 | 3.26 | Cl 74% | 2.04 | 1.79 | 2.80 | 2.21 |
| 50 | 3.31 | Cl 72% | 1.61 | 1.74 | 1.63 | 1.66 |
| 51 | 3.34 | Cl 73% | 1.56 | 2.12 | 1.73 | 1.80 |
| 52 | 3.37 | Cl 77% | 1.29 | 1.80 | 0.81 | 1.30 |
| 53 | 3.41 | Cl 78% | 1.81 | 1.32 | 1.70 | 1.61 |
| 54 | 3.43 | Cl 76% | 2.47 | 1.37 | 2.28 | 2.04 |
| 55 | 3.47 | Cl 80% | 2.10 | 1.62 | 1.32 | 1.68 |
| 56 | 3.48 | Cl 76% | 1.45 | 1.34 | 1.17 | 1.32 |
| 57 | 3.52 | Cl 72% | 2.05 | 1.67 | 1.76 | 1.83 |
| 58 | 3.57 | Cl 83% | 1.52 | 2.08 | 1.84 | 1.81 |
| 59 | 3.61 | Cl 81% | 1.73 | 2.18 | 1.34 | 1.75 |
| 60 | 3.63 | Cl 79% | 1.51 | 1.78 | 1.36 | 1.55 |
| 61 | 3.66 | Cl 69% | 2.08 | 1.31 | 1.89 | 1.76 |
| 62 | 3.74 | Cl 69% | 1.19 | 2.18 | 1.04 | 1.47 |
| 63 | 3.75 | Cl 70% | 1.36 | 0.82 | 2.27 | 1.48 |
| 64 | 3.80 | Cl 73% | 1.56 | 1.61 | 1.74 | 1.64 |
| 65 | 3.84 | Cl 64% | 2.43 | 2.40 | 1.75 | 2.19 |
| 66 | 3.87 | Cl 65% | 1.79 | 1.62 | 1.59 | 1.67 |
| 67 | 3.92 | Cl 63% | 2.18 | 1.08 | 1.60 | 1.62 |
| 68 | 3.96 | Cl 70% | 1.99 | 0.95 | 2.05 | 1.66 |
| 69 | 3.99 | Cl 73% | 2.01 | 2.21 | 1.90 | 2.04 |
| 70 | 4.02 | Cl 72% | 2.24 | 1.53 | 2.18 | 1.98 |
| 71 | 4.08 | Cl 67% | 2.13 | 2.01 | 1.65 | 1.93 |
| 72 | 4.09 | Cl 77% | 1.93 | 1.48 | 2.19 | 1.87 |
| 73 | 4.14 | Cl 74% | 1.95 | 1.71 | 1.35 | 1.67 |
| 74 | 4.15 | Cl 71% | 1.54 | 1.87 | 1.48 | 1.63 |
| 75 | 4.19 | Cl 69% | 2.41 | 1.80 | 2.22 | 2.14 |
| 76 | 4.24 | Cl 62% | 2.35 | 2.43 | 2.52 | 2.43 |
| 77 | 4.28 | Cl 71% | 2.15 | 2.20 | 1.58 | 1.97 |
| 78 | 4.31 | Cl 68% | 1.55 | 1.50 | 2.00 | 1.68 |
| 79 | 4.35 | Cl 69% | 2.06 | 2.35 | 2.24 | 2.22 |
| 80 | 4.37 | Cl 65% | 2.06 | 2.85 | 1.69 | 2.20 |
| 81 | 4.42 | Cl 45% | 2.13 | 4.08 | 1.11 | 2.44 |
| 82 | 4.44 | Cl 53% | 2.46 | 2.72 | 1.89 | 2.36 |
| 83 | 4.45 | Cl 55% | 1.62 | 4.11 | 1.19 | 2.31 |
| 84 | 4.49 | Li 43% | 2.28 | 4.20 | 0.98 | 2.49 |
| 85 | 4.51 | Cl 72% | 1.79 | 2.44 | 1.35 | 1.86 |
| 86 | 4.55 | Cl 54% | 1.57 | 3.66 | 1.40 | 2.21 |
| 87 | 4.62 | Cl 58% | 2.48 | 2.28 | 1.31 | 2.02 |
| 88 | 4.62 | Cl 52% | 1.41 | 3.61 | 1.46 | 2.16 |
| 89 | 4.64 | Cl 68% | 3.02 | 2.02 | 1.03 | 2.03 |
| 90 | 4.68 | Cl 53% | 2.27 | 3.57 | 1.72 | 2.52 |
| 91 | 4.71 | Cl 58% | 2.54 | 2.54 | 1.86 | 2.32 |
| 92 | 4.73 | Cl 64% | 2.01 | 2.56 | 1.47 | 2.01 |
| 93 | 4.75 | Cl 63% | 1.70 | 2.37 | 1.35 | 1.81 |
| 94 | 4.77 | Cl 48% | 2.09 | 3.31 | 1.34 | 2.25 |
| 95 | 4.81 | Cl 65% | 2.09 | 2.31 | 1.95 | 2.12 |
| 96 | 4.82 | Cl 65% | 1.38 | 1.06 | 0.81 | 1.09 |
| 97 | 4.84 | Cl 64% | 1.57 | 1.99 | 1.65 | 1.74 |
| 98 | 4.88 | Cl 68% | 1.79 | 1.99 | 1.13 | 1.64 |
| 99 | 4.90 | Cl 59% | 1.44 | 2.54 | 1.19 | 1.72 |
| 100 | 4.93 | Cl 48% | 1.71 | 2.66 | 0.88 | 1.75 |
| 101 | 4.96 | Cl 65% | 1.73 | 2.55 | 1.56 | 1.95 |
| 102 | 4.98 | Cl 48% | 1.77 | 2.67 | 0.94 | 1.79 |
| 103 | 5.03 | Cl 55% | 2.13 | 1.70 | 1.14 | 1.65 |
| 104 | 5.08 | Cl 53% | 2.08 | 2.01 | 1.33 | 1.81 |
| 105 | 5.11 | Cl 55% | 1.86 | 2.41 | 1.65 | 1.97 |
| 106 | 5.11 | Cl 58% | 1.79 | 1.82 | 1.56 | 1.72 |
| 107 | 5.19 | Cl 56% | 2.59 | 2.53 | 1.67 | 2.26 |
| 108 | 5.21 | Cl 63% | 1.27 | 2.54 | 1.01 | 1.61 |
| 109 | 5.24 | Cl 62% | 1.39 | 1.87 | 0.99 | 1.42 |
| 110 | 5.28 | Cl 57% | 1.67 | 2.23 | 1.77 | 1.89 |
| 111 | 5.32 | Cl 56% | 1.42 | 1.64 | 1.25 | 1.44 |
| 112 | 5.34 | Cl 47% | 1.67 | 2.51 | 0.99 | 1.72 |
| 113 | 5.37 | Cl 43% | 2.25 | 1.83 | 1.54 | 1.87 |
| 114 | 5.39 | Cl 47% | 2.22 | 2.15 | 1.31 | 1.90 |
| 115 | 5.42 | Cl 65% | 1.58 | 1.51 | 0.43 | 1.17 |
| 116 | 5.45 | Cl 55% | 1.16 | 1.38 | 1.23 | 1.26 |
| 117 | 5.49 | Cl 59% | 1.59 | 1.67 | 1.25 | 1.50 |
| 118 | 5.54 | Cl 64% | 1.55 | 1.42 | 1.82 | 1.59 |
| 119 | 5.57 | Cl 49% | 2.47 | 2.10 | 1.86 | 2.14 |
| 120 | 5.60 | Cl 58% | 1.17 | 1.75 | 0.84 | 1.26 |
| 121 | 5.62 | Cl 57% | 1.70 | 1.78 | 0.89 | 1.46 |
| 122 | 5.68 | Cl 47% | 1.97 | 1.58 | 1.10 | 1.55 |
| 123 | 5.69 | Cl 55% | 1.77 | 2.19 | 1.45 | 1.80 |
| 124 | 5.72 | Cl 60% | 1.62 | 1.32 | 1.45 | 1.46 |
| 125 | 5.78 | Cl 46% | 1.79 | 2.12 | 1.30 | 1.74 |
| 126 | 5.79 | Cl 56% | 1.25 | 2.49 | 0.85 | 1.53 |
| 127 | 5.80 | Li 48% | 1.44 | 2.11 | 1.21 | 1.59 |
| 128 | 5.81 | Li 46% | 1.99 | 2.88 | 1.80 | 2.22 |
| 129 | 5.88 | Cl 51% | 1.45 | 2.14 | 1.93 | 1.84 |
| 130 | 5.89 | Li 45% | 1.52 | 2.53 | 0.98 | 1.67 |
| 131 | 5.92 | Cl 47% | 1.29 | 2.01 | 1.35 | 1.55 |
| 132 | 5.96 | Li 55% | 1.94 | 2.65 | 1.76 | 2.12 |
| 133 | 6.01 | Li 50% | 1.39 | 2.35 | 2.00 | 1.91 |
| 134 | 6.03 | Cl 55% | 0.95 | 2.69 | 1.07 | 1.57 |
| 135 | 6.06 | Cl 58% | 1.58 | 2.12 | 1.86 | 1.85 |
| 136 | 6.09 | Li 64% | 1.45 | 2.18 | 1.49 | 1.71 |
| 137 | 6.10 | Cl 49% | 1.66 | 2.16 | 1.36 | 1.73 |
| 138 | 6.13 | Li 40% | 1.87 | 2.07 | 1.20 | 1.71 |
| 139 | 6.14 | Cl 46% | 1.55 | 1.63 | 1.65 | 1.61 |
| 140 | 6.23 | Cl 45% | 1.85 | 1.58 | 1.59 | 1.67 |
| 141 | 6.29 | Li 41% | 1.47 | 2.62 | 1.12 | 1.74 |
| 142 | 6.36 | Li 50% | 1.77 | 2.07 | 0.82 | 1.55 |
| 143 | 6.40 | Li 46% | 1.78 | 1.95 | 1.38 | 1.71 |
| 144 | 6.42 | Cl 43% | 1.96 | 1.32 | 1.11 | 1.46 |
| 145 | 6.48 | Cl 40% | 1.24 | 2.21 | 1.50 | 1.65 |
| 146 | 6.53 | Li 46% | 1.54 | 2.28 | 1.16 | 1.66 |
| 147 | 6.59 | Li 45% | 1.39 | 1.41 | 1.46 | 1.42 |
| 148 | 6.63 | Cl 46% | 1.40 | 1.22 | 1.46 | 1.36 |
| 149 | 6.65 | Cl 65% | 1.25 | 2.00 | 1.11 | 1.45 |
| 150 | 6.68 | Cl 59% | 1.14 | 1.24 | 1.27 | 1.22 |
| 151 | 6.75 | Li 50% | 1.14 | 1.71 | 0.70 | 1.18 |
| 152 | 6.76 | Li 43% | 1.40 | 1.60 | 1.65 | 1.55 |
| 153 | 6.84 | Li 37% | 1.62 | 1.63 | 1.12 | 1.46 |
| 154 | 6.85 | Cl 61% | 1.44 | 1.39 | 1.00 | 1.28 |
| 155 | 6.88 | Li 49% | 1.22 | 0.88 | 0.17 | 0.75 |
| 156 | 6.96 | Li 37% | 1.10 | 2.97 | 0.79 | 1.62 |
| 157 | 6.99 | Li 42% | 1.30 | 1.18 | 1.31 | 1.26 |
| 158 | 7.06 | Li 42% | 1.39 | 1.80 | 1.22 | 1.47 |
| 159 | 7.13 | Li 74% | 1.38 | 1.09 | 1.89 | 1.45 |
| 160 | 7.21 | Li 72% | 1.97 | 0.90 | 2.17 | 1.68 |
| 161 | 7.33 | Li 61% | 1.73 | 1.12 | 1.64 | 1.50 |
| 162 | 7.35 | Cl 58% | 1.83 | 2.49 | 1.11 | 1.81 |
| 163 | 7.43 | Cl 38% | 1.10 | 1.81 | 1.15 | 1.35 |
| 164 | 7.49 | Cl 49% | 0.91 | 2.02 | 0.97 | 1.30 |
| 165 | 7.53 | Li 63% | 1.10 | 1.83 | 1.31 | 1.42 |
| 166 | 7.62 | Cl 41% | 0.08 | −0.05 | 0.53 | 0.19 |
| 167 | 7.64 | Li 65% | 1.14 | 0.93 | 1.26 | 1.11 |
| 168 | 7.79 | Li 55% | 0.81 | 1.44 | 0.70 | 0.98 |
| 169 | 7.97 | Cl 48% | 1.04 | 4.71 | 1.36 | 2.37 |
| 170 | 8.05 | Li 79% | 2.22 | 0.79 | 0.92 | 1.31 |
| 171 | 8.11 | Na 44% | 1.03 | 3.68 | 1.71 | 2.14 |
| 172 | 8.19 | Li 46% | 0.82 | 1.62 | 0.74 | 1.06 |
| 173 | 8.24 | Li 63% | 0.89 | 1.77 | 1.07 | 1.24 |
| 174 | 8.39 | Li 80% | 0.87 | 1.00 | 0.41 | 0.76 |
| 175 | 8.58 | Li 83% | 0.84 | 1.44 | 1.03 | 1.10 |
| 176 | 8.63 | Li 77% | 0.46 | 3.01 | 0.08 | 1.18 |
| 177 | 8.71 | Cl 55% | 0.66 | 3.19 | 0.06 | 1.30 |
| 178 | 8.97 | Li 87% | 1.35 | 0.94 | 0.54 | 0.94 |
| 179 | 9.30 | Li 79% | 0.61 | 1.62 | 0.58 | 0.94 |
| 180 | 9.53 | Li 86% | 0.35 | 1.51 | 0.23 | 0.70 |
| 181 | 9.62 | Li 88% | 1.10 | 0.58 | 0.64 | 0.78 |
| 182 | 9.71 | Li 86% | 0.63 | 1.84 | 0.25 | 0.91 |
| 183 | 9.88 | Li 88% | 1.37 | 0.34 | 0.91 | 0.87 |
| 184 | 10.06 | Li 89% | 1.02 | 0.60 | 1.06 | 0.89 |
| 185 | 10.18 | Li 91% | 0.73 | 1.27 | 0.49 | 0.83 |
| 186 | 10.36 | Li 93% | 0.70 | 1.12 | 0.36 | 0.72 |
| 187 | 10.49 | Li 91% | 0.84 | 0.64 | 0.48 | 0.65 |
| 188 | 10.68 | Li 92% | 0.50 | 1.08 | 0.14 | 0.57 |
| 189 | 10.89 | Li 91% | −0.42 | 1.81 | −0.35 | 0.35 |
| 190 | 11.03 | Li 91% | −0.11 | 1.43 | −0.15 | 0.39 |
| 191 | 11.13 | Li 94% | 0.74 | 0.76 | 0.12 | 0.54 |
| 192 | 11.50 | Li 94% | 0.48 | 0.46 | 0.25 | 0.40 |

Over the whole mesh, with the branches numbered by frequency at each wave vector:

| Branch | Range (THz) | Mean γ | Its standard deviation | Heat capacity at 300 K (k) | Mostly |
| --- | --- | --- | --- | --- | --- |
| 1 | 0.21 to 0.96 | 1.96 | 1.24 | 0.999 | Cl 35% |
| 2 | 0.29 to 1.03 | 1.32 | 1.06 | 0.998 | Ag 33% |
| 3 | 0.49 to 1.09 | 2.29 | 0.99 | 0.998 | Cu 35% |
| 4 | 0.99 to 1.14 | 1.40 | 1.17 | 0.998 | Cu 42% |
| 5 | 1.06 to 1.20 | 1.77 | 1.20 | 0.997 | Cu 47% |
| 6 | 1.12 to 1.24 | 1.18 | 1.01 | 0.997 | Cu 39% |
| 7 | 1.17 to 1.30 | 1.56 | 0.79 | 0.997 | Ag 34% |
| 8 | 1.21 to 1.35 | 1.58 | 0.66 | 0.996 | Cu 40% |
| 9 | 1.29 to 1.43 | 1.45 | 0.62 | 0.996 | Cu 39% |
| 10 | 1.34 to 1.47 | 1.11 | 0.70 | 0.996 | Cu 38% |
| 11 | 1.40 to 1.55 | 0.88 | 0.51 | 0.995 | Cu 36% |
| 12 | 1.45 to 1.60 | 1.21 | 0.48 | 0.995 | Cl 37% |
| 13 | 1.52 to 1.66 | 1.50 | 0.52 | 0.995 | Cl 41% |
| 14 | 1.57 to 1.71 | 1.43 | 0.49 | 0.994 | Cl 40% |
| 15 | 1.64 to 1.76 | 1.48 | 0.38 | 0.994 | Cl 40% |
| 16 | 1.68 to 1.82 | 1.53 | 0.39 | 0.993 | Cl 40% |
| 17 | 1.77 to 1.86 | 1.69 | 0.43 | 0.993 | Cl 40% |
| 18 | 1.80 to 1.90 | 1.85 | 0.41 | 0.993 | Cl 41% |
| 19 | 1.84 to 1.95 | 1.91 | 0.50 | 0.992 | Cl 45% |
| 20 | 1.89 to 2.03 | 1.93 | 0.45 | 0.992 | Cl 48% |
| 21 | 1.95 to 2.09 | 2.13 | 0.42 | 0.991 | Cl 51% |
| 22 | 1.99 to 2.11 | 2.22 | 0.53 | 0.991 | Cl 54% |
| 23 | 2.05 to 2.17 | 2.04 | 0.40 | 0.991 | Cl 53% |
| 24 | 2.12 to 2.24 | 2.22 | 0.45 | 0.990 | Cl 57% |
| 25 | 2.16 to 2.28 | 2.09 | 0.44 | 0.990 | Cl 59% |
| 26 | 2.22 to 2.32 | 2.03 | 0.35 | 0.989 | Cl 60% |
| 27 | 2.25 to 2.39 | 2.08 | 0.40 | 0.989 | Cl 62% |
| 28 | 2.29 to 2.41 | 2.08 | 0.33 | 0.988 | Cl 63% |
| 29 | 2.35 to 2.47 | 2.06 | 0.34 | 0.988 | Cl 65% |
| 30 | 2.40 to 2.51 | 2.06 | 0.38 | 0.987 | Cl 68% |
| 31 | 2.45 to 2.55 | 1.98 | 0.31 | 0.987 | Cl 68% |
| 32 | 2.50 to 2.60 | 2.06 | 0.37 | 0.986 | Cl 70% |
| 33 | 2.55 to 2.67 | 2.12 | 0.41 | 0.986 | Cl 71% |
| 34 | 2.58 to 2.71 | 2.12 | 0.45 | 0.985 | Cl 72% |
| 35 | 2.63 to 2.74 | 2.08 | 0.36 | 0.985 | Cl 72% |
| 36 | 2.68 to 2.78 | 2.06 | 0.31 | 0.984 | Cl 73% |
| 37 | 2.72 to 2.82 | 2.10 | 0.29 | 0.984 | Cl 73% |
| 38 | 2.77 to 2.86 | 2.08 | 0.28 | 0.983 | Cl 74% |
| 39 | 2.81 to 2.90 | 2.11 | 0.31 | 0.983 | Cl 74% |
| 40 | 2.85 to 2.96 | 2.04 | 0.23 | 0.982 | Cl 74% |
| 41 | 2.87 to 3.01 | 2.07 | 0.25 | 0.982 | Cl 75% |
| 42 | 2.93 to 3.04 | 2.00 | 0.25 | 0.981 | Cl 75% |
| 43 | 2.97 to 3.08 | 1.94 | 0.24 | 0.981 | Cl 75% |
| 44 | 3.02 to 3.11 | 1.94 | 0.26 | 0.980 | Cl 75% |
| 45 | 3.04 to 3.15 | 1.97 | 0.25 | 0.980 | Cl 76% |
| 46 | 3.09 to 3.19 | 1.95 | 0.21 | 0.979 | Cl 76% |
| 47 | 3.14 to 3.25 | 1.96 | 0.24 | 0.979 | Cl 76% |
| 48 | 3.17 to 3.29 | 1.94 | 0.23 | 0.978 | Cl 77% |
| 49 | 3.21 to 3.32 | 1.95 | 0.23 | 0.978 | Cl 76% |
| 50 | 3.24 to 3.36 | 1.99 | 0.20 | 0.977 | Cl 77% |
| 51 | 3.27 to 3.38 | 1.96 | 0.21 | 0.977 | Cl 76% |
| 52 | 3.32 to 3.41 | 1.94 | 0.23 | 0.976 | Cl 77% |
| 53 | 3.36 to 3.45 | 1.90 | 0.23 | 0.976 | Cl 75% |
| 54 | 3.39 to 3.48 | 1.94 | 0.22 | 0.975 | Cl 75% |
| 55 | 3.44 to 3.51 | 1.92 | 0.22 | 0.975 | Cl 75% |
| 56 | 3.48 to 3.56 | 1.89 | 0.19 | 0.974 | Cl 75% |
| 57 | 3.51 to 3.59 | 1.86 | 0.19 | 0.974 | Cl 75% |
| 58 | 3.54 to 3.61 | 1.87 | 0.21 | 0.973 | Cl 75% |
| 59 | 3.57 to 3.64 | 1.88 | 0.19 | 0.973 | Cl 75% |
| 60 | 3.61 to 3.69 | 1.87 | 0.18 | 0.972 | Cl 74% |
| 61 | 3.64 to 3.73 | 1.84 | 0.17 | 0.972 | Cl 73% |
| 62 | 3.68 to 3.76 | 1.85 | 0.17 | 0.971 | Cl 72% |
| 63 | 3.71 to 3.79 | 1.80 | 0.18 | 0.970 | Cl 73% |
| 64 | 3.75 to 3.83 | 1.80 | 0.17 | 0.970 | Cl 73% |
| 65 | 3.79 to 3.87 | 1.81 | 0.17 | 0.969 | Cl 72% |
| 66 | 3.80 to 3.90 | 1.80 | 0.17 | 0.969 | Cl 73% |
| 67 | 3.85 to 3.94 | 1.79 | 0.15 | 0.968 | Cl 73% |
| 68 | 3.89 to 3.99 | 1.85 | 0.18 | 0.967 | Cl 73% |
| 69 | 3.94 to 4.05 | 1.82 | 0.14 | 0.967 | Cl 72% |
| 70 | 3.98 to 4.08 | 1.82 | 0.18 | 0.966 | Cl 72% |
| 71 | 4.00 to 4.10 | 1.89 | 0.19 | 0.966 | Cl 70% |
| 72 | 4.06 to 4.13 | 1.87 | 0.18 | 0.965 | Cl 71% |
| 73 | 4.08 to 4.17 | 1.92 | 0.19 | 0.964 | Cl 71% |
| 74 | 4.12 to 4.23 | 1.91 | 0.19 | 0.964 | Cl 70% |
| 75 | 4.15 to 4.26 | 1.95 | 0.20 | 0.963 | Cl 69% |
| 76 | 4.18 to 4.30 | 2.01 | 0.20 | 0.963 | Cl 67% |
| 77 | 4.21 to 4.33 | 1.99 | 0.20 | 0.962 | Cl 67% |
| 78 | 4.24 to 4.36 | 2.03 | 0.20 | 0.962 | Cl 66% |
| 79 | 4.27 to 4.39 | 1.99 | 0.21 | 0.961 | Cl 65% |
| 80 | 4.30 to 4.42 | 1.99 | 0.22 | 0.961 | Cl 64% |
| 81 | 4.32 to 4.45 | 1.98 | 0.19 | 0.960 | Cl 63% |
| 82 | 4.35 to 4.46 | 2.00 | 0.22 | 0.960 | Cl 61% |
| 83 | 4.38 to 4.49 | 2.02 | 0.22 | 0.959 | Cl 60% |
| 84 | 4.41 to 4.52 | 2.01 | 0.20 | 0.958 | Cl 60% |
| 85 | 4.44 to 4.54 | 1.99 | 0.22 | 0.958 | Cl 59% |
| 86 | 4.48 to 4.57 | 2.03 | 0.24 | 0.957 | Cl 59% |
| 87 | 4.52 to 4.60 | 2.03 | 0.23 | 0.957 | Cl 58% |
| 88 | 4.53 to 4.65 | 1.96 | 0.25 | 0.956 | Cl 59% |
| 89 | 4.58 to 4.66 | 1.97 | 0.20 | 0.956 | Cl 58% |
| 90 | 4.61 to 4.70 | 1.95 | 0.17 | 0.955 | Cl 58% |
| 91 | 4.64 to 4.73 | 1.95 | 0.17 | 0.954 | Cl 59% |
| 92 | 4.67 to 4.76 | 1.95 | 0.17 | 0.954 | Cl 58% |
| 93 | 4.70 to 4.78 | 1.94 | 0.19 | 0.953 | Cl 59% |
| 94 | 4.74 to 4.81 | 1.86 | 0.18 | 0.953 | Cl 59% |
| 95 | 4.77 to 4.85 | 1.82 | 0.16 | 0.952 | Cl 59% |
| 96 | 4.80 to 4.88 | 1.84 | 0.14 | 0.951 | Cl 58% |
| 97 | 4.84 to 4.91 | 1.80 | 0.16 | 0.951 | Cl 58% |
| 98 | 4.88 to 4.95 | 1.75 | 0.16 | 0.950 | Cl 58% |
| 99 | 4.90 to 4.96 | 1.82 | 0.17 | 0.950 | Cl 58% |
| 100 | 4.93 to 5.00 | 1.83 | 0.18 | 0.949 | Cl 57% |
| 101 | 4.96 to 5.03 | 1.75 | 0.14 | 0.948 | Cl 58% |
| 102 | 4.99 to 5.07 | 1.80 | 0.16 | 0.948 | Cl 59% |
| 103 | 5.02 to 5.09 | 1.71 | 0.17 | 0.947 | Cl 59% |
| 104 | 5.06 to 5.12 | 1.68 | 0.15 | 0.946 | Cl 59% |
| 105 | 5.09 to 5.16 | 1.70 | 0.14 | 0.946 | Cl 59% |
| 106 | 5.12 to 5.19 | 1.70 | 0.16 | 0.945 | Cl 59% |
| 107 | 5.15 to 5.21 | 1.69 | 0.13 | 0.945 | Cl 59% |
| 108 | 5.19 to 5.25 | 1.66 | 0.16 | 0.944 | Cl 59% |
| 109 | 5.21 to 5.28 | 1.68 | 0.14 | 0.943 | Cl 59% |
| 110 | 5.24 to 5.32 | 1.67 | 0.16 | 0.943 | Cl 59% |
| 111 | 5.28 to 5.35 | 1.70 | 0.15 | 0.942 | Cl 54% |
| 112 | 5.29 to 5.38 | 1.70 | 0.17 | 0.941 | Cl 54% |
| 113 | 5.34 to 5.43 | 1.70 | 0.13 | 0.941 | Cl 54% |
| 114 | 5.37 to 5.44 | 1.64 | 0.14 | 0.940 | Cl 55% |
| 115 | 5.39 to 5.47 | 1.67 | 0.20 | 0.939 | Cl 55% |
| 116 | 5.43 to 5.50 | 1.61 | 0.16 | 0.939 | Cl 56% |
| 117 | 5.46 to 5.53 | 1.56 | 0.14 | 0.938 | Cl 57% |
| 118 | 5.50 to 5.56 | 1.62 | 0.14 | 0.937 | Cl 55% |
| 119 | 5.53 to 5.59 | 1.57 | 0.15 | 0.937 | Cl 55% |
| 120 | 5.57 to 5.64 | 1.58 | 0.16 | 0.936 | Cl 53% |
| 121 | 5.60 to 5.67 | 1.58 | 0.16 | 0.935 | Cl 53% |
| 122 | 5.64 to 5.69 | 1.61 | 0.16 | 0.934 | Cl 51% |
| 123 | 5.66 to 5.73 | 1.70 | 0.18 | 0.934 | Cl 50% |
| 124 | 5.70 to 5.77 | 1.74 | 0.19 | 0.933 | Cl 47% |
| 125 | 5.73 to 5.79 | 1.68 | 0.16 | 0.932 | Cl 49% |
| 126 | 5.77 to 5.82 | 1.74 | 0.18 | 0.931 | Cl 47% |
| 127 | 5.80 to 5.89 | 1.66 | 0.15 | 0.930 | Cl 48% |
| 128 | 5.82 to 5.92 | 1.68 | 0.13 | 0.930 | Cl 46% |
| 129 | 5.87 to 5.94 | 1.70 | 0.11 | 0.929 | Cl 46% |
| 130 | 5.90 to 5.96 | 1.66 | 0.12 | 0.928 | Cl 45% |
| 131 | 5.93 to 6.01 | 1.71 | 0.12 | 0.927 | Cl 47% |
| 132 | 5.95 to 6.03 | 1.69 | 0.14 | 0.927 | Cl 46% |
| 133 | 5.98 to 6.08 | 1.71 | 0.16 | 0.926 | Li 45% |
| 134 | 6.01 to 6.12 | 1.72 | 0.14 | 0.925 | Li 48% |
| 135 | 6.04 to 6.15 | 1.69 | 0.13 | 0.924 | Li 49% |
| 136 | 6.08 to 6.19 | 1.62 | 0.13 | 0.923 | Li 47% |
| 137 | 6.13 to 6.23 | 1.66 | 0.14 | 0.923 | Li 44% |
| 138 | 6.16 to 6.27 | 1.62 | 0.10 | 0.922 | Cl 44% |
| 139 | 6.18 to 6.31 | 1.63 | 0.11 | 0.921 | Li 44% |
| 140 | 6.25 to 6.35 | 1.58 | 0.15 | 0.919 | Cl 42% |
| 141 | 6.29 to 6.40 | 1.61 | 0.15 | 0.918 | Li 42% |
| 142 | 6.34 to 6.44 | 1.58 | 0.10 | 0.917 | Li 43% |
| 143 | 6.39 to 6.48 | 1.54 | 0.12 | 0.916 | Li 41% |
| 144 | 6.42 to 6.53 | 1.53 | 0.12 | 0.915 | Cl 42% |
| 145 | 6.46 to 6.56 | 1.57 | 0.15 | 0.914 | Cl 43% |
| 146 | 6.52 to 6.59 | 1.45 | 0.15 | 0.913 | Cl 47% |
| 147 | 6.55 to 6.65 | 1.49 | 0.14 | 0.912 | Cl 44% |
| 148 | 6.60 to 6.70 | 1.47 | 0.16 | 0.911 | Cl 46% |
| 149 | 6.64 to 6.73 | 1.44 | 0.13 | 0.910 | Cl 46% |
| 150 | 6.68 to 6.78 | 1.44 | 0.13 | 0.909 | Cl 45% |
| 151 | 6.73 to 6.83 | 1.42 | 0.12 | 0.907 | Li 45% |
| 152 | 6.75 to 6.90 | 1.44 | 0.13 | 0.906 | Li 43% |
| 153 | 6.82 to 6.95 | 1.45 | 0.12 | 0.905 | Cl 44% |
| 154 | 6.84 to 6.98 | 1.45 | 0.15 | 0.904 | Li 44% |
| 155 | 6.90 to 7.02 | 1.47 | 0.14 | 0.902 | Li 44% |
| 156 | 6.96 to 7.11 | 1.51 | 0.11 | 0.901 | Li 44% |
| 157 | 7.00 to 7.15 | 1.46 | 0.11 | 0.900 | Li 47% |
| 158 | 7.07 to 7.21 | 1.42 | 0.10 | 0.898 | Li 49% |
| 159 | 7.12 to 7.27 | 1.47 | 0.14 | 0.896 | Li 54% |
| 160 | 7.21 to 7.36 | 1.49 | 0.14 | 0.894 | Li 54% |
| 161 | 7.27 to 7.42 | 1.51 | 0.16 | 0.892 | Li 47% |
| 162 | 7.35 to 7.45 | 1.55 | 0.15 | 0.891 | Cl 43% |
| 163 | 7.39 to 7.53 | 1.42 | 0.19 | 0.889 | Cl 43% |
| 164 | 7.50 to 7.59 | 1.35 | 0.25 | 0.887 | Li 42% |
| 165 | 7.55 to 7.74 | 0.98 | 0.31 | 0.884 | Li 46% |
| 166 | 7.62 to 7.82 | 1.02 | 0.25 | 0.882 | Li 49% |
| 167 | 7.67 to 7.92 | 1.31 | 0.24 | 0.879 | Li 52% |
| 168 | 7.79 to 7.98 | 1.48 | 0.21 | 0.877 | Li 48% |
| 169 | 7.94 to 8.05 | 1.64 | 0.30 | 0.874 | Li 38% |
| 170 | 8.02 to 8.12 | 1.38 | 0.17 | 0.872 | Li 47% |
| 171 | 8.09 to 8.21 | 1.53 | 0.37 | 0.870 | Li 35% |
| 172 | 8.16 to 8.35 | 1.07 | 0.15 | 0.867 | Li 60% |
| 173 | 8.24 to 8.56 | 0.86 | 0.14 | 0.861 | Li 75% |
| 174 | 8.41 to 8.66 | 0.99 | 0.14 | 0.857 | Li 66% |
| 175 | 8.58 to 8.72 | 1.16 | 0.16 | 0.854 | Li 52% |
| 176 | 8.64 to 8.85 | 1.17 | 0.15 | 0.852 | Li 66% |
| 177 | 8.73 to 9.01 | 1.00 | 0.14 | 0.847 | Li 77% |
| 178 | 8.91 to 9.18 | 0.96 | 0.10 | 0.842 | Li 83% |
| 179 | 9.02 to 9.44 | 0.89 | 0.11 | 0.836 | Li 85% |
| 180 | 9.25 to 9.54 | 0.87 | 0.13 | 0.830 | Li 86% |
| 181 | 9.46 to 9.69 | 0.84 | 0.14 | 0.825 | Li 87% |
| 182 | 9.59 to 9.84 | 0.94 | 0.10 | 0.821 | Li 87% |
| 183 | 9.83 to 10.13 | 0.76 | 0.09 | 0.813 | Li 88% |
| 184 | 10.00 to 10.23 | 0.79 | 0.07 | 0.808 | Li 90% |
| 185 | 10.14 to 10.36 | 0.75 | 0.08 | 0.802 | Li 90% |
| 186 | 10.33 to 10.55 | 0.66 | 0.11 | 0.797 | Li 89% |
| 187 | 10.47 to 10.70 | 0.67 | 0.08 | 0.792 | Li 89% |
| 188 | 10.55 to 10.82 | 0.66 | 0.06 | 0.788 | Li 89% |
| 189 | 10.91 to 11.15 | 0.44 | 0.04 | 0.776 | Li 91% |
| 190 | 11.03 to 11.33 | 0.44 | 0.05 | 0.771 | Li 91% |
| 191 | 11.14 to 11.61 | 0.45 | 0.05 | 0.764 | Li 89% |
| 192 | 11.47 to 12.02 | 0.51 | 0.08 | 0.755 | Li 89% |

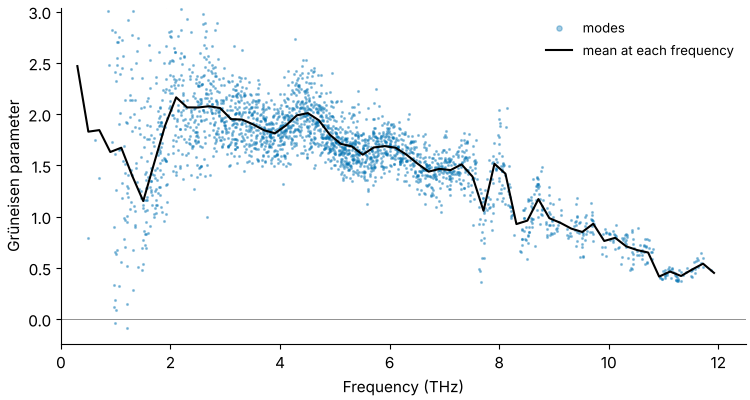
The volume Grüneisen parameters of 2,500 modes of ordering F2-210 picked at random from the mesh, of which 14 lie outside the plot. A positive one softens as the crystal swells. Modes with a negative one hold 0.4% of the heat capacity at 300 K.

#### Expansion to first order

Warming at a fixed cell builds up a thermal pressure, positive in compression, whose slope with temperature is Σ c·γᵢ/V over the modes, where c is a mode's heat capacity. Letting the cell yield turns that into α = S·Σ c·γ/V. At 300 K, Cv = 2.8126 k per atom and V = 18.658 Å³ per atom, so Cv/V = 2.0812 MPa/K.

| Direction | γ, weighted by heat capacity | Thermal pressure's slope (MPa/K) | α (10⁻⁶/K) |
| --- | --- | --- | --- |
| xx | 1.585 | 3.299 | 39.15 |
| yy | 1.835 | 3.819 | 33.90 |
| zz | 1.577 | 3.283 | 38.90 |
| yz | 0.041 | 0.085 | −1.49 |
| xz | −0.076 | −0.158 | −6.36 |
| xy | 0.195 | 0.407 | 7.41 |

The first three add up to a volume coefficient of 111.9×10⁻⁶/K, and the shears are engineering strains. The tensor's principal values are 31.9, 36.7, 43.3×10⁻⁶/K. Zero-point motion alone swells the static cell by 1.28% in volume. The heat capacity at constant pressure adds T·V·α·C·α, which is 0.1582 k per atom at 300 K.

| T (K) | γ = αBV/Cv | α along a (10⁻⁶/K) | along b | along c | α volume | Volume over the static one (%) | Cp (J/(K mol of atoms)) |
| --- | --- | --- | --- | --- | --- | --- | --- |
| 30 | 1.797 | 2.91 | 0.58 | 9.99 | 17.44 | 1.293 | 3.237 |
| 40 | 1.806 | 6.95 | 3.26 | 14.08 | 28.81 | 1.317 | 5.328 |
| 50 | 1.793 | 11.32 | 6.62 | 17.70 | 40.23 | 1.351 | 7.502 |
| 75 | 1.741 | 20.68 | 15.04 | 24.64 | 64.12 | 1.483 | 12.372 |
| 100 | 1.697 | 26.95 | 21.53 | 29.05 | 80.20 | 1.665 | 15.962 |
| 125 | 1.666 | 30.98 | 26.05 | 31.81 | 90.61 | 1.880 | 18.474 |
| 150 | 1.644 | 33.61 | 29.17 | 33.58 | 97.47 | 2.115 | 20.245 |
| 200 | 1.617 | 36.64 | 32.93 | 35.59 | 105.41 | 2.625 | 22.484 |
| 250 | 1.603 | 38.21 | 34.95 | 36.62 | 109.55 | 3.163 | 23.813 |
| 300 | 1.594 | 39.12 | 36.14 | 37.21 | 111.95 | 3.717 | 24.700 |
| 350 | 1.589 | 39.69 | 36.89 | 37.58 | 113.44 | 4.281 | 25.355 |
| 400 | 1.586 | 40.06 | 37.39 | 37.82 | 114.44 | 4.851 | 25.875 |
| 450 | 1.583 | 40.32 | 37.74 | 37.98 | 115.13 | 5.425 | 26.314 |
| 500 | 1.581 | 40.51 | 38.00 | 38.10 | 115.63 | 6.002 | 26.701 |

Under 30 K the mesh is too coarse for the few modes that count. By 600 K the strain from warming has passed 1.7% in the mean or 3% in one direction, and a theory of first order gives no value.

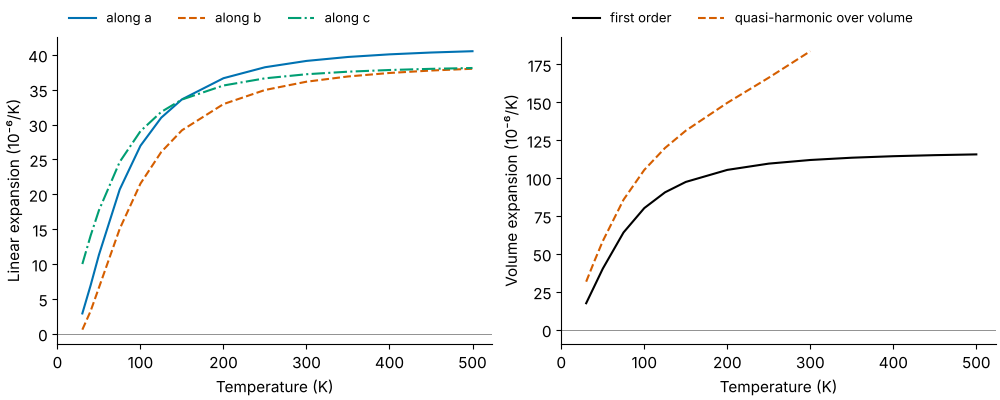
The coefficients of thermal expansion of ordering F2-210, along the conventional cell's axes to first order (left) and of its volume (right). The first-order curves end before the strain from warming passes 1.7% in the mean or 3% in one direction. The quasi-harmonic curve ends where its least free energy leaves the volumes in the fit, or at 1,000 K.

#### The quasi-harmonic approximation over volume

At each of these volumes the cell's shape and the atoms were relaxed in the static potential, and the phonons were calculated again. Energies are in meV per atom, the static one being measured from the static minimum.

| Change (%) | Volume (Å³/atom) | Static energy | Static pressure (GPa) | Lowest mode (THz) | Mean (THz) | Phonons' free energy at 0 K | 300 K | 600 K | 900 K | In the fit |
| --- | --- | --- | --- | --- | --- | --- | --- | --- | --- | --- |
| −3.5 | 18.005 | 2.29 | 1.174 | 0.26 | 5.328 | 33.05 | −19.77 | −151.29 | −322.46 | yes |
| −2.0 | 18.285 | 0.72 | 0.634 | 0.25 | 5.203 | 32.28 | −21.89 | −155.34 | −328.49 | yes |
| −1.0 | 18.472 | 0.18 | 0.307 | 0.23 | 5.124 | 31.79 | −23.30 | −158.05 | −332.52 | yes |
| 0.0 | 18.658 | 0.00 | 0.000 | 0.21 | 5.049 | 31.32 | −24.63 | −160.62 | −336.35 | yes |
| 1.0 | 18.845 | 0.17 | −0.287 | 0.22 | 4.982 | 30.91 | −25.86 | −162.98 | −339.87 | yes |
| 2.0 | 19.032 | 0.66 | −0.554 | 0.19 | 4.908 | 30.45 | −27.45 | −166.08 | −344.49 | yes |
| 3.5 | 19.311 | 1.94 | −0.905 | 0.17 | 4.817 | 29.88 | −29.47 | −170.01 | −350.35 | yes |
| 5.0 | 19.591 | 3.79 | −1.191 | 0.13 | 4.745 | 29.44 | −31.54 | −174.08 | −356.44 | yes |
| 7.0 | 19.964 | 5.37 | −1.223 | 0.14 | 4.775 | 29.62 | −31.18 | −173.43 | −355.49 | no |
| 9.5 | 20.431 | 9.31 | −1.440 | 0.09 | 4.762 | 29.54 | −32.13 | −175.36 | −358.39 | no |

Modes that are imaginary or under 0.1 THz are left out of the sums, and take their entropy with them. So the fit uses the longest run of volumes round the static one in which a real lowest mode keeps a third of its frequency, the share that is left out changes by under 0.05%, the cell relaxed, and the results lie on smooth curves.

The static energy is fitted by a third-order Birch–Murnaghan curve, which gives the calculated pressures within 0.03 GPa, and the phonons' free energy by a parabola, which misses it at 300 K by at most 0.143 meV per atom. Their sum F is least at the equilibrium volume. There B = V·∂²F/∂V², α = (∂s/∂V)/B with s the entropy, and Cp = Cv + T·V·B·α².

| T (K) | Volume (Å³/atom) | B (GPa) | α volume (10⁻⁶/K) | The same to first order | Cp (J/(K mol of atoms)) |
| --- | --- | --- | --- | --- | --- |
| 0 | 18.8935 | 29.4 | 0.0 | 0.0 | 0.000 |
| 50 | 18.9177 | 28.6 | 58.4 | 40.2 | 7.791 |
| 75 | 18.9522 | 27.9 | 85.7 | 64.1 | 12.745 |
| 100 | 18.9978 | 27.1 | 105.4 | 80.2 | 16.382 |
| 125 | 19.0513 | 26.3 | 119.9 | 90.6 | 18.935 |
| 150 | 19.1116 | 25.5 | 131.3 | 97.5 | 20.758 |
| 200 | 19.2464 | 23.9 | 149.7 | 105.4 | 23.154 |
| 250 | 19.3990 | 22.3 | 166.3 | 109.5 | 24.733 |
| 300 | 19.5695 | 20.6 | 183.7 | 111.9 | 25.988 |

By 350 K the least free energy has left the volumes in the fit, and no value is given.

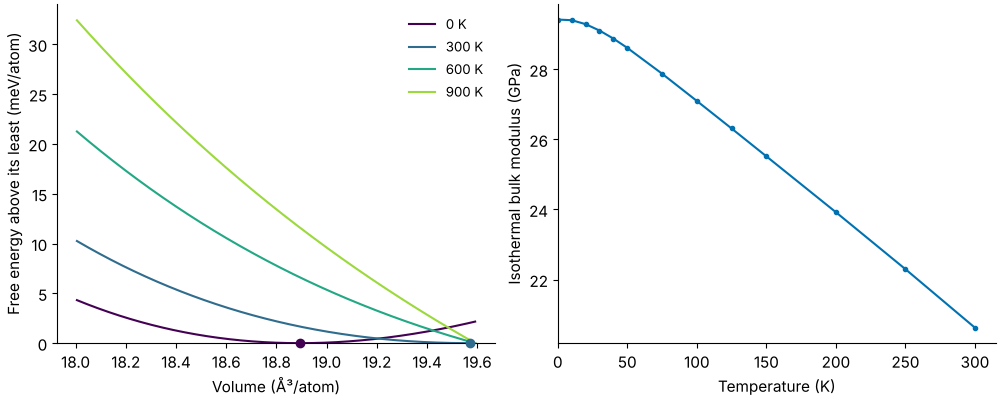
The fitted quasi-harmonic free energy of ordering F2-210 against volume, each curve measured from its own lowest value, with a dot on each minimum that lies inside the range (left). The bulk modulus is the curvature at the minimum (right).

#### Error bars

The first-order calculation was repeated with a supercell of 896 atoms, a mesh of 6×6×4 and strains of ±1.0%. Its lowest mode is 0.30 THz. At 300 K the two runs give the following.

| Run | α along a (10⁻⁶/K) | along b | along c | α volume | γ = αBV/Cv | Static B (GPa) | Cp (J/(K mol of atoms)) | Entropy (J/(K mol of atoms)) |
| --- | --- | --- | --- | --- | --- | --- | --- | --- |
| Main | 39.12 | 36.14 | 37.21 | 111.95 | 1.59 | 29.64 | 24.70 | 34.50 |
| Repeated | 46.22 | 36.08 | 38.92 | 118.10 | 1.68 | 29.67 | 24.84 | 34.50 |

The potential was tested against r²SCAN+rVV10 in a cell of 64 atoms of ordering F2-210, at rest and with every atom moved at random by about 0.06 Å along each axis, one way and then the opposite way. The part of the forces that changes sign is harmonic, and the part that keeps its sign is anharmonic.

| Part | DFT's rms force (eV/Å) | The potential's over DFT's, by least squares | Rms miss |
| --- | --- | --- | --- |
| Harmonic | 0.1997 | 0.99 | 6% |
| Anharmonic | 0.0403 | 1.02 | 11% |

Scaling each set of constants to match DFT gives a further row. The expansion goes as the cubic constants over the square of the harmonic ones, γ as their plain ratio, B as the harmonic ones, and the entropy as −1.5R times their logarithm.

| Value | Source | Arithmetic | Change |
| --- | --- | --- | --- |
| Volume expansion, first order (10⁻⁶/K) | supercell, mesh and strain | 118.10 − 111.95 | 6.15 |
| Volume expansion, first order (10⁻⁶/K) | the two theories | 183.71 − 111.95 | 71.76 |
| Volume expansion, first order (10⁻⁶/K) | the potential against DFT | 111.95 × (0.99²/1.02 − 1) | −4.38 |
| Volume expansion, quasi-harmonic over volume (10⁻⁶/K) | the two theories | 111.95 − 183.71 | −71.76 |
| Volume expansion, quasi-harmonic over volume (10⁻⁶/K) | the potential against DFT | 183.71 × (0.99²/1.02 − 1) | −7.19 |
| Grüneisen parameter, αBV/Cv | supercell, mesh and strain | 1.68 − 1.59 | 0.09 |
| Grüneisen parameter, αBV/Cv | the two theories | 71.76 × 0.0142, which is BV/Cv in 10⁶ K | 1.02 |
| Grüneisen parameter, αBV/Cv | the potential against DFT | 1.59 × (0.99/1.02 − 1) | −0.05 |
| Cp (J/(K mol of atoms)) | supercell, mesh and strain | 24.84 − 24.70 | 0.14 |
| Cp (J/(K mol of atoms)) | the expansion's bar | 2 × 72.16/111.95 × 1.32, which is Cp − Cv | 1.70 |
| Vibrational entropy (J/(K mol of atoms)) | supercell, mesh and strain | 34.50 − 34.50 | 0.00 |
| Vibrational entropy (J/(K mol of atoms)) | the potential against DFT | 1.5R × ln 0.99 | −0.13 |
| Static bulk modulus (GPa) | supercell, mesh and strain | 29.67 − 29.64 | 0.03 |
| Static bulk modulus (GPa) | the potential against DFT | 29.64 × (1/0.99 − 1) | 0.30 |
| Bulk modulus, quasi-harmonic over volume (GPa) | the potential against DFT | 20.62 × (1/0.99 − 1) | 0.21 |

A value's bar is the root of the sum of the squares of its changes, and at least one in the last place that is printed.

### Ordering F2-1

The ordering (P1, 64 atoms) was taken from DFT and relaxed again in the learned potential, since phonons need a structure at rest in the forces that are used. Its volume went from 18.653 to 18.721 Å³ per atom, a change of 0.4%, and the furthest that an atom moved within the cell was 0.120 Å. The conventional cell is then a = 9.742, b = 10.341 and c = 13.361 Å, with α = 68.1°, β = 78.7° and γ = 74.9°.

The force constants come from moving each of the 64 atoms of the primitive cell by ±0.02 Å along three axes, in a supercell of 2240 atoms whose shortest repeat is 38.0 Å. On a mesh of 8×6×6 wave vectors, which avoids Γ, the frequencies reach 12.20 THz and average 5.09 THz. The lowest is 0.20 THz, so none is imaginary.

The mesh's modes are spread as follows, per atom of the crystal. Each mode is divided among the elements by their shares of its kinetic energy.

| Frequency (THz) | All | Li | Na | Cl | K | Cu | Ag |
| --- | --- | --- | --- | --- | --- | --- | --- |
| 0.00 to 0.41 | 0.0011 | 0.0001 | 0.0001 | 0.0006 | 0.0000 | 0.0002 | 0.0002 |
| 0.41 to 0.81 | 0.0333 | 0.0006 | 0.0007 | 0.0063 | 0.0006 | 0.0145 | 0.0107 |
| 0.81 to 1.22 | 0.0600 | 0.0012 | 0.0013 | 0.0132 | 0.0013 | 0.0207 | 0.0222 |
| 1.22 to 1.63 | 0.1136 | 0.0024 | 0.0038 | 0.0348 | 0.0056 | 0.0438 | 0.0233 |
| 1.63 to 2.03 | 0.1108 | 0.0033 | 0.0053 | 0.0464 | 0.0047 | 0.0397 | 0.0113 |
| 2.03 to 2.44 | 0.1075 | 0.0045 | 0.0060 | 0.0645 | 0.0060 | 0.0180 | 0.0086 |
| 2.44 to 2.85 | 0.1349 | 0.0077 | 0.0097 | 0.0989 | 0.0072 | 0.0084 | 0.0029 |
| 2.85 to 3.25 | 0.1506 | 0.0093 | 0.0129 | 0.1156 | 0.0070 | 0.0041 | 0.0017 |
| 3.25 to 3.66 | 0.1800 | 0.0120 | 0.0200 | 0.1361 | 0.0075 | 0.0030 | 0.0013 |
| 3.66 to 4.07 | 0.1876 | 0.0160 | 0.0194 | 0.1390 | 0.0097 | 0.0025 | 0.0011 |
| 4.07 to 4.47 | 0.1968 | 0.0246 | 0.0216 | 0.1363 | 0.0103 | 0.0026 | 0.0013 |
| 4.47 to 4.88 | 0.1964 | 0.0438 | 0.0196 | 0.1217 | 0.0078 | 0.0020 | 0.0015 |
| 4.88 to 5.29 | 0.2105 | 0.0620 | 0.0200 | 0.1195 | 0.0059 | 0.0013 | 0.0018 |
| 5.29 to 5.69 | 0.2270 | 0.0820 | 0.0171 | 0.1211 | 0.0047 | 0.0010 | 0.0011 |
| 5.69 to 6.10 | 0.1834 | 0.0783 | 0.0155 | 0.0824 | 0.0052 | 0.0007 | 0.0011 |
| 6.10 to 6.50 | 0.1512 | 0.0730 | 0.0129 | 0.0594 | 0.0040 | 0.0009 | 0.0009 |
| 6.50 to 6.91 | 0.1410 | 0.0687 | 0.0115 | 0.0564 | 0.0023 | 0.0011 | 0.0010 |
| 6.91 to 7.32 | 0.1093 | 0.0557 | 0.0076 | 0.0425 | 0.0018 | 0.0012 | 0.0006 |
| 7.32 to 7.72 | 0.0842 | 0.0411 | 0.0071 | 0.0320 | 0.0008 | 0.0025 | 0.0007 |
| 7.72 to 8.13 | 0.0513 | 0.0276 | 0.0036 | 0.0152 | 0.0003 | 0.0045 | 0.0001 |
| 8.13 to 8.54 | 0.0745 | 0.0404 | 0.0052 | 0.0202 | 0.0003 | 0.0084 | 0.0001 |
| 8.54 to 8.94 | 0.0636 | 0.0354 | 0.0069 | 0.0160 | 0.0002 | 0.0050 | 0.0001 |
| 8.94 to 9.35 | 0.0420 | 0.0324 | 0.0033 | 0.0055 | 0.0001 | 0.0006 | 0.0001 |
| 9.35 to 9.76 | 0.0334 | 0.0281 | 0.0012 | 0.0036 | 0.0001 | 0.0004 | 0.0000 |
| 9.76 to 10.16 | 0.0343 | 0.0303 | 0.0008 | 0.0029 | 0.0001 | 0.0002 | 0.0000 |
| 10.16 to 10.57 | 0.0319 | 0.0287 | 0.0005 | 0.0025 | 0.0000 | 0.0001 | 0.0000 |
| 10.57 to 10.98 | 0.0375 | 0.0339 | 0.0004 | 0.0030 | 0.0001 | 0.0001 | 0.0000 |
| 10.98 to 11.38 | 0.0340 | 0.0307 | 0.0003 | 0.0028 | 0.0000 | 0.0001 | 0.0000 |
| 11.38 to 11.79 | 0.0174 | 0.0159 | 0.0001 | 0.0013 | 0.0000 | 0.0000 | 0.0000 |
| 11.79 to 12.20 | 0.0010 | 0.0008 | 0.0000 | 0.0001 | 0.0000 | 0.0000 | 0.0000 |

#### Heat capacity and entropy

With x = hν/kT, a mode adds k·x²eˣ/(eˣ − 1)² to the heat capacity, k[x/(eˣ − 1) − ln(1 − e⁻ˣ)] to the entropy, and hν/2 + kT ln(1 − e⁻ˣ) to the free energy. These are averaged over the mesh, and given per atom. The mean square frequency is 31.76 THz², which corresponds to a Debye temperature of (h/k)·√(5⟨ν²⟩/3) = 349 K.

| T (K) | Free energy (meV) | Energy (meV) | Entropy (k) | Cv (k) | Cv (J/(g K)) |
| --- | --- | --- | --- | --- | --- |
| 0 | 31.57 | 31.57 | 0.0000 | 0.0000 | 0.0000 |
| 30 | 31.42 | 31.89 | 0.1819 | 0.3790 | 0.1045 |
| 40 | 31.21 | 32.32 | 0.3237 | 0.6228 | 0.1718 |
| 50 | 30.86 | 32.97 | 0.4902 | 0.8797 | 0.2426 |
| 75 | 29.30 | 35.51 | 0.9610 | 1.4579 | 0.4021 |
| 100 | 26.71 | 39.14 | 1.4419 | 1.8800 | 0.5185 |
| 125 | 23.11 | 43.52 | 1.8945 | 2.1695 | 0.5984 |
| 150 | 18.58 | 48.42 | 2.3087 | 2.3681 | 0.6531 |
| 200 | 7.03 | 59.19 | 3.0265 | 2.6067 | 0.7189 |
| 250 | −7.33 | 70.73 | 3.6233 | 2.7350 | 0.7544 |
| 300 | −24.06 | 82.69 | 4.1292 | 2.8106 | 0.7752 |
| 350 | −42.81 | 94.91 | 4.5662 | 2.8583 | 0.7883 |
| 400 | −63.33 | 107.30 | 4.9501 | 2.8902 | 0.7971 |
| 450 | −85.41 | 119.80 | 5.2919 | 2.9125 | 0.8033 |
| 500 | −108.89 | 132.38 | 5.5997 | 2.9287 | 0.8078 |
| 600 | −159.52 | 157.72 | 6.1357 | 2.9501 | 0.8137 |
| 700 | −214.40 | 183.21 | 6.5915 | 2.9632 | 0.8173 |
| 800 | −272.95 | 208.78 | 6.9878 | 2.9717 | 0.8196 |
| 900 | −334.70 | 234.41 | 7.3382 | 2.9776 | 0.8212 |
| 1000 | −399.32 | 260.09 | 7.6521 | 2.9818 | 0.8224 |

#### Stiffness

The cell was strained by ±0.6% in each of the six Voigt directions, with shears as engineering strains, and its atoms were relaxed each time. x, y and z are the Cartesian axes in which the conventional cell's unit vectors are a = (1.000, 0.000, 0.000), b = (0.260, 0.966, 0.000), c = (0.197, 0.334, 0.922). Stresses are in GPa, and positive in tension.

| Strain | xx | yy | zz | yz | xz | xy | Energy (meV/atom) | Largest shift (Å) |
| --- | --- | --- | --- | --- | --- | --- | --- | --- |
| +xx | 0.278 | 0.112 | 0.102 | 0.002 | 0.001 | 0.013 | 0.100 | 0.021 |
| −xx | −0.289 | −0.117 | −0.103 | −0.002 | 0.000 | −0.012 | 0.101 | 0.022 |
| +yy | 0.112 | 0.361 | 0.141 | 0.007 | −0.008 | 0.012 | 0.130 | 0.022 |
| −yy | −0.117 | −0.383 | −0.148 | −0.006 | 0.008 | −0.015 | 0.133 | 0.021 |
| +zz | 0.104 | 0.143 | 0.242 | 0.017 | −0.012 | 0.013 | 0.087 | 0.042 |
| −zz | −0.102 | −0.147 | −0.244 | −0.019 | 0.007 | −0.016 | 0.087 | 0.051 |
| +yz | 0.001 | 0.006 | 0.017 | 0.100 | 0.002 | −0.010 | 0.037 | 0.017 |
| −yz | −0.002 | −0.007 | −0.018 | −0.099 | −0.002 | 0.011 | 0.036 | 0.020 |
| +xz | 0.001 | −0.008 | −0.007 | 0.002 | 0.086 | −0.004 | 0.031 | 0.022 |
| −xz | −0.001 | 0.007 | 0.009 | −0.002 | −0.090 | 0.003 | 0.033 | 0.014 |
| +xy | 0.011 | 0.012 | 0.013 | −0.011 | −0.003 | 0.106 | 0.039 | 0.013 |
| −xy | −0.012 | −0.014 | −0.014 | 0.011 | 0.003 | −0.107 | 0.039 | 0.014 |

Each column of the stiffness is the difference between two such stresses over 0.012. So C₁₁ = (0.278 − (−0.289))/0.012 = 47.3 GPa. Making the matrix symmetric and giving it the relaxed structure's symmetry changes no entry by more than 0.2 GPa.

| C (GPa) | xx | yy | zz | yz | xz | xy |
| --- | --- | --- | --- | --- | --- | --- |
| xx | 47.3 | 19.1 | 17.1 | 0.2 | 0.1 | 2.0 |
| yy | 19.1 | 62.0 | 24.1 | 1.1 | −1.3 | 2.2 |
| zz | 17.1 | 24.1 | 40.5 | 3.0 | −1.5 | 2.3 |
| yz | 0.2 | 1.1 | 3.0 | 16.5 | 0.4 | −1.8 |
| xz | 0.1 | −1.3 | −1.5 | 0.4 | 14.7 | −0.5 |
| xy | 2.0 | 2.2 | 2.3 | −1.8 | −0.5 | 17.8 |

Its least eigenvalue is 14.3 GPa, so it resists every strain. Its inverse is the compliance S, and one over the sum of S's upper left nine entries is the static bulk modulus under even pressure, 28.3 GPa.

#### Grüneisen parameters

The force constants were calculated again in each of the twelve strained cells. A mode with eigenvector e and angular frequency ω then has γᵢ = −⟨e|∂D/∂εᵢ|e⟩/(2ω²) = −∂ln ω/∂εᵢ, where D is the dynamical matrix, and its volume parameter is the mean of γ along x, y and z. The optical modes at Γ are these. Modes within 0.005 THz share their mean. No separate long-range electric term is added to the phonons, so the splitting of longitudinal from transverse optical modes is missing at Γ and rough near it.

| Mode | THz | Mostly | γ xx | γ yy | γ zz | γ volume |
| --- | --- | --- | --- | --- | --- | --- |
| 4 | 0.80 | Ag 49% | 4.58 | 1.66 | −4.71 | 0.51 |
| 5 | 0.82 | Cu 73% | −7.13 | −1.46 | −2.53 | −3.71 |
| 6 | 0.94 | Ag 71% | 4.43 | −0.08 | 4.45 | 2.93 |
| 7 | 1.07 | Cu 50% | 3.35 | 4.12 | −2.61 | 1.62 |
| 8 | 1.25 | Cu 51% | 3.74 | 1.27 | −0.81 | 1.40 |
| 9 | 1.27 | Cu 51% | 2.58 | 0.58 | 0.75 | 1.31 |
| 10 | 1.40 | Cu 34% | 1.57 | 0.96 | −0.28 | 0.75 |
| 11 | 1.44 | Ag 50% | 1.89 | 0.85 | 0.08 | 0.94 |
| 12 | 1.48 | Cl 39% | 2.36 | 0.66 | 2.58 | 1.87 |
| 13 | 1.53 | Cu 35% | 1.88 | 0.97 | 2.07 | 1.64 |
| 14 | 1.59 | Cu 36% | 1.72 | 0.71 | 0.59 | 1.00 |
| 15 | 1.67 | Cu 40% | 2.16 | 0.98 | 1.20 | 1.45 |
| 16 | 1.69 | Cu 52% | 1.52 | 0.52 | 0.87 | 0.97 |
| 17 | 1.78 | Cu 67% | 2.29 | 0.73 | 1.66 | 1.56 |
| 18 | 1.80 | Cl 42% | 0.76 | 0.28 | 1.36 | 0.80 |
| 19 | 1.86 | Cl 47% | 1.63 | 0.25 | 1.62 | 1.16 |
| 20 | 1.90 | Cu 56% | 1.84 | −0.10 | 1.78 | 1.17 |
| 21 | 1.92 | Cl 46% | 1.64 | 0.80 | 0.93 | 1.12 |
| 22 | 2.02 | Cl 56% | 2.13 | 1.11 | 0.94 | 1.39 |
| 23 | 2.11 | Cl 61% | 2.52 | 0.85 | 2.54 | 1.97 |
| 24 | 2.15 | Cl 62% | 0.71 | 1.92 | 0.93 | 1.19 |
| 25 | 2.22 | Cl 66% | 1.79 | 2.51 | 0.02 | 1.44 |
| 26 | 2.39 | Cl 73% | 3.05 | 2.14 | 1.51 | 2.23 |
| 27 | 2.41 | Cl 63% | 2.73 | 1.47 | 2.70 | 2.30 |
| 28 | 2.43 | Cl 71% | 1.43 | 0.59 | 1.25 | 1.09 |
| 29 | 2.51 | Cl 68% | 2.42 | 1.04 | 1.87 | 1.78 |
| 30 | 2.56 | Cl 75% | 3.62 | 3.00 | 2.40 | 3.01 |
| 31 | 2.63 | Cl 76% | 2.76 | 3.24 | 1.58 | 2.53 |
| 32 | 2.69 | Cl 63% | 1.38 | 1.19 | 1.09 | 1.22 |
| 33 | 2.73 | Cl 71% | 1.76 | 1.16 | 0.83 | 1.25 |
| 34 | 2.76 | Cl 78% | 2.33 | 2.51 | 2.21 | 2.35 |
| 35 | 2.79 | Cl 68% | 1.83 | 2.04 | 1.05 | 1.64 |
| 36 | 2.82 | Cl 71% | 1.42 | 2.05 | 1.31 | 1.60 |
| 37 | 2.95 | Cl 77% | 1.72 | 2.63 | 1.28 | 1.88 |
| 38 | 2.95 | Cl 85% | 2.84 | 1.84 | 2.61 | 2.43 |
| 39 | 2.97 | Cl 78% | 2.23 | 1.62 | 1.76 | 1.87 |
| 40 | 2.99 | Cl 78% | 2.39 | 1.99 | 1.77 | 2.05 |
| 41 | 3.03 | Cl 83% | 2.51 | 1.89 | 1.95 | 2.12 |
| 42 | 3.08 | Cl 73% | 1.68 | 2.11 | 1.38 | 1.72 |
| 43 | 3.15 | Cl 86% | 2.50 | 2.48 | 2.00 | 2.33 |
| 44 | 3.16 | Cl 72% | 2.05 | 1.99 | 1.52 | 1.85 |
| 45 | 3.20 | Cl 76% | 1.78 | 1.93 | 0.99 | 1.57 |
| 46 | 3.27 | Cl 77% | 1.86 | 2.11 | 1.14 | 1.70 |
| 47 | 3.30 | Cl 76% | 1.97 | 2.24 | 1.41 | 1.87 |
| 48 | 3.35 | Cl 83% | 2.00 | 2.84 | 2.38 | 2.41 |
| 49 | 3.37 | Cl 80% | 1.88 | 1.86 | 1.56 | 1.77 |
| 50 | 3.42 | Cl 84% | 1.44 | 1.75 | 0.75 | 1.31 |
| 51 | 3.45 | Cl 77% | 1.71 | 1.54 | 1.43 | 1.56 |
| 52 | 3.48 | Cl 82% | 1.99 | 1.74 | 0.63 | 1.45 |
| 53 | 3.50 | Cl 81% | 1.71 | 2.03 | 1.33 | 1.69 |
| 54 | 3.55 | Cl 67% | 2.15 | 2.09 | 2.07 | 2.11 |
| 55 | 3.55 | Cl 75% | 2.15 | 2.09 | 2.07 | 2.11 |
| 56 | 3.59 | Cl 85% | 1.25 | 1.86 | 1.25 | 1.46 |
| 57 | 3.64 | Cl 77% | 2.31 | 2.14 | 1.13 | 1.86 |
| 58 | 3.69 | Cl 67% | 2.27 | 1.39 | 1.93 | 1.87 |
| 59 | 3.71 | Cl 76% | 1.24 | 1.48 | 0.78 | 1.17 |
| 60 | 3.73 | Cl 78% | 1.34 | 1.48 | 1.15 | 1.32 |
| 61 | 3.77 | Cl 80% | 2.26 | 1.23 | 1.89 | 1.79 |
| 62 | 3.78 | Cl 76% | 1.58 | 1.63 | 1.94 | 1.72 |
| 63 | 3.82 | Cl 68% | 1.22 | 1.43 | 1.56 | 1.40 |
| 64 | 3.87 | Cl 68% | 1.96 | 2.29 | 0.97 | 1.74 |
| 65 | 3.89 | Cl 82% | 2.13 | 1.63 | 1.50 | 1.75 |
| 66 | 3.93 | Cl 72% | 1.97 | 2.25 | 1.70 | 1.97 |
| 67 | 3.95 | Cl 75% | 1.34 | 1.96 | 1.58 | 1.63 |
| 68 | 3.99 | Cl 77% | 1.92 | 2.31 | 1.59 | 1.94 |
| 69 | 4.07 | Cl 76% | 1.56 | 1.72 | 1.26 | 1.52 |
| 70 | 4.08 | Cl 51% | 2.16 | 2.31 | 1.64 | 2.04 |
| 71 | 4.11 | Cl 74% | 1.42 | 1.65 | 1.64 | 1.57 |
| 72 | 4.15 | Cl 67% | 2.41 | 2.31 | 1.80 | 2.17 |
| 73 | 4.18 | Cl 65% | 2.15 | 1.82 | 1.08 | 1.68 |
| 74 | 4.24 | Cl 69% | 1.72 | 1.59 | 1.88 | 1.73 |
| 75 | 4.30 | Cl 62% | 2.01 | 2.67 | 1.91 | 2.20 |
| 76 | 4.32 | Cl 66% | 1.71 | 3.44 | 1.84 | 2.33 |
| 77 | 4.34 | Cl 74% | 1.82 | 3.06 | 1.38 | 2.09 |
| 78 | 4.36 | Cl 69% | 2.09 | 3.31 | 1.50 | 2.30 |
| 79 | 4.39 | Cl 71% | 1.55 | 2.63 | 1.01 | 1.73 |
| 80 | 4.44 | Cl 63% | 1.21 | 2.57 | 1.54 | 1.77 |
| 81 | 4.46 | Cl 63% | 1.69 | 3.04 | 1.57 | 2.10 |
| 82 | 4.49 | Cl 59% | 1.45 | 2.76 | 1.36 | 1.86 |
| 83 | 4.54 | Cl 68% | 1.21 | 3.26 | 0.69 | 1.72 |
| 84 | 4.56 | Cl 63% | 1.97 | 3.07 | 1.74 | 2.26 |
| 85 | 4.58 | Cl 65% | 1.51 | 1.82 | 1.39 | 1.57 |
| 86 | 4.60 | Cl 68% | 1.16 | 1.48 | 2.25 | 1.63 |
| 87 | 4.62 | Cl 56% | 2.17 | 2.97 | 1.56 | 2.23 |
| 88 | 4.67 | Cl 61% | 2.09 | 4.17 | 1.57 | 2.61 |
| 89 | 4.70 | Cl 52% | 1.49 | 2.42 | 1.50 | 1.80 |
| 90 | 4.74 | Cl 69% | 2.30 | 2.40 | 1.19 | 1.96 |
| 91 | 4.77 | Cl 47% | 1.21 | 5.21 | 0.93 | 2.45 |
| 92 | 4.80 | Li 46% | 1.78 | 5.48 | 1.03 | 2.76 |
| 93 | 4.85 | Cl 59% | 1.62 | 3.22 | 1.41 | 2.08 |
| 94 | 4.87 | Cl 59% | 1.56 | 3.04 | 1.73 | 2.11 |
| 95 | 4.88 | Cl 54% | 1.54 | 2.11 | 1.73 | 1.79 |
| 96 | 4.89 | Cl 60% | 1.51 | 3.64 | 1.43 | 2.19 |
| 97 | 4.92 | Cl 49% | 1.25 | 4.02 | 1.44 | 2.24 |
| 98 | 4.93 | Cl 60% | 2.40 | 2.75 | 1.24 | 2.13 |
| 99 | 5.01 | Cl 48% | 1.22 | 4.95 | 1.04 | 2.40 |
| 100 | 5.02 | Cl 53% | 1.90 | 3.10 | 1.44 | 2.15 |
| 101 | 5.05 | Li 49% | 1.08 | 6.29 | 0.64 | 2.67 |
| 102 | 5.09 | Cl 60% | 1.54 | 2.90 | 1.10 | 1.85 |
| 103 | 5.11 | Cl 61% | 1.53 | 2.51 | 1.80 | 1.94 |
| 104 | 5.12 | Cl 70% | 1.86 | 1.20 | 1.72 | 1.59 |
| 105 | 5.19 | Cl 55% | 1.89 | 3.03 | 1.36 | 2.09 |
| 106 | 5.19 | Cl 71% | 1.89 | 3.03 | 1.36 | 2.09 |
| 107 | 5.20 | Cl 70% | 1.89 | 3.03 | 1.36 | 2.09 |
| 108 | 5.23 | Cl 61% | 1.65 | 2.83 | 1.64 | 2.04 |
| 109 | 5.25 | Cl 55% | 1.93 | 3.10 | 0.92 | 1.99 |
| 110 | 5.29 | Cl 61% | 1.84 | 2.57 | 1.48 | 1.96 |
| 111 | 5.33 | Li 40% | 2.15 | 2.38 | 1.58 | 2.04 |
| 112 | 5.35 | Cl 49% | 2.29 | 2.64 | 1.09 | 2.01 |
| 113 | 5.39 | Cl 56% | 1.43 | 2.35 | 1.49 | 1.75 |
| 114 | 5.42 | Cl 72% | 1.88 | 1.30 | 1.67 | 1.62 |
| 115 | 5.44 | Cl 43% | 2.05 | 3.31 | 1.35 | 2.24 |
| 116 | 5.48 | Li 50% | 1.76 | 2.82 | 1.11 | 1.89 |
| 117 | 5.48 | Li 50% | 2.23 | 3.05 | 1.07 | 2.12 |
| 118 | 5.51 | Cl 63% | 2.11 | 2.11 | 1.62 | 1.95 |
| 119 | 5.57 | Cl 48% | 1.77 | 2.34 | 1.39 | 1.83 |
| 120 | 5.60 | Cl 64% | 1.52 | 2.52 | 1.05 | 1.70 |
| 121 | 5.63 | Cl 74% | 1.68 | 1.36 | 1.00 | 1.35 |
| 122 | 5.65 | Cl 55% | 1.54 | 2.52 | 1.19 | 1.75 |
| 123 | 5.67 | Li 49% | 1.95 | 2.92 | 1.08 | 1.99 |
| 124 | 5.71 | Cl 47% | 2.63 | 2.14 | 0.95 | 1.90 |
| 125 | 5.72 | Cl 45% | 1.36 | 1.63 | 1.57 | 1.52 |
| 126 | 5.79 | Li 55% | 1.80 | 2.02 | 1.25 | 1.69 |
| 127 | 5.80 | Cl 57% | 1.72 | 1.78 | 0.95 | 1.48 |
| 128 | 5.83 | Li 42% | 2.37 | 2.26 | 1.40 | 2.01 |
| 129 | 5.86 | Li 70% | 1.06 | 4.61 | 0.55 | 2.07 |
| 130 | 5.90 | Cl 51% | 1.71 | 1.45 | 0.96 | 1.38 |
| 131 | 6.00 | Li 56% | 1.92 | 2.74 | 1.16 | 1.94 |
| 132 | 6.01 | Li 57% | 2.22 | 0.97 | 1.47 | 1.55 |
| 133 | 6.03 | Cl 56% | 1.64 | 1.48 | 1.49 | 1.54 |
| 134 | 6.07 | Li 68% | 1.44 | 3.19 | 0.98 | 1.87 |
| 135 | 6.13 | Li 48% | 2.32 | 1.01 | 1.97 | 1.77 |
| 136 | 6.15 | Cl 57% | 1.80 | 1.67 | 0.99 | 1.49 |
| 137 | 6.19 | Li 60% | 1.83 | 1.63 | 1.42 | 1.63 |
| 138 | 6.23 | Cl 48% | 1.60 | 1.93 | 1.62 | 1.72 |
| 139 | 6.28 | Li 55% | 1.83 | 1.27 | 1.93 | 1.68 |
| 140 | 6.32 | Li 54% | 0.87 | 2.84 | 0.99 | 1.56 |
| 141 | 6.36 | Li 49% | 1.31 | 2.33 | 1.24 | 1.63 |
| 142 | 6.40 | Li 61% | 1.57 | 2.71 | 0.58 | 1.62 |
| 143 | 6.43 | Cl 44% | 1.34 | 1.71 | 1.40 | 1.48 |
| 144 | 6.47 | Cl 48% | 1.25 | 2.76 | 1.62 | 1.88 |
| 145 | 6.48 | Li 59% | 1.59 | 1.05 | 2.27 | 1.64 |
| 146 | 6.56 | Cl 39% | 1.41 | 1.62 | 1.31 | 1.45 |
| 147 | 6.58 | Cl 50% | 0.95 | 2.21 | 0.95 | 1.37 |
| 148 | 6.62 | Cl 67% | 1.19 | 2.80 | 1.06 | 1.68 |
| 149 | 6.66 | Cl 48% | 1.25 | 2.07 | 0.99 | 1.44 |
| 150 | 6.72 | Li 64% | 1.76 | 1.58 | 0.96 | 1.43 |
| 151 | 6.75 | Li 58% | 1.74 | 1.41 | 1.05 | 1.40 |
| 152 | 6.80 | Li 49% | 1.50 | 1.43 | 1.29 | 1.41 |
| 153 | 6.83 | Li 52% | 1.48 | 0.90 | 1.00 | 1.13 |
| 154 | 6.87 | Cl 72% | 0.87 | 1.54 | 1.29 | 1.23 |
| 155 | 6.96 | Li 48% | 1.39 | 1.80 | 1.08 | 1.42 |
| 156 | 6.98 | Li 58% | 1.47 | 1.56 | 1.10 | 1.38 |
| 157 | 7.05 | Li 65% | 1.76 | 1.43 | 1.08 | 1.42 |
| 158 | 7.14 | Li 52% | 1.22 | 1.25 | 1.30 | 1.26 |
| 159 | 7.17 | Cl 44% | 0.83 | 1.16 | 0.77 | 0.92 |
| 160 | 7.28 | Li 55% | 1.06 | 1.17 | 0.80 | 1.01 |
| 161 | 7.35 | Li 53% | 1.49 | 1.27 | 1.30 | 1.36 |
| 162 | 7.38 | Cl 63% | 0.66 | 2.27 | 0.48 | 1.14 |
| 163 | 7.41 | Li 65% | 1.10 | 0.85 | 1.52 | 1.16 |
| 164 | 7.49 | Li 79% | 1.08 | 0.87 | 0.54 | 0.83 |
| 165 | 7.52 | Cl 59% | 0.99 | 3.83 | 1.13 | 1.98 |
| 166 | 7.64 | Li 55% | 0.61 | 1.83 | 0.26 | 0.90 |
| 167 | 7.67 | Cl 40% | 0.40 | 1.82 | 0.24 | 0.82 |
| 168 | 7.92 | Li 58% | 0.59 | 1.97 | 0.12 | 0.90 |
| 169 | 8.08 | Li 40% | 0.51 | 1.13 | 0.48 | 0.71 |
| 170 | 8.14 | Li 64% | 0.65 | 1.69 | 0.34 | 0.89 |
| 171 | 8.19 | Cl 42% | 0.68 | 1.04 | 0.68 | 0.80 |
| 172 | 8.34 | Li 61% | 1.05 | 0.53 | 0.49 | 0.69 |
| 173 | 8.38 | Li 72% | 2.12 | 0.26 | 0.48 | 0.95 |
| 174 | 8.43 | Li 81% | 1.46 | 0.64 | 0.80 | 0.97 |
| 175 | 8.60 | Cl 40% | 1.05 | 1.95 | 0.53 | 1.18 |
| 176 | 8.62 | Li 62% | 1.82 | 1.03 | 0.89 | 1.24 |
| 177 | 8.67 | Li 71% | 0.83 | 1.39 | 0.67 | 0.96 |
| 178 | 8.95 | Na 56% | 0.39 | 5.11 | 0.51 | 2.00 |
| 179 | 9.05 | Li 87% | 1.03 | 1.14 | 0.83 | 1.00 |
| 180 | 9.13 | Li 86% | 1.55 | 0.94 | 0.20 | 0.90 |
| 181 | 9.47 | Li 86% | 0.76 | 1.88 | 0.33 | 0.99 |
| 182 | 9.80 | Li 84% | 0.91 | 0.56 | 0.72 | 0.73 |
| 183 | 9.90 | Li 89% | 1.17 | 1.21 | 0.17 | 0.85 |
| 184 | 10.02 | Li 88% | 1.44 | 0.42 | 0.87 | 0.91 |
| 185 | 10.15 | Li 88% | 0.87 | 0.43 | 0.52 | 0.61 |
| 186 | 10.38 | Li 92% | 0.91 | 0.78 | 0.75 | 0.81 |
| 187 | 10.44 | Li 92% | 0.98 | 0.93 | 0.69 | 0.86 |
| 188 | 10.65 | Li 89% | 1.17 | 0.10 | 0.50 | 0.59 |
| 189 | 10.79 | Li 94% | 0.74 | 0.89 | 0.40 | 0.68 |
| 190 | 11.03 | Li 95% | 0.84 | 0.63 | 0.01 | 0.49 |
| 191 | 11.06 | Li 96% | 0.94 | 0.84 | 0.50 | 0.76 |
| 192 | 11.55 | Li 95% | 0.86 | 0.64 | 0.28 | 0.59 |

Over the whole mesh, with the branches numbered by frequency at each wave vector:

| Branch | Range (THz) | Mean γ | Its standard deviation | Heat capacity at 300 K (k) | Mostly |
| --- | --- | --- | --- | --- | --- |
| 1 | 0.20 to 0.72 | 1.54 | 2.13 | 0.999 | Ag 43% |
| 2 | 0.26 to 0.82 | −0.25 | 1.12 | 0.999 | Cu 53% |
| 3 | 0.44 to 0.91 | 1.91 | 1.57 | 0.998 | Ag 48% |
| 4 | 0.79 to 1.00 | 1.94 | 1.44 | 0.998 | Cu 46% |
| 5 | 0.82 to 1.25 | 1.52 | 0.81 | 0.998 | Ag 36% |
| 6 | 0.93 to 1.29 | 1.50 | 0.69 | 0.997 | Cu 33% |
| 7 | 1.06 to 1.35 | 1.12 | 0.38 | 0.997 | Cu 39% |
| 8 | 1.20 to 1.41 | 1.06 | 0.32 | 0.996 | Cu 38% |
| 9 | 1.27 to 1.46 | 1.01 | 0.35 | 0.996 | Cu 39% |
| 10 | 1.31 to 1.51 | 1.08 | 0.41 | 0.996 | Cu 38% |
| 11 | 1.37 to 1.56 | 1.17 | 0.43 | 0.995 | Cu 37% |
| 12 | 1.46 to 1.64 | 1.37 | 0.30 | 0.995 | Cu 39% |
| 13 | 1.49 to 1.66 | 1.40 | 0.33 | 0.995 | Cu 40% |
| 14 | 1.55 to 1.71 | 1.52 | 0.32 | 0.994 | Cu 40% |
| 15 | 1.60 to 1.76 | 1.47 | 0.23 | 0.994 | Cu 43% |
| 16 | 1.64 to 1.85 | 1.48 | 0.26 | 0.994 | Cl 39% |
| 17 | 1.66 to 1.90 | 1.34 | 0.26 | 0.993 | Cl 41% |
| 18 | 1.77 to 1.96 | 1.36 | 0.30 | 0.993 | Cl 43% |
| 19 | 1.84 to 2.02 | 1.44 | 0.28 | 0.992 | Cl 46% |
| 20 | 1.89 to 2.07 | 1.42 | 0.23 | 0.992 | Cl 48% |
| 21 | 1.93 to 2.13 | 1.43 | 0.25 | 0.991 | Cl 50% |
| 22 | 2.01 to 2.17 | 1.44 | 0.26 | 0.991 | Cl 52% |
| 23 | 2.08 to 2.23 | 1.46 | 0.29 | 0.990 | Cl 55% |
| 24 | 2.15 to 2.28 | 1.42 | 0.27 | 0.990 | Cl 61% |
| 25 | 2.20 to 2.34 | 1.49 | 0.24 | 0.989 | Cl 61% |
| 26 | 2.26 to 2.37 | 1.58 | 0.33 | 0.989 | Cl 65% |
| 27 | 2.34 to 2.44 | 1.74 | 0.31 | 0.988 | Cl 68% |
| 28 | 2.39 to 2.50 | 1.83 | 0.37 | 0.987 | Cl 71% |
| 29 | 2.45 to 2.57 | 1.99 | 0.38 | 0.987 | Cl 72% |
| 30 | 2.49 to 2.60 | 2.07 | 0.40 | 0.986 | Cl 74% |
| 31 | 2.55 to 2.66 | 2.04 | 0.37 | 0.986 | Cl 74% |
| 32 | 2.59 to 2.70 | 1.90 | 0.32 | 0.985 | Cl 72% |
| 33 | 2.64 to 2.72 | 1.92 | 0.35 | 0.985 | Cl 73% |
| 34 | 2.69 to 2.78 | 1.89 | 0.34 | 0.984 | Cl 74% |
| 35 | 2.73 to 2.83 | 1.85 | 0.30 | 0.984 | Cl 74% |
| 36 | 2.78 to 2.88 | 1.90 | 0.29 | 0.983 | Cl 75% |
| 37 | 2.83 to 2.92 | 1.87 | 0.26 | 0.983 | Cl 75% |
| 38 | 2.86 to 2.97 | 1.93 | 0.24 | 0.982 | Cl 76% |
| 39 | 2.91 to 3.01 | 1.98 | 0.24 | 0.982 | Cl 76% |
| 40 | 2.96 to 3.05 | 1.97 | 0.26 | 0.981 | Cl 78% |
| 41 | 2.99 to 3.09 | 1.94 | 0.25 | 0.980 | Cl 77% |
| 42 | 3.03 to 3.14 | 1.87 | 0.24 | 0.980 | Cl 76% |
| 43 | 3.07 to 3.22 | 1.88 | 0.23 | 0.979 | Cl 77% |
| 44 | 3.10 to 3.24 | 1.85 | 0.22 | 0.979 | Cl 78% |
| 45 | 3.14 to 3.27 | 1.89 | 0.24 | 0.978 | Cl 77% |
| 46 | 3.17 to 3.31 | 1.90 | 0.24 | 0.978 | Cl 77% |
| 47 | 3.21 to 3.35 | 1.92 | 0.26 | 0.977 | Cl 77% |
| 48 | 3.27 to 3.38 | 1.92 | 0.23 | 0.977 | Cl 77% |
| 49 | 3.30 to 3.42 | 1.89 | 0.22 | 0.976 | Cl 76% |
| 50 | 3.34 to 3.46 | 1.91 | 0.23 | 0.976 | Cl 76% |
| 51 | 3.40 to 3.49 | 1.86 | 0.23 | 0.975 | Cl 75% |
| 52 | 3.43 to 3.52 | 1.89 | 0.22 | 0.975 | Cl 76% |
| 53 | 3.45 to 3.54 | 1.89 | 0.20 | 0.974 | Cl 75% |
| 54 | 3.49 to 3.58 | 1.88 | 0.19 | 0.974 | Cl 75% |
| 55 | 3.54 to 3.62 | 1.88 | 0.22 | 0.973 | Cl 75% |
| 56 | 3.57 to 3.65 | 1.83 | 0.19 | 0.973 | Cl 75% |
| 57 | 3.60 to 3.68 | 1.83 | 0.19 | 0.972 | Cl 75% |
| 58 | 3.63 to 3.71 | 1.79 | 0.20 | 0.972 | Cl 75% |
| 59 | 3.65 to 3.75 | 1.77 | 0.19 | 0.971 | Cl 75% |
| 60 | 3.69 to 3.79 | 1.77 | 0.19 | 0.971 | Cl 75% |
| 61 | 3.74 to 3.82 | 1.74 | 0.17 | 0.970 | Cl 73% |
| 62 | 3.78 to 3.86 | 1.75 | 0.18 | 0.970 | Cl 74% |
| 63 | 3.80 to 3.89 | 1.71 | 0.15 | 0.969 | Cl 75% |
| 64 | 3.83 to 3.92 | 1.75 | 0.18 | 0.968 | Cl 74% |
| 65 | 3.87 to 3.96 | 1.74 | 0.17 | 0.968 | Cl 75% |
| 66 | 3.90 to 4.00 | 1.78 | 0.19 | 0.967 | Cl 73% |
| 67 | 3.94 to 4.03 | 1.74 | 0.17 | 0.967 | Cl 74% |
| 68 | 3.96 to 4.07 | 1.76 | 0.16 | 0.966 | Cl 73% |
| 69 | 3.99 to 4.11 | 1.78 | 0.16 | 0.966 | Cl 73% |
| 70 | 4.03 to 4.14 | 1.78 | 0.15 | 0.965 | Cl 72% |
| 71 | 4.05 to 4.17 | 1.77 | 0.15 | 0.965 | Cl 72% |
| 72 | 4.08 to 4.21 | 1.79 | 0.15 | 0.964 | Cl 70% |
| 73 | 4.11 to 4.25 | 1.80 | 0.16 | 0.964 | Cl 70% |
| 74 | 4.16 to 4.28 | 1.82 | 0.17 | 0.963 | Cl 70% |
| 75 | 4.18 to 4.31 | 1.81 | 0.17 | 0.962 | Cl 69% |
| 76 | 4.23 to 4.34 | 1.82 | 0.17 | 0.962 | Cl 68% |
| 77 | 4.25 to 4.38 | 1.82 | 0.18 | 0.961 | Cl 69% |
| 78 | 4.28 to 4.40 | 1.85 | 0.23 | 0.961 | Cl 68% |
| 79 | 4.30 to 4.43 | 1.84 | 0.19 | 0.960 | Cl 68% |
| 80 | 4.35 to 4.45 | 1.83 | 0.19 | 0.960 | Cl 67% |
| 81 | 4.38 to 4.48 | 1.83 | 0.20 | 0.959 | Cl 68% |
| 82 | 4.41 to 4.51 | 1.86 | 0.22 | 0.959 | Cl 67% |
| 83 | 4.45 to 4.54 | 1.81 | 0.16 | 0.958 | Cl 67% |
| 84 | 4.49 to 4.58 | 1.86 | 0.16 | 0.957 | Cl 66% |
| 85 | 4.52 to 4.60 | 1.95 | 0.19 | 0.957 | Cl 64% |
| 86 | 4.53 to 4.65 | 1.94 | 0.19 | 0.956 | Cl 65% |
| 87 | 4.59 to 4.69 | 1.94 | 0.21 | 0.956 | Cl 63% |
| 88 | 4.62 to 4.71 | 1.97 | 0.21 | 0.955 | Cl 61% |
| 89 | 4.65 to 4.73 | 2.03 | 0.21 | 0.954 | Cl 60% |
| 90 | 4.69 to 4.78 | 2.04 | 0.22 | 0.954 | Cl 60% |
| 91 | 4.72 to 4.80 | 2.02 | 0.20 | 0.953 | Cl 61% |
| 92 | 4.76 to 4.83 | 2.05 | 0.22 | 0.952 | Cl 60% |
| 93 | 4.79 to 4.86 | 2.10 | 0.25 | 0.952 | Cl 58% |
| 94 | 4.82 to 4.90 | 2.12 | 0.24 | 0.951 | Cl 57% |
| 95 | 4.84 to 4.92 | 2.07 | 0.20 | 0.951 | Cl 57% |
| 96 | 4.88 to 4.95 | 2.09 | 0.19 | 0.950 | Cl 57% |
| 97 | 4.91 to 5.00 | 2.04 | 0.20 | 0.949 | Cl 58% |
| 98 | 4.94 to 5.02 | 2.04 | 0.19 | 0.949 | Cl 57% |
| 99 | 4.97 to 5.05 | 2.01 | 0.21 | 0.948 | Cl 57% |
| 100 | 5.00 to 5.08 | 1.95 | 0.16 | 0.948 | Cl 58% |
| 101 | 5.04 to 5.11 | 1.95 | 0.20 | 0.947 | Cl 57% |
| 102 | 5.05 to 5.16 | 1.95 | 0.20 | 0.946 | Cl 56% |
| 103 | 5.08 to 5.18 | 1.94 | 0.19 | 0.946 | Cl 57% |
| 104 | 5.10 to 5.22 | 1.91 | 0.18 | 0.945 | Cl 57% |
| 105 | 5.15 to 5.25 | 1.91 | 0.18 | 0.944 | Cl 57% |
| 106 | 5.17 to 5.28 | 1.97 | 0.14 | 0.944 | Cl 56% |
| 107 | 5.20 to 5.30 | 2.01 | 0.18 | 0.943 | Cl 53% |
| 108 | 5.23 to 5.33 | 1.94 | 0.18 | 0.943 | Cl 55% |
| 109 | 5.26 to 5.35 | 1.96 | 0.19 | 0.942 | Cl 55% |
| 110 | 5.29 to 5.37 | 2.04 | 0.18 | 0.941 | Cl 52% |
| 111 | 5.32 to 5.40 | 1.99 | 0.22 | 0.941 | Cl 54% |
| 112 | 5.36 to 5.43 | 1.95 | 0.18 | 0.940 | Cl 54% |
| 113 | 5.39 to 5.46 | 1.90 | 0.16 | 0.940 | Cl 55% |
| 114 | 5.41 to 5.48 | 1.84 | 0.16 | 0.939 | Cl 56% |
| 115 | 5.43 to 5.51 | 1.80 | 0.16 | 0.938 | Cl 55% |
| 116 | 5.47 to 5.54 | 1.86 | 0.16 | 0.938 | Cl 54% |
| 117 | 5.49 to 5.57 | 1.82 | 0.15 | 0.937 | Cl 53% |
| 118 | 5.51 to 5.59 | 1.75 | 0.14 | 0.937 | Cl 53% |
| 119 | 5.56 to 5.61 | 1.76 | 0.15 | 0.936 | Cl 53% |
| 120 | 5.58 to 5.64 | 1.79 | 0.15 | 0.935 | Cl 52% |
| 121 | 5.61 to 5.67 | 1.80 | 0.17 | 0.935 | Cl 51% |
| 122 | 5.64 to 5.69 | 1.81 | 0.16 | 0.934 | Cl 50% |
| 123 | 5.67 to 5.72 | 1.78 | 0.17 | 0.934 | Cl 49% |
| 124 | 5.70 to 5.76 | 1.76 | 0.16 | 0.933 | Cl 49% |
| 125 | 5.72 to 5.79 | 1.72 | 0.15 | 0.932 | Cl 48% |
| 126 | 5.76 to 5.82 | 1.82 | 0.18 | 0.932 | Cl 47% |
| 127 | 5.79 to 5.84 | 1.83 | 0.18 | 0.931 | Cl 45% |
| 128 | 5.83 to 5.89 | 1.80 | 0.15 | 0.930 | Li 47% |
| 129 | 5.86 to 5.93 | 1.74 | 0.17 | 0.929 | Li 44% |
| 130 | 5.88 to 5.98 | 1.74 | 0.13 | 0.928 | Cl 43% |
| 131 | 5.94 to 6.01 | 1.69 | 0.12 | 0.927 | Li 45% |
| 132 | 5.98 to 6.05 | 1.63 | 0.10 | 0.926 | Cl 44% |
| 133 | 6.01 to 6.08 | 1.69 | 0.10 | 0.926 | Cl 45% |
| 134 | 6.05 to 6.10 | 1.68 | 0.13 | 0.925 | Li 44% |
| 135 | 6.09 to 6.16 | 1.67 | 0.10 | 0.924 | Cl 43% |
| 136 | 6.11 to 6.24 | 1.72 | 0.10 | 0.923 | Li 49% |
| 137 | 6.19 to 6.28 | 1.62 | 0.14 | 0.921 | Li 51% |
| 138 | 6.23 to 6.32 | 1.64 | 0.13 | 0.920 | Li 49% |
| 139 | 6.26 to 6.36 | 1.61 | 0.15 | 0.919 | Li 50% |
| 140 | 6.30 to 6.38 | 1.60 | 0.14 | 0.918 | Li 49% |
| 141 | 6.33 to 6.44 | 1.59 | 0.19 | 0.918 | Li 49% |
| 142 | 6.37 to 6.46 | 1.58 | 0.20 | 0.917 | Li 47% |
| 143 | 6.42 to 6.51 | 1.64 | 0.24 | 0.916 | Li 48% |
| 144 | 6.45 to 6.55 | 1.59 | 0.16 | 0.915 | Li 50% |
| 145 | 6.49 to 6.59 | 1.53 | 0.20 | 0.914 | Li 48% |
| 146 | 6.53 to 6.62 | 1.56 | 0.16 | 0.913 | Li 50% |
| 147 | 6.57 to 6.67 | 1.60 | 0.13 | 0.912 | Li 48% |
| 148 | 6.62 to 6.72 | 1.52 | 0.11 | 0.910 | Li 52% |
| 149 | 6.68 to 6.76 | 1.45 | 0.13 | 0.909 | Li 50% |
| 150 | 6.72 to 6.80 | 1.45 | 0.13 | 0.908 | Li 49% |
| 151 | 6.76 to 6.84 | 1.45 | 0.12 | 0.907 | Li 47% |
| 152 | 6.80 to 6.88 | 1.41 | 0.12 | 0.906 | Li 47% |
| 153 | 6.84 to 6.95 | 1.34 | 0.12 | 0.904 | Li 46% |
| 154 | 6.88 to 7.00 | 1.33 | 0.16 | 0.903 | Li 48% |
| 155 | 6.95 to 7.05 | 1.38 | 0.14 | 0.902 | Li 50% |
| 156 | 6.99 to 7.10 | 1.34 | 0.13 | 0.901 | Li 50% |
| 157 | 7.06 to 7.16 | 1.21 | 0.16 | 0.899 | Li 53% |
| 158 | 7.12 to 7.24 | 1.09 | 0.16 | 0.897 | Li 56% |
| 159 | 7.18 to 7.28 | 1.14 | 0.18 | 0.895 | Li 54% |
| 160 | 7.26 to 7.37 | 1.39 | 0.12 | 0.893 | Li 46% |
| 161 | 7.31 to 7.46 | 1.47 | 0.22 | 0.891 | Cl 46% |
| 162 | 7.38 to 7.49 | 1.48 | 0.22 | 0.890 | Cl 45% |
| 163 | 7.43 to 7.58 | 1.19 | 0.27 | 0.888 | Li 54% |
| 164 | 7.50 to 7.67 | 1.19 | 0.23 | 0.886 | Li 54% |
| 165 | 7.53 to 7.78 | 0.98 | 0.23 | 0.883 | Li 56% |
| 166 | 7.64 to 7.89 | 0.95 | 0.23 | 0.881 | Li 57% |
| 167 | 7.70 to 7.99 | 0.83 | 0.13 | 0.877 | Li 50% |
| 168 | 7.90 to 8.12 | 0.91 | 0.17 | 0.873 | Li 54% |
| 169 | 8.04 to 8.22 | 0.96 | 0.17 | 0.870 | Li 43% |
| 170 | 8.15 to 8.26 | 0.89 | 0.20 | 0.868 | Li 39% |
| 171 | 8.20 to 8.35 | 0.89 | 0.20 | 0.866 | Li 56% |
| 172 | 8.31 to 8.47 | 0.97 | 0.20 | 0.863 | Li 68% |
| 173 | 8.36 to 8.59 | 1.01 | 0.15 | 0.860 | Li 60% |
| 174 | 8.42 to 8.67 | 1.06 | 0.16 | 0.857 | Li 50% |
| 175 | 8.60 to 8.79 | 1.11 | 0.21 | 0.854 | Li 47% |
| 176 | 8.63 to 8.89 | 1.16 | 0.15 | 0.851 | Li 65% |
| 177 | 8.67 to 8.96 | 1.23 | 0.27 | 0.848 | Li 60% |
| 178 | 8.86 to 9.09 | 1.14 | 0.21 | 0.845 | Li 70% |
| 179 | 8.98 to 9.25 | 0.97 | 0.09 | 0.840 | Li 80% |
| 180 | 9.10 to 9.43 | 0.93 | 0.08 | 0.835 | Li 82% |
| 181 | 9.30 to 9.58 | 0.89 | 0.08 | 0.830 | Li 83% |
| 182 | 9.51 to 9.84 | 0.86 | 0.07 | 0.823 | Li 86% |
| 183 | 9.64 to 9.97 | 0.83 | 0.09 | 0.817 | Li 88% |
| 184 | 9.78 to 10.23 | 0.81 | 0.09 | 0.811 | Li 88% |
| 185 | 9.98 to 10.49 | 0.79 | 0.06 | 0.804 | Li 90% |
| 186 | 10.29 to 10.56 | 0.77 | 0.06 | 0.797 | Li 90% |
| 187 | 10.47 to 10.73 | 0.75 | 0.07 | 0.791 | Li 90% |
| 188 | 10.65 to 10.94 | 0.72 | 0.07 | 0.785 | Li 90% |
| 189 | 10.76 to 11.07 | 0.72 | 0.05 | 0.780 | Li 91% |
| 190 | 10.95 to 11.23 | 0.70 | 0.06 | 0.775 | Li 91% |
| 191 | 11.07 to 11.55 | 0.59 | 0.05 | 0.767 | Li 90% |
| 192 | 11.38 to 12.20 | 0.58 | 0.04 | 0.757 | Li 91% |

#### Expansion to first order

Warming at a fixed cell builds up a thermal pressure, positive in compression, whose slope with temperature is Σ c·γᵢ/V over the modes, where c is a mode's heat capacity. Letting the cell yield turns that into α = S·Σ c·γ/V. At 300 K, Cv = 2.8106 k per atom and V = 18.721 Å³ per atom, so Cv/V = 2.0727 MPa/K.

| Direction | γ, weighted by heat capacity | Thermal pressure's slope (MPa/K) | α (10⁻⁶/K) |
| --- | --- | --- | --- |
| xx | 1.701 | 3.525 | 52.33 |
| yy | 1.979 | 4.103 | 46.61 |
| zz | 1.148 | 2.380 | 7.53 |
| yz | 0.130 | 0.269 | 12.29 |
| xz | 0.041 | 0.085 | 10.32 |
| xy | 0.219 | 0.453 | 14.36 |

The first three add up to a volume coefficient of 106.5×10⁻⁶/K, and the shears are engineering strains. The tensor's principal values are 6.2, 41.9, 58.4×10⁻⁶/K. Zero-point motion alone swells the static cell by 1.28% in volume. The heat capacity at constant pressure adds T·V·α·C·α, which is 0.1645 k per atom at 300 K.

| T (K) | γ = αBV/Cv | α along a (10⁻⁶/K) | along b | along c | α volume | Volume over the static one (%) | Cp (J/(K mol of atoms)) |
| --- | --- | --- | --- | --- | --- | --- | --- |
| 30 | 1.365 | 12.15 | 6.93 | −1.20 | 13.48 | 1.294 | 3.154 |
| 40 | 1.467 | 17.19 | 10.84 | 1.50 | 23.81 | 1.312 | 5.189 |
| 50 | 1.512 | 22.04 | 15.40 | 4.18 | 34.66 | 1.341 | 7.341 |
| 75 | 1.530 | 31.96 | 26.28 | 9.68 | 58.13 | 1.459 | 12.224 |
| 100 | 1.515 | 38.64 | 34.21 | 13.30 | 74.22 | 1.626 | 15.853 |
| 125 | 1.499 | 43.03 | 39.50 | 15.60 | 84.72 | 1.825 | 18.398 |
| 150 | 1.486 | 45.96 | 43.04 | 17.10 | 91.67 | 2.046 | 20.196 |
| 200 | 1.469 | 49.42 | 47.18 | 18.81 | 99.77 | 2.527 | 22.473 |
| 250 | 1.460 | 51.26 | 49.35 | 19.70 | 104.01 | 3.038 | 23.827 |
| 300 | 1.454 | 52.33 | 50.60 | 20.21 | 106.47 | 3.564 | 24.736 |
| 350 | 1.450 | 53.00 | 51.39 | 20.53 | 108.01 | 4.101 | 25.407 |
| 400 | 1.448 | 53.45 | 51.91 | 20.74 | 109.04 | 4.644 | 25.943 |
| 450 | 1.446 | 53.77 | 52.28 | 20.89 | 109.75 | 5.191 | 26.397 |
| 500 | 1.445 | 53.99 | 52.54 | 20.99 | 110.27 | 5.741 | 26.797 |

Under 30 K the mesh is too coarse for the few modes that count. By 600 K the strain from warming has passed 1.7% in the mean or 3% in one direction, and a theory of first order gives no value.

#### The quasi-harmonic approximation over volume

At each of these volumes the cell's shape and the atoms were relaxed in the static potential, and the phonons were calculated again. Energies are in meV per atom, the static one being measured from the static minimum.

| Change (%) | Volume (Å³/atom) | Static energy | Static pressure (GPa) | Lowest mode (THz) | Mean (THz) | Phonons' free energy at 0 K | 300 K | 600 K | 900 K | In the fit |
| --- | --- | --- | --- | --- | --- | --- | --- | --- | --- | --- |
| −3.5 | 18.066 | 2.18 | 1.114 | 0.22 | 5.348 | 33.18 | −19.62 | −151.01 | −322.04 | yes |
| −2.0 | 18.347 | 0.68 | 0.603 | 0.21 | 5.234 | 32.47 | −21.45 | −154.50 | −327.23 | yes |
| −1.0 | 18.534 | 0.17 | 0.290 | 0.21 | 5.159 | 32.00 | −22.77 | −157.03 | −331.00 | yes |
| 0.0 | 18.721 | 0.00 | 0.000 | 0.21 | 5.088 | 31.56 | −24.06 | −159.52 | −334.71 | yes |
| 1.0 | 18.908 | 0.16 | −0.278 | 0.20 | 5.021 | 31.15 | −25.13 | −161.57 | −337.75 | yes |
| 2.0 | 19.096 | 0.64 | −0.534 | 0.19 | 4.952 | 30.72 | −26.43 | −164.08 | −341.50 | yes |
| 3.5 | 19.377 | 1.89 | −0.881 | 0.17 | 4.858 | 30.14 | −28.32 | −167.74 | −346.95 | yes |
| 5.0 | 19.657 | 3.70 | −1.185 | 0.14 | 4.775 | 29.62 | −30.03 | −171.07 | −351.92 | yes |
| 7.0 | 20.032 | 6.78 | −1.421 | 0.14 | 4.738 | 29.40 | −31.65 | −174.29 | −356.76 | no |
| 9.5 | 20.500 | 11.15 | −1.584 | 0.14 | 4.732 | 29.35 | −32.62 | −176.30 | −359.78 | no |

Modes that are imaginary or under 0.1 THz are left out of the sums, and take their entropy with them. So the fit uses the longest run of volumes round the static one in which a real lowest mode keeps a third of its frequency, the share that is left out changes by under 0.05%, the cell relaxed, and the results lie on smooth curves.

The static energy is fitted by a third-order Birch–Murnaghan curve, which gives the calculated pressures within 0.01 GPa, and the phonons' free energy by a parabola, which misses it at 300 K by at most 0.089 meV per atom. Their sum F is least at the equilibrium volume. There B = V·∂²F/∂V², α = (∂s/∂V)/B with s the entropy, and Cp = Cv + T·V·B·α².

| T (K) | Volume (Å³/atom) | B (GPa) | α volume (10⁻⁶/K) | The same to first order | Cp (J/(K mol of atoms)) |
| --- | --- | --- | --- | --- | --- |
| 0 | 18.9623 | 27.6 | 0.0 | 0.0 | 0.000 |
| 50 | 18.9775 | 27.4 | 43.4 | 34.7 | 7.585 |
| 75 | 19.0045 | 27.0 | 69.4 | 58.1 | 12.520 |
| 100 | 19.0419 | 26.5 | 87.6 | 74.2 | 16.144 |
| 125 | 19.0869 | 26.1 | 100.2 | 84.7 | 18.672 |
| 150 | 19.1374 | 25.6 | 109.4 | 91.7 | 20.452 |
| 200 | 19.2488 | 24.6 | 122.3 | 99.8 | 22.717 |
| 250 | 19.3717 | 23.6 | 131.7 | 104.0 | 24.095 |
| 300 | 19.5038 | 22.6 | 139.8 | 106.5 | 25.063 |
| 350 | 19.6442 | 21.6 | 147.6 | 108.0 | 25.834 |

By 400 K the least free energy has left the volumes in the fit, and no value is given.

#### Error bars

The first-order calculation was repeated with a supercell of 896 atoms, a mesh of 6×6×4 and strains of ±1.0%. Its lowest mode is 0.30 THz. At 300 K the two runs give the following.

| Run | α along a (10⁻⁶/K) | along b | along c | α volume | γ = αBV/Cv | Static B (GPa) | Cp (J/(K mol of atoms)) | Entropy (J/(K mol of atoms)) |
| --- | --- | --- | --- | --- | --- | --- | --- | --- |
| Main | 52.33 | 50.60 | 20.21 | 106.47 | 1.45 | 28.30 | 24.74 | 34.33 |
| Repeated | 46.39 | 45.22 | 27.92 | 112.06 | 1.53 | 28.35 | 24.74 | 34.35 |

The fit over volume was repeated without an outer volume.

| Fit | B (GPa) | α volume (10⁻⁶/K) |
| --- | --- | --- |
| All volumes | 22.63 | 139.84 |
| Without the smallest | 22.85 | 137.66 |

The potential was tested against r²SCAN+rVV10 in a cell of 64 atoms of ordering F2-1, at rest and with every atom moved at random by about 0.06 Å along each axis, one way and then the opposite way. The part of the forces that changes sign is harmonic, and the part that keeps its sign is anharmonic.

| Part | DFT's rms force (eV/Å) | The potential's over DFT's, by least squares | Rms miss |
| --- | --- | --- | --- |
| Harmonic | 0.2395 | 0.99 | 6% |
| Anharmonic | 0.0554 | 1.03 | 9% |

Scaling each set of constants to match DFT gives a further row. The expansion goes as the cubic constants over the square of the harmonic ones, γ as their plain ratio, B as the harmonic ones, and the entropy as −1.5R times their logarithm.

| Value | Source | Arithmetic | Change |
| --- | --- | --- | --- |
| Volume expansion, first order (10⁻⁶/K) | supercell, mesh and strain | 112.06 − 106.47 | 5.59 |
| Volume expansion, first order (10⁻⁶/K) | the two theories | 139.84 − 106.47 | 33.37 |
| Volume expansion, first order (10⁻⁶/K) | the potential against DFT | 106.47 × (0.99²/1.03 − 1) | −5.16 |
| Volume expansion, quasi-harmonic over volume (10⁻⁶/K) | the two theories | 106.47 − 139.84 | −33.37 |
| Volume expansion, quasi-harmonic over volume (10⁻⁶/K) | the fit's range | 137.66 − 139.84 | −2.18 |
| Volume expansion, quasi-harmonic over volume (10⁻⁶/K) | the potential against DFT | 139.84 × (0.99²/1.03 − 1) | −6.77 |
| Grüneisen parameter, αBV/Cv | supercell, mesh and strain | 1.53 − 1.45 | 0.08 |
| Grüneisen parameter, αBV/Cv | the two theories | 33.37 × 0.0137, which is BV/Cv in 10⁶ K | 0.46 |
| Grüneisen parameter, αBV/Cv | the potential against DFT | 1.45 × (0.99/1.03 − 1) | −0.06 |
| Cp (J/(K mol of atoms)) | supercell, mesh and strain | 24.74 − 24.74 | 0.00 |
| Cp (J/(K mol of atoms)) | the expansion's bar | 2 × 34.23/106.47 × 1.37, which is Cp − Cv | 0.88 |
| Vibrational entropy (J/(K mol of atoms)) | supercell, mesh and strain | 34.35 − 34.33 | 0.02 |
| Vibrational entropy (J/(K mol of atoms)) | the potential against DFT | 1.5R × ln 0.99 | −0.13 |
| Static bulk modulus (GPa) | supercell, mesh and strain | 28.35 − 28.30 | 0.05 |
| Static bulk modulus (GPa) | the potential against DFT | 28.30 × (1/0.99 − 1) | 0.29 |
| Bulk modulus, quasi-harmonic over volume (GPa) | the fit's range | 22.85 − 22.63 | 0.22 |
| Bulk modulus, quasi-harmonic over volume (GPa) | the potential against DFT | 22.63 × (1/0.99 − 1) | 0.23 |

A value's bar is the root of the sum of the squares of its changes, and at least one in the last place that is printed.

### Ordering C

The ordering (P1, 64 atoms) was taken from DFT and relaxed again in the learned potential, since phonons need a structure at rest in the forces that are used. Its volume went from 18.671 to 18.710 Å³ per atom, a change of 0.2%, and the furthest that an atom moved within the cell was 0.100 Å. The conventional cell is then a = 9.775, b = 10.376 and c = 13.290 Å, with α = 67.9°, β = 78.7° and γ = 74.7°.

The force constants come from moving each of the 64 atoms of the primitive cell by ±0.02 Å along three axes, in a supercell of 2240 atoms whose shortest repeat is 37.9 Å. On a mesh of 6×6×6 wave vectors, which avoids Γ, the frequencies reach 11.99 THz and average 5.06 THz. The lowest is 0.23 THz, so none is imaginary.

The mesh's modes are spread as follows, per atom of the crystal. Each mode is divided among the elements by their shares of its kinetic energy.

| Frequency (THz) | All | Li | Na | Cl | K | Cu | Ag |
| --- | --- | --- | --- | --- | --- | --- | --- |
| 0.00 to 0.40 | 0.0009 | 0.0001 | 0.0001 | 0.0005 | 0.0000 | 0.0001 | 0.0001 |
| 0.40 to 0.80 | 0.0210 | 0.0005 | 0.0005 | 0.0044 | 0.0003 | 0.0127 | 0.0025 |
| 0.80 to 1.20 | 0.0391 | 0.0012 | 0.0010 | 0.0121 | 0.0016 | 0.0080 | 0.0152 |
| 1.20 to 1.60 | 0.1107 | 0.0023 | 0.0029 | 0.0305 | 0.0041 | 0.0420 | 0.0288 |
| 1.60 to 2.00 | 0.1262 | 0.0035 | 0.0050 | 0.0476 | 0.0048 | 0.0474 | 0.0180 |
| 2.00 to 2.40 | 0.1173 | 0.0051 | 0.0080 | 0.0667 | 0.0052 | 0.0217 | 0.0106 |
| 2.40 to 2.80 | 0.1434 | 0.0083 | 0.0105 | 0.0999 | 0.0075 | 0.0125 | 0.0047 |
| 2.80 to 3.20 | 0.1558 | 0.0096 | 0.0148 | 0.1177 | 0.0060 | 0.0056 | 0.0021 |
| 3.20 to 3.60 | 0.1759 | 0.0119 | 0.0214 | 0.1319 | 0.0056 | 0.0036 | 0.0016 |
| 3.60 to 4.00 | 0.1862 | 0.0153 | 0.0192 | 0.1388 | 0.0086 | 0.0029 | 0.0014 |
| 4.00 to 4.39 | 0.1840 | 0.0224 | 0.0165 | 0.1305 | 0.0101 | 0.0029 | 0.0017 |
| 4.39 to 4.79 | 0.2007 | 0.0489 | 0.0176 | 0.1202 | 0.0101 | 0.0024 | 0.0015 |
| 4.79 to 5.19 | 0.2161 | 0.0714 | 0.0182 | 0.1174 | 0.0062 | 0.0016 | 0.0013 |
| 5.19 to 5.59 | 0.2121 | 0.0699 | 0.0170 | 0.1178 | 0.0050 | 0.0014 | 0.0011 |
| 5.59 to 5.99 | 0.1892 | 0.0756 | 0.0151 | 0.0917 | 0.0042 | 0.0016 | 0.0009 |
| 5.99 to 6.39 | 0.1356 | 0.0595 | 0.0083 | 0.0619 | 0.0038 | 0.0017 | 0.0005 |
| 6.39 to 6.79 | 0.1390 | 0.0625 | 0.0090 | 0.0611 | 0.0046 | 0.0010 | 0.0008 |
| 6.79 to 7.19 | 0.1008 | 0.0539 | 0.0099 | 0.0331 | 0.0030 | 0.0007 | 0.0003 |
| 7.19 to 7.59 | 0.1004 | 0.0487 | 0.0115 | 0.0379 | 0.0012 | 0.0007 | 0.0004 |
| 7.59 to 7.99 | 0.0799 | 0.0448 | 0.0071 | 0.0228 | 0.0005 | 0.0044 | 0.0002 |
| 7.99 to 8.39 | 0.0622 | 0.0325 | 0.0063 | 0.0178 | 0.0004 | 0.0051 | 0.0001 |
| 8.39 to 8.79 | 0.0463 | 0.0296 | 0.0076 | 0.0082 | 0.0001 | 0.0006 | 0.0001 |
| 8.79 to 9.19 | 0.0496 | 0.0298 | 0.0025 | 0.0118 | 0.0002 | 0.0053 | 0.0001 |
| 9.19 to 9.59 | 0.0372 | 0.0307 | 0.0014 | 0.0041 | 0.0001 | 0.0008 | 0.0000 |
| 9.59 to 9.99 | 0.0347 | 0.0309 | 0.0008 | 0.0027 | 0.0001 | 0.0002 | 0.0000 |
| 9.99 to 10.39 | 0.0388 | 0.0347 | 0.0008 | 0.0030 | 0.0001 | 0.0002 | 0.0000 |
| 10.39 to 10.79 | 0.0424 | 0.0383 | 0.0007 | 0.0032 | 0.0001 | 0.0001 | 0.0000 |
| 10.79 to 11.19 | 0.0330 | 0.0295 | 0.0005 | 0.0029 | 0.0000 | 0.0001 | 0.0000 |
| 11.19 to 11.59 | 0.0178 | 0.0159 | 0.0002 | 0.0016 | 0.0000 | 0.0001 | 0.0000 |
| 11.59 to 11.99 | 0.0038 | 0.0032 | 0.0001 | 0.0005 | 0.0000 | 0.0000 | 0.0000 |

#### Heat capacity and entropy

With x = hν/kT, a mode adds k·x²eˣ/(eˣ − 1)² to the heat capacity, k[x/(eˣ − 1) − ln(1 − e⁻ˣ)] to the entropy, and hν/2 + kT ln(1 − e⁻ˣ) to the free energy. These are averaged over the mesh, and given per atom. The mean square frequency is 31.32 THz², which corresponds to a Debye temperature of (h/k)·√(5⟨ν²⟩/3) = 347 K.

| T (K) | Free energy (meV) | Energy (meV) | Entropy (k) | Cv (k) | Cv (J/(g K)) |
| --- | --- | --- | --- | --- | --- |
| 0 | 31.37 | 31.37 | 0.0000 | 0.0000 | 0.0000 |
| 30 | 31.25 | 31.68 | 0.1647 | 0.3733 | 0.1030 |
| 40 | 31.05 | 32.10 | 0.3060 | 0.6255 | 0.1725 |
| 50 | 30.72 | 32.76 | 0.4738 | 0.8879 | 0.2449 |
| 75 | 29.19 | 35.32 | 0.9489 | 1.4699 | 0.4054 |
| 100 | 26.62 | 38.97 | 1.4331 | 1.8908 | 0.5215 |
| 125 | 23.04 | 43.38 | 1.8880 | 2.1785 | 0.6008 |
| 150 | 18.52 | 48.29 | 2.3037 | 2.3754 | 0.6551 |
| 200 | 6.99 | 59.09 | 3.0232 | 2.6115 | 0.7203 |
| 250 | −7.36 | 70.64 | 3.6209 | 2.7384 | 0.7553 |
| 300 | −24.08 | 82.62 | 4.1273 | 2.8130 | 0.7759 |
| 350 | −42.83 | 94.85 | 4.5647 | 2.8602 | 0.7889 |
| 400 | −63.34 | 107.24 | 4.9488 | 2.8917 | 0.7975 |
| 450 | −85.41 | 119.75 | 5.2908 | 2.9137 | 0.8036 |
| 500 | −108.88 | 132.34 | 5.5986 | 2.9297 | 0.8080 |
| 600 | −159.51 | 157.69 | 6.1348 | 2.9508 | 0.8139 |
| 700 | −214.39 | 183.17 | 6.5907 | 2.9637 | 0.8174 |
| 800 | −272.93 | 208.75 | 6.9871 | 2.9721 | 0.8197 |
| 900 | −334.68 | 234.39 | 7.3375 | 2.9779 | 0.8213 |
| 1000 | −399.28 | 260.07 | 7.6515 | 2.9821 | 0.8225 |

#### Stiffness

The cell was strained by ±0.6% in each of the six Voigt directions, with shears as engineering strains, and its atoms were relaxed each time. x, y and z are the Cartesian axes in which the conventional cell's unit vectors are a = (1.000, 0.000, 0.000), b = (0.265, 0.964, 0.000), c = (0.197, 0.336, 0.921). Stresses are in GPa, and positive in tension.

| Strain | xx | yy | zz | yz | xz | xy | Energy (meV/atom) | Largest shift (Å) |
| --- | --- | --- | --- | --- | --- | --- | --- | --- |
| +xx | 0.283 | 0.112 | 0.100 | 0.001 | −0.003 | 0.011 | 0.102 | 0.024 |
| −xx | −0.298 | −0.117 | −0.106 | −0.001 | 0.006 | −0.008 | 0.104 | 0.023 |
| +yy | 0.111 | 0.361 | 0.127 | 0.010 | −0.004 | 0.011 | 0.129 | 0.018 |
| −yy | −0.117 | −0.398 | −0.134 | −0.010 | 0.005 | −0.018 | 0.140 | 0.018 |
| +zz | 0.099 | 0.128 | 0.261 | 0.010 | −0.002 | 0.004 | 0.092 | 0.025 |
| −zz | −0.105 | −0.133 | −0.277 | −0.010 | 0.001 | −0.004 | 0.098 | 0.021 |
| +yz | 0.001 | 0.008 | 0.010 | 0.101 | −0.001 | −0.006 | 0.035 | 0.017 |
| −yz | −0.002 | −0.012 | −0.010 | −0.101 | 0.000 | 0.006 | 0.036 | 0.014 |
| +xz | −0.006 | −0.005 | −0.003 | −0.001 | 0.098 | −0.003 | 0.036 | 0.015 |
| −xz | 0.002 | 0.002 | −0.001 | 0.000 | −0.099 | 0.003 | 0.036 | 0.014 |
| +xy | 0.009 | 0.014 | 0.004 | −0.006 | −0.002 | 0.109 | 0.040 | 0.011 |
| −xy | −0.011 | −0.017 | −0.005 | 0.005 | 0.003 | −0.110 | 0.040 | 0.015 |

Each column of the stiffness is the difference between two such stresses over 0.012. So C₁₁ = (0.283 − (−0.298))/0.012 = 48.5 GPa. Making the matrix symmetric and giving it the relaxed structure's symmetry changes no entry by more than 0.2 GPa.

| C (GPa) | xx | yy | zz | yz | xz | xy |
| --- | --- | --- | --- | --- | --- | --- |
| xx | 48.5 | 19.0 | 17.1 | 0.2 | −0.7 | 1.6 |
| yy | 19.0 | 63.2 | 21.7 | 1.7 | −0.6 | 2.4 |
| zz | 17.1 | 21.7 | 44.8 | 1.7 | −0.2 | 0.7 |
| yz | 0.2 | 1.7 | 1.7 | 16.9 | −0.1 | −0.9 |
| xz | −0.7 | −0.6 | −0.2 | −0.1 | 16.4 | −0.4 |
| xy | 1.6 | 2.4 | 0.7 | −0.9 | −0.4 | 18.2 |

Its least eigenvalue is 16.0 GPa, so it resists every strain. Its inverse is the compliance S, and one over the sum of S's upper left nine entries is the static bulk modulus under even pressure, 29.2 GPa.

#### Grüneisen parameters

The force constants were calculated again in each of the twelve strained cells. A mode with eigenvector e and angular frequency ω then has γᵢ = −⟨e|∂D/∂εᵢ|e⟩/(2ω²) = −∂ln ω/∂εᵢ, where D is the dynamical matrix, and its volume parameter is the mean of γ along x, y and z. The optical modes at Γ are these. Modes within 0.005 THz share their mean. No separate long-range electric term is added to the phonons, so the splitting of longitudinal from transverse optical modes is missing at Γ and rough near it.

| Mode | THz | Mostly | γ xx | γ yy | γ zz | γ volume |
| --- | --- | --- | --- | --- | --- | --- |
| 4 | 0.78 | Cu 84% | 4.64 | 0.80 | −0.59 | 1.62 |
| 5 | 0.94 | Ag 68% | −3.28 | −3.01 | 5.99 | −0.10 |
| 6 | 1.29 | Cu 50% | 1.06 | 0.79 | 1.11 | 0.99 |
| 7 | 1.36 | Ag 55% | −0.96 | −0.71 | 1.45 | −0.08 |
| 8 | 1.40 | Ag 43% | 0.98 | 0.37 | 1.39 | 0.91 |
| 9 | 1.54 | Cu 46% | 1.65 | 0.96 | 1.93 | 1.52 |
| 10 | 1.58 | Cu 53% | 2.76 | −0.02 | 2.72 | 1.82 |
| 11 | 1.58 | Ag 31% | 1.43 | 0.42 | 1.83 | 1.23 |
| 12 | 1.62 | Cl 29% | 1.45 | 0.09 | 1.94 | 1.16 |
| 13 | 1.66 | Cu 67% | 2.15 | 0.65 | 0.79 | 1.20 |
| 14 | 1.68 | Cu 58% | 2.91 | 0.76 | 3.27 | 2.31 |
| 15 | 1.71 | Cu 57% | 2.60 | −0.03 | 1.21 | 1.26 |
| 16 | 1.78 | Cu 46% | 1.65 | −0.18 | 2.52 | 1.33 |
| 17 | 1.80 | Cl 39% | 1.15 | 0.60 | 1.40 | 1.05 |
| 18 | 1.85 | Cl 36% | 1.57 | 1.53 | 1.66 | 1.59 |
| 19 | 1.93 | Cl 44% | 3.02 | 0.58 | 2.56 | 2.06 |
| 20 | 1.95 | Cl 49% | 2.25 | 1.21 | 1.74 | 1.73 |
| 21 | 2.04 | Cl 50% | 3.10 | 1.38 | 2.62 | 2.36 |
| 22 | 2.10 | Cl 44% | 0.57 | 0.43 | 0.62 | 0.54 |
| 23 | 2.14 | Cl 57% | 3.01 | 1.25 | 2.80 | 2.35 |
| 24 | 2.19 | Cl 69% | 1.92 | 0.31 | 3.20 | 1.81 |
| 25 | 2.22 | Cl 54% | 1.44 | 2.72 | 3.42 | 2.53 |
| 26 | 2.29 | Cl 69% | 2.46 | 0.27 | 2.57 | 1.77 |
| 27 | 2.37 | Cl 74% | 1.28 | −0.59 | 2.42 | 1.04 |
| 28 | 2.42 | Cl 57% | 2.04 | 0.62 | 3.95 | 2.21 |
| 29 | 2.46 | Cl 45% | 2.28 | 0.98 | 3.18 | 2.14 |
| 30 | 2.53 | Cl 65% | 2.23 | 1.62 | 1.64 | 1.83 |
| 31 | 2.58 | Cl 81% | 3.25 | 1.88 | 2.34 | 2.49 |
| 32 | 2.63 | Cl 64% | 1.52 | 1.80 | 1.84 | 1.72 |
| 33 | 2.67 | Cl 86% | 3.66 | 2.82 | 2.03 | 2.84 |
| 34 | 2.71 | Cl 78% | 2.43 | 2.16 | 2.36 | 2.32 |
| 35 | 2.77 | Cl 70% | 2.21 | 1.37 | 2.02 | 1.87 |
| 36 | 2.80 | Cl 76% | 2.07 | 1.36 | 1.65 | 1.69 |
| 37 | 2.85 | Cl 79% | 1.78 | 2.00 | 1.97 | 1.91 |
| 38 | 2.88 | Cl 75% | 2.38 | 2.37 | 1.04 | 1.93 |
| 39 | 2.94 | Cl 74% | 2.35 | 1.73 | 1.53 | 1.87 |
| 40 | 2.99 | Cl 81% | 2.21 | 2.12 | 2.35 | 2.23 |
| 41 | 3.02 | Cl 79% | 1.65 | 3.03 | 1.67 | 2.12 |
| 42 | 3.04 | Cl 84% | 2.22 | 2.49 | 1.46 | 2.06 |
| 43 | 3.12 | Cl 66% | 2.30 | 2.35 | 2.57 | 2.41 |
| 44 | 3.13 | Cl 79% | 2.48 | 1.66 | 2.29 | 2.14 |
| 45 | 3.17 | Cl 79% | 2.31 | 2.29 | 2.73 | 2.44 |
| 46 | 3.19 | Cl 76% | 2.39 | 1.64 | 2.58 | 2.21 |
| 47 | 3.22 | Cl 88% | 2.29 | 2.40 | 1.78 | 2.16 |
| 48 | 3.25 | Cl 72% | 1.89 | 1.61 | 1.88 | 1.79 |
| 49 | 3.29 | Cl 77% | 2.00 | 1.69 | 2.09 | 1.93 |
| 50 | 3.31 | Cl 83% | 1.79 | 1.91 | 1.33 | 1.68 |
| 51 | 3.37 | Cl 78% | 2.41 | 2.01 | 1.92 | 2.11 |
| 52 | 3.41 | Cl 81% | 2.25 | 1.87 | 1.67 | 1.93 |
| 53 | 3.45 | Cl 68% | 2.21 | 1.78 | 1.76 | 1.92 |
| 54 | 3.46 | Cl 79% | 1.47 | 1.78 | 1.21 | 1.49 |
| 55 | 3.50 | Cl 64% | 1.78 | 1.43 | 2.51 | 1.91 |
| 56 | 3.56 | Cl 78% | 1.33 | 2.33 | 1.20 | 1.62 |
| 57 | 3.59 | Cl 65% | 1.98 | 2.38 | 1.65 | 2.00 |
| 58 | 3.62 | Cl 80% | 1.76 | 1.85 | 1.72 | 1.78 |
| 59 | 3.65 | Cl 75% | 1.77 | 2.27 | 2.19 | 2.08 |
| 60 | 3.68 | Cl 74% | 2.05 | 1.51 | 1.75 | 1.77 |
| 61 | 3.69 | Cl 75% | 1.83 | 2.00 | 1.82 | 1.88 |
| 62 | 3.75 | Cl 75% | 1.44 | 1.54 | 1.03 | 1.34 |
| 63 | 3.80 | Cl 69% | 1.89 | 1.98 | 2.14 | 2.00 |
| 64 | 3.81 | Cl 77% | 1.79 | 1.37 | 2.18 | 1.78 |
| 65 | 3.87 | Cl 80% | 1.80 | 1.67 | 1.69 | 1.72 |
| 66 | 3.87 | Cl 75% | 1.33 | 1.71 | 1.67 | 1.57 |
| 67 | 3.92 | Cl 87% | 1.29 | 1.73 | 1.25 | 1.42 |
| 68 | 3.95 | Cl 66% | 1.90 | 1.35 | 2.74 | 2.00 |
| 69 | 3.98 | Cl 72% | 2.05 | 1.96 | 2.07 | 2.03 |
| 70 | 4.05 | Cl 72% | 2.03 | 1.70 | 1.70 | 1.81 |
| 71 | 4.06 | Cl 71% | 2.14 | 1.72 | 2.51 | 2.12 |
| 72 | 4.09 | Cl 68% | 2.41 | 1.32 | 2.38 | 2.04 |
| 73 | 4.15 | Cl 75% | 2.24 | 1.70 | 1.88 | 1.94 |
| 74 | 4.16 | Cl 63% | 2.57 | 2.66 | 2.31 | 2.51 |
| 75 | 4.21 | Cl 64% | 2.97 | 1.62 | 1.71 | 2.10 |
| 76 | 4.30 | Cl 61% | 1.91 | 2.99 | 1.40 | 2.10 |
| 77 | 4.33 | Cl 76% | 1.94 | 2.77 | 1.36 | 2.02 |
| 78 | 4.34 | Cl 78% | 2.53 | 1.80 | 1.57 | 1.97 |
| 79 | 4.37 | Cl 69% | 2.19 | 2.71 | 1.50 | 2.13 |
| 80 | 4.40 | Cl 70% | 1.97 | 2.17 | 1.54 | 1.89 |
| 81 | 4.42 | Cl 68% | 1.51 | 2.23 | 1.73 | 1.82 |
| 82 | 4.45 | Cl 34% | 1.57 | 6.48 | 1.23 | 3.09 |
| 83 | 4.47 | Cl 53% | 1.59 | 3.07 | 1.73 | 2.13 |
| 84 | 4.50 | Cl 73% | 2.43 | 1.99 | 1.33 | 1.92 |
| 85 | 4.51 | Cl 49% | 1.73 | 3.10 | 1.50 | 2.11 |
| 86 | 4.53 | Cl 68% | 1.62 | 3.09 | 1.52 | 2.08 |
| 87 | 4.59 | Cl 49% | 2.08 | 5.64 | 1.44 | 3.06 |
| 88 | 4.62 | Cl 52% | 1.78 | 3.66 | 1.45 | 2.30 |
| 89 | 4.63 | Cl 56% | 1.92 | 1.92 | 1.64 | 1.83 |
| 90 | 4.64 | Cl 54% | 2.18 | 3.22 | 2.00 | 2.46 |
| 91 | 4.67 | Cl 60% | 1.96 | 3.17 | 1.44 | 2.19 |
| 92 | 4.71 | Cl 67% | 1.81 | 2.52 | 1.60 | 1.98 |
| 93 | 4.73 | Cl 69% | 2.15 | 2.01 | 1.83 | 2.00 |
| 94 | 4.79 | Cl 56% | 1.63 | 3.89 | 1.48 | 2.33 |
| 95 | 4.80 | Cl 53% | 1.60 | 4.49 | 1.39 | 2.50 |
| 96 | 4.82 | Li 47% | 2.62 | 3.76 | 1.12 | 2.50 |
| 97 | 4.85 | Cl 57% | 2.16 | 2.49 | 2.01 | 2.22 |
| 98 | 4.89 | Cl 48% | 1.74 | 4.16 | 1.15 | 2.35 |
| 99 | 4.93 | Cl 62% | 1.63 | 3.98 | 1.43 | 2.35 |
| 100 | 4.94 | Li 45% | 1.99 | 5.23 | 1.15 | 2.79 |
| 101 | 4.97 | Cl 55% | 1.82 | 4.19 | 1.13 | 2.38 |
| 102 | 4.99 | Li 50% | 1.61 | 4.49 | 1.17 | 2.42 |
| 103 | 5.01 | Cl 61% | 1.89 | 2.14 | 2.33 | 2.12 |
| 104 | 5.05 | Cl 67% | 1.36 | 2.45 | 1.16 | 1.66 |
| 105 | 5.11 | Cl 67% | 1.69 | 2.37 | 1.12 | 1.73 |
| 106 | 5.13 | Cl 52% | 1.81 | 2.23 | 1.71 | 1.92 |
| 107 | 5.16 | Cl 54% | 2.67 | 1.73 | 1.29 | 1.90 |
| 108 | 5.17 | Cl 55% | 1.55 | 2.21 | 1.40 | 1.72 |
| 109 | 5.17 | Cl 55% | 2.33 | 2.44 | 1.48 | 2.08 |
| 110 | 5.21 | Cl 47% | 1.93 | 2.64 | 1.54 | 2.04 |
| 111 | 5.25 | Cl 53% | 2.83 | 2.46 | 1.35 | 2.21 |
| 112 | 5.26 | Cl 49% | 2.18 | 3.19 | 1.41 | 2.26 |
| 113 | 5.29 | Cl 65% | 1.75 | 1.61 | 1.22 | 1.53 |
| 114 | 5.31 | Cl 58% | 1.96 | 2.66 | 1.13 | 1.92 |
| 115 | 5.37 | Cl 64% | 1.84 | 2.09 | 1.45 | 1.79 |
| 116 | 5.38 | Cl 55% | 2.11 | 2.73 | 0.87 | 1.90 |
| 117 | 5.42 | Cl 62% | 2.08 | 1.67 | 1.89 | 1.88 |
| 118 | 5.43 | Cl 59% | 1.38 | 2.17 | 1.22 | 1.59 |
| 119 | 5.47 | Cl 49% | 1.57 | 3.47 | 0.93 | 1.99 |
| 120 | 5.54 | Cl 66% | 2.33 | 1.05 | 1.99 | 1.79 |
| 121 | 5.58 | Cl 57% | 2.31 | 1.71 | 1.12 | 1.71 |
| 122 | 5.61 | Cl 57% | 2.25 | 2.02 | 1.37 | 1.88 |
| 123 | 5.64 | Li 55% | 3.46 | 1.34 | 2.20 | 2.33 |
| 124 | 5.67 | Cl 57% | 2.53 | 1.15 | 1.94 | 1.88 |
| 125 | 5.70 | Cl 50% | 1.19 | 1.65 | 0.85 | 1.23 |
| 126 | 5.71 | Li 49% | 1.16 | 1.62 | 1.26 | 1.35 |
| 127 | 5.75 | Li 45% | 1.79 | 2.61 | 1.34 | 1.91 |
| 128 | 5.76 | Cl 48% | 1.48 | 2.39 | 1.44 | 1.77 |
| 129 | 5.77 | Cl 44% | 1.48 | 2.39 | 1.44 | 1.77 |
| 130 | 5.80 | Cl 41% | 1.60 | 2.33 | 1.10 | 1.68 |
| 131 | 5.87 | Li 60% | 2.59 | 2.18 | 1.50 | 2.09 |
| 132 | 5.92 | Li 49% | 1.40 | 2.07 | 1.42 | 1.63 |
| 133 | 5.96 | Cl 48% | 1.11 | 1.77 | 1.08 | 1.32 |
| 134 | 5.98 | Li 55% | 1.31 | 2.20 | 1.26 | 1.59 |
| 135 | 6.05 | Cl 55% | 1.79 | 1.18 | 1.77 | 1.58 |
| 136 | 6.09 | Cl 48% | 1.76 | 0.54 | 1.59 | 1.30 |
| 137 | 6.15 | Cl 65% | 1.47 | 1.58 | 1.65 | 1.57 |
| 138 | 6.18 | Li 54% | 1.30 | 2.30 | 1.06 | 1.55 |
| 139 | 6.23 | Cl 45% | 1.96 | 1.45 | 1.01 | 1.47 |
| 140 | 6.24 | Cl 56% | 1.27 | 1.08 | 1.30 | 1.22 |
| 141 | 6.31 | Li 45% | 1.30 | 1.17 | 2.15 | 1.54 |
| 142 | 6.37 | Li 47% | 1.31 | 2.12 | 1.46 | 1.63 |
| 143 | 6.39 | Li 52% | 2.19 | 1.20 | 0.88 | 1.43 |
| 144 | 6.42 | Cl 54% | 1.67 | 1.90 | 1.69 | 1.75 |
| 145 | 6.48 | Cl 50% | 1.56 | 0.87 | 1.82 | 1.42 |
| 146 | 6.51 | Cl 49% | 1.48 | 1.49 | 1.34 | 1.44 |
| 147 | 6.54 | Cl 54% | 1.74 | 1.77 | 1.34 | 1.62 |
| 148 | 6.62 | Li 51% | 1.75 | 1.32 | 1.36 | 1.48 |
| 149 | 6.65 | Li 55% | 2.11 | 0.76 | 1.34 | 1.40 |
| 150 | 6.72 | Li 57% | 2.20 | 1.04 | 2.36 | 1.86 |
| 151 | 6.77 | Cl 56% | 1.46 | 0.88 | 1.31 | 1.22 |
| 152 | 6.81 | Cl 61% | 0.98 | 1.35 | 0.69 | 1.01 |
| 153 | 6.87 | Li 58% | 1.30 | 1.19 | 1.56 | 1.35 |
| 154 | 6.90 | Li 47% | 1.91 | 1.80 | 1.18 | 1.63 |
| 155 | 6.94 | Li 46% | 0.86 | 1.30 | 1.32 | 1.16 |
| 156 | 6.99 | Li 38% | 1.31 | 0.96 | 1.45 | 1.24 |
| 157 | 7.07 | Li 70% | 1.70 | 0.78 | 0.96 | 1.15 |
| 158 | 7.13 | Li 60% | 0.86 | 1.08 | 1.13 | 1.03 |
| 159 | 7.21 | Li 66% | 1.82 | 0.43 | 1.80 | 1.35 |
| 160 | 7.28 | Li 61% | 1.84 | 1.91 | 1.56 | 1.77 |
| 161 | 7.33 | Li 49% | 1.56 | 1.06 | 1.14 | 1.25 |
| 162 | 7.41 | Cl 80% | 0.52 | 2.28 | 0.37 | 1.05 |
| 163 | 7.49 | Li 60% | 2.13 | 0.68 | 1.83 | 1.55 |
| 164 | 7.51 | Li 47% | 2.08 | 0.84 | 1.83 | 1.58 |
| 165 | 7.60 | Cl 40% | 1.13 | 4.04 | 0.64 | 1.94 |
| 166 | 7.65 | Li 53% | 1.41 | 2.29 | 0.95 | 1.55 |
| 167 | 7.70 | Li 66% | 1.31 | 0.99 | 1.18 | 1.16 |
| 168 | 7.87 | Li 74% | 2.00 | 1.09 | 1.00 | 1.36 |
| 169 | 7.91 | Cl 42% | 0.25 | 1.77 | −0.35 | 0.56 |
| 170 | 7.95 | Li 67% | 1.38 | 1.79 | 0.67 | 1.28 |
| 171 | 8.13 | Li 51% | 0.88 | 3.00 | 0.78 | 1.55 |
| 172 | 8.18 | Cl 41% | 1.30 | 2.75 | 0.99 | 1.68 |
| 173 | 8.24 | Li 77% | 2.09 | 1.30 | 0.91 | 1.44 |
| 174 | 8.33 | Li 86% | 2.23 | 0.17 | 1.53 | 1.31 |
| 175 | 8.58 | Li 86% | 2.22 | 0.32 | 0.82 | 1.12 |
| 176 | 8.66 | Na 40% | 0.88 | 3.92 | 0.60 | 1.80 |
| 177 | 8.70 | Li 51% | 0.96 | 2.83 | 0.55 | 1.45 |
| 178 | 8.94 | Li 83% | 0.98 | 1.65 | 0.81 | 1.15 |
| 179 | 9.07 | Cl 59% | −0.76 | 2.13 | −0.52 | 0.29 |
| 180 | 9.40 | Li 86% | 0.54 | 1.57 | 0.30 | 0.80 |
| 181 | 9.68 | Li 86% | 1.06 | 1.24 | 1.18 | 1.16 |
| 182 | 9.83 | Li 89% | 0.97 | 1.99 | 0.74 | 1.23 |
| 183 | 9.87 | Li 89% | 1.66 | 0.42 | 0.82 | 0.97 |
| 184 | 9.97 | Li 88% | 0.61 | 1.24 | 0.89 | 0.91 |
| 185 | 10.15 | Li 91% | 0.93 | 0.57 | 0.77 | 0.76 |
| 186 | 10.32 | Li 92% | 0.29 | 1.45 | 0.14 | 0.63 |
| 187 | 10.34 | Li 90% | 0.73 | 1.60 | 0.60 | 0.98 |
| 188 | 10.53 | Li 92% | 1.09 | 0.81 | 0.48 | 0.79 |
| 189 | 10.59 | Li 94% | 0.75 | 1.09 | 0.23 | 0.69 |
| 190 | 10.76 | Li 91% | 0.69 | 0.65 | 0.51 | 0.62 |
| 191 | 10.94 | Li 92% | 0.79 | 0.89 | 0.34 | 0.67 |
| 192 | 11.24 | Li 95% | 0.61 | 0.96 | −0.02 | 0.52 |

Over the whole mesh, with the branches numbered by frequency at each wave vector:

| Branch | Range (THz) | Mean γ | Its standard deviation | Heat capacity at 300 K (k) | Mostly |
| --- | --- | --- | --- | --- | --- |
| 1 | 0.23 to 0.79 | 1.54 | 0.57 | 0.999 | Cu 67% |
| 2 | 0.31 to 0.86 | 0.48 | 0.94 | 0.999 | Ag 53% |
| 3 | 0.49 to 1.22 | 1.30 | 0.60 | 0.998 | Cl 36% |
| 4 | 0.78 to 1.30 | 1.29 | 0.64 | 0.997 | Cl 33% |
| 5 | 0.94 to 1.34 | 1.34 | 0.63 | 0.997 | Cl 31% |
| 6 | 1.13 to 1.42 | 1.23 | 0.57 | 0.996 | Cu 33% |
| 7 | 1.29 to 1.45 | 1.24 | 0.64 | 0.996 | Ag 35% |
| 8 | 1.37 to 1.50 | 1.39 | 0.51 | 0.996 | Cu 38% |
| 9 | 1.41 to 1.54 | 1.59 | 0.81 | 0.995 | Cu 42% |
| 10 | 1.44 to 1.57 | 1.80 | 0.60 | 0.995 | Cu 45% |
| 11 | 1.54 to 1.61 | 1.77 | 0.56 | 0.995 | Cu 46% |
| 12 | 1.58 to 1.69 | 1.65 | 0.43 | 0.994 | Cu 42% |
| 13 | 1.63 to 1.74 | 1.69 | 0.49 | 0.994 | Cu 42% |
| 14 | 1.66 to 1.79 | 1.79 | 0.55 | 0.994 | Cu 47% |
| 15 | 1.69 to 1.84 | 1.80 | 0.53 | 0.993 | Cu 41% |
| 16 | 1.72 to 1.90 | 1.73 | 0.49 | 0.993 | Cl 39% |
| 17 | 1.76 to 1.93 | 1.79 | 0.40 | 0.993 | Cl 45% |
| 18 | 1.86 to 1.98 | 1.93 | 0.32 | 0.992 | Cl 46% |
| 19 | 1.90 to 2.03 | 1.81 | 0.31 | 0.992 | Cl 45% |
| 20 | 1.96 to 2.08 | 1.83 | 0.28 | 0.991 | Cl 49% |
| 21 | 2.00 to 2.17 | 1.80 | 0.24 | 0.991 | Cl 53% |
| 22 | 2.07 to 2.23 | 1.84 | 0.26 | 0.990 | Cl 55% |
| 23 | 2.12 to 2.28 | 1.85 | 0.25 | 0.990 | Cl 58% |
| 24 | 2.18 to 2.30 | 1.85 | 0.28 | 0.989 | Cl 56% |
| 25 | 2.23 to 2.35 | 1.83 | 0.24 | 0.989 | Cl 61% |
| 26 | 2.31 to 2.38 | 1.84 | 0.25 | 0.988 | Cl 62% |
| 27 | 2.36 to 2.44 | 1.95 | 0.30 | 0.988 | Cl 62% |
| 28 | 2.40 to 2.48 | 2.05 | 0.29 | 0.987 | Cl 64% |
| 29 | 2.44 to 2.52 | 2.07 | 0.31 | 0.987 | Cl 65% |
| 30 | 2.49 to 2.58 | 2.13 | 0.29 | 0.986 | Cl 70% |
| 31 | 2.55 to 2.63 | 2.05 | 0.25 | 0.986 | Cl 70% |
| 32 | 2.58 to 2.69 | 2.09 | 0.28 | 0.985 | Cl 71% |
| 33 | 2.62 to 2.73 | 1.99 | 0.26 | 0.985 | Cl 72% |
| 34 | 2.67 to 2.76 | 1.94 | 0.32 | 0.985 | Cl 73% |
| 35 | 2.70 to 2.79 | 1.91 | 0.27 | 0.984 | Cl 73% |
| 36 | 2.74 to 2.83 | 1.97 | 0.26 | 0.984 | Cl 73% |
| 37 | 2.78 to 2.87 | 2.01 | 0.25 | 0.983 | Cl 75% |
| 38 | 2.82 to 2.91 | 2.03 | 0.24 | 0.983 | Cl 75% |
| 39 | 2.86 to 2.95 | 2.04 | 0.20 | 0.982 | Cl 75% |
| 40 | 2.90 to 3.01 | 1.99 | 0.26 | 0.982 | Cl 76% |
| 41 | 2.94 to 3.05 | 2.04 | 0.21 | 0.981 | Cl 75% |
| 42 | 2.97 to 3.09 | 2.06 | 0.21 | 0.980 | Cl 76% |
| 43 | 3.03 to 3.12 | 2.07 | 0.22 | 0.980 | Cl 76% |
| 44 | 3.07 to 3.16 | 2.09 | 0.23 | 0.979 | Cl 76% |
| 45 | 3.11 to 3.20 | 2.12 | 0.27 | 0.979 | Cl 76% |
| 46 | 3.13 to 3.25 | 2.10 | 0.21 | 0.979 | Cl 75% |
| 47 | 3.17 to 3.28 | 2.11 | 0.22 | 0.978 | Cl 75% |
| 48 | 3.20 to 3.32 | 2.11 | 0.20 | 0.978 | Cl 75% |
| 49 | 3.24 to 3.34 | 2.02 | 0.20 | 0.977 | Cl 74% |
| 50 | 3.29 to 3.37 | 2.08 | 0.19 | 0.977 | Cl 75% |
| 51 | 3.34 to 3.41 | 2.06 | 0.19 | 0.976 | Cl 75% |
| 52 | 3.36 to 3.44 | 2.09 | 0.21 | 0.976 | Cl 74% |
| 53 | 3.40 to 3.48 | 2.06 | 0.22 | 0.975 | Cl 75% |
| 54 | 3.44 to 3.51 | 1.98 | 0.21 | 0.975 | Cl 76% |
| 55 | 3.47 to 3.54 | 1.95 | 0.19 | 0.974 | Cl 76% |
| 56 | 3.51 to 3.57 | 1.92 | 0.17 | 0.974 | Cl 76% |
| 57 | 3.54 to 3.61 | 1.90 | 0.17 | 0.973 | Cl 75% |
| 58 | 3.57 to 3.65 | 1.94 | 0.16 | 0.973 | Cl 75% |
| 59 | 3.60 to 3.69 | 1.92 | 0.17 | 0.972 | Cl 75% |
| 60 | 3.65 to 3.73 | 1.89 | 0.16 | 0.972 | Cl 76% |
| 61 | 3.68 to 3.75 | 1.89 | 0.17 | 0.971 | Cl 74% |
| 62 | 3.70 to 3.78 | 1.86 | 0.16 | 0.971 | Cl 75% |
| 63 | 3.74 to 3.83 | 1.87 | 0.17 | 0.970 | Cl 75% |
| 64 | 3.78 to 3.86 | 1.85 | 0.17 | 0.970 | Cl 74% |
| 65 | 3.80 to 3.90 | 1.84 | 0.17 | 0.969 | Cl 75% |
| 66 | 3.84 to 3.93 | 1.89 | 0.18 | 0.968 | Cl 74% |
| 67 | 3.86 to 3.97 | 1.91 | 0.17 | 0.968 | Cl 74% |
| 68 | 3.90 to 4.00 | 1.89 | 0.17 | 0.967 | Cl 74% |
| 69 | 3.93 to 4.04 | 1.86 | 0.16 | 0.967 | Cl 74% |
| 70 | 3.95 to 4.09 | 1.90 | 0.16 | 0.966 | Cl 72% |
| 71 | 4.00 to 4.11 | 1.89 | 0.16 | 0.966 | Cl 73% |
| 72 | 4.01 to 4.15 | 1.90 | 0.16 | 0.965 | Cl 73% |
| 73 | 4.06 to 4.19 | 1.92 | 0.17 | 0.965 | Cl 72% |
| 74 | 4.09 to 4.23 | 1.96 | 0.18 | 0.964 | Cl 71% |
| 75 | 4.13 to 4.27 | 1.93 | 0.17 | 0.963 | Cl 71% |
| 76 | 4.15 to 4.30 | 1.91 | 0.15 | 0.963 | Cl 71% |
| 77 | 4.19 to 4.33 | 1.92 | 0.15 | 0.962 | Cl 71% |
| 78 | 4.22 to 4.37 | 1.91 | 0.16 | 0.962 | Cl 70% |
| 79 | 4.26 to 4.41 | 1.89 | 0.16 | 0.961 | Cl 70% |
| 80 | 4.30 to 4.45 | 1.96 | 0.18 | 0.960 | Cl 67% |
| 81 | 4.33 to 4.46 | 1.95 | 0.19 | 0.960 | Cl 66% |
| 82 | 4.35 to 4.48 | 2.02 | 0.21 | 0.959 | Cl 65% |
| 83 | 4.40 to 4.50 | 2.07 | 0.29 | 0.959 | Cl 62% |
| 84 | 4.42 to 4.54 | 2.08 | 0.26 | 0.958 | Cl 60% |
| 85 | 4.47 to 4.57 | 2.07 | 0.22 | 0.958 | Cl 61% |
| 86 | 4.49 to 4.59 | 2.07 | 0.22 | 0.957 | Cl 59% |
| 87 | 4.51 to 4.62 | 2.07 | 0.24 | 0.957 | Cl 60% |
| 88 | 4.57 to 4.65 | 2.10 | 0.22 | 0.956 | Cl 59% |
| 89 | 4.60 to 4.68 | 2.11 | 0.20 | 0.955 | Cl 59% |
| 90 | 4.61 to 4.71 | 2.11 | 0.18 | 0.955 | Cl 59% |
| 91 | 4.66 to 4.74 | 2.09 | 0.20 | 0.954 | Cl 59% |
| 92 | 4.69 to 4.77 | 2.13 | 0.20 | 0.954 | Cl 58% |
| 93 | 4.73 to 4.80 | 2.12 | 0.20 | 0.953 | Cl 58% |
| 94 | 4.77 to 4.83 | 2.18 | 0.22 | 0.952 | Cl 56% |
| 95 | 4.79 to 4.87 | 2.24 | 0.21 | 0.952 | Cl 53% |
| 96 | 4.82 to 4.90 | 2.21 | 0.20 | 0.951 | Cl 55% |
| 97 | 4.85 to 4.93 | 2.17 | 0.20 | 0.951 | Cl 56% |
| 98 | 4.88 to 4.97 | 2.17 | 0.20 | 0.950 | Cl 55% |
| 99 | 4.91 to 5.01 | 2.17 | 0.17 | 0.949 | Cl 55% |
| 100 | 4.93 to 5.02 | 2.18 | 0.17 | 0.949 | Cl 53% |
| 101 | 4.96 to 5.04 | 2.18 | 0.19 | 0.948 | Cl 53% |
| 102 | 5.00 to 5.08 | 2.13 | 0.19 | 0.948 | Cl 53% |
| 103 | 5.02 to 5.09 | 2.10 | 0.15 | 0.947 | Cl 53% |
| 104 | 5.04 to 5.12 | 2.02 | 0.15 | 0.947 | Cl 55% |
| 105 | 5.08 to 5.14 | 1.98 | 0.15 | 0.946 | Cl 54% |
| 106 | 5.11 to 5.18 | 1.95 | 0.15 | 0.945 | Cl 55% |
| 107 | 5.13 to 5.21 | 1.94 | 0.16 | 0.945 | Cl 55% |
| 108 | 5.16 to 5.24 | 1.93 | 0.15 | 0.944 | Cl 55% |
| 109 | 5.19 to 5.27 | 1.93 | 0.15 | 0.944 | Cl 56% |
| 110 | 5.22 to 5.29 | 1.92 | 0.16 | 0.943 | Cl 56% |
| 111 | 5.24 to 5.32 | 1.91 | 0.20 | 0.943 | Cl 55% |
| 112 | 5.27 to 5.35 | 1.90 | 0.15 | 0.942 | Cl 54% |
| 113 | 5.29 to 5.38 | 1.89 | 0.17 | 0.941 | Cl 54% |
| 114 | 5.32 to 5.40 | 1.87 | 0.15 | 0.941 | Cl 56% |
| 115 | 5.36 to 5.43 | 1.83 | 0.13 | 0.940 | Cl 58% |
| 116 | 5.39 to 5.47 | 1.81 | 0.13 | 0.939 | Cl 56% |
| 117 | 5.41 to 5.51 | 1.79 | 0.16 | 0.939 | Cl 56% |
| 118 | 5.45 to 5.52 | 1.78 | 0.16 | 0.938 | Cl 57% |
| 119 | 5.47 to 5.56 | 1.78 | 0.15 | 0.938 | Cl 56% |
| 120 | 5.51 to 5.59 | 1.75 | 0.13 | 0.937 | Cl 55% |
| 121 | 5.54 to 5.61 | 1.81 | 0.14 | 0.936 | Cl 53% |
| 122 | 5.58 to 5.63 | 1.84 | 0.16 | 0.936 | Cl 52% |
| 123 | 5.60 to 5.68 | 1.80 | 0.15 | 0.935 | Cl 52% |
| 124 | 5.65 to 5.71 | 1.74 | 0.15 | 0.934 | Cl 52% |
| 125 | 5.68 to 5.74 | 1.72 | 0.16 | 0.933 | Cl 51% |
| 126 | 5.71 to 5.78 | 1.72 | 0.15 | 0.933 | Cl 49% |
| 127 | 5.73 to 5.81 | 1.71 | 0.15 | 0.932 | Cl 48% |
| 128 | 5.77 to 5.83 | 1.64 | 0.12 | 0.931 | Cl 49% |
| 129 | 5.80 to 5.88 | 1.66 | 0.15 | 0.930 | Cl 48% |
| 130 | 5.82 to 5.90 | 1.67 | 0.12 | 0.930 | Cl 46% |
| 131 | 5.86 to 5.94 | 1.65 | 0.14 | 0.929 | Li 45% |
| 132 | 5.91 to 5.97 | 1.60 | 0.17 | 0.928 | Li 46% |
| 133 | 5.94 to 6.01 | 1.63 | 0.16 | 0.927 | Cl 46% |
| 134 | 5.97 to 6.05 | 1.57 | 0.17 | 0.926 | Cl 47% |
| 135 | 6.00 to 6.07 | 1.59 | 0.17 | 0.926 | Cl 45% |
| 136 | 6.05 to 6.12 | 1.52 | 0.16 | 0.925 | Cl 47% |
| 137 | 6.08 to 6.17 | 1.54 | 0.18 | 0.924 | Cl 48% |
| 138 | 6.13 to 6.21 | 1.50 | 0.14 | 0.923 | Cl 48% |
| 139 | 6.18 to 6.26 | 1.54 | 0.13 | 0.921 | Li 47% |
| 140 | 6.24 to 6.33 | 1.51 | 0.10 | 0.920 | Li 47% |
| 141 | 6.27 to 6.39 | 1.49 | 0.14 | 0.918 | Cl 44% |
| 142 | 6.34 to 6.43 | 1.52 | 0.20 | 0.917 | Cl 46% |
| 143 | 6.38 to 6.47 | 1.60 | 0.16 | 0.916 | Li 44% |
| 144 | 6.42 to 6.51 | 1.69 | 0.20 | 0.915 | Li 48% |
| 145 | 6.47 to 6.56 | 1.46 | 0.16 | 0.914 | Cl 46% |
| 146 | 6.50 to 6.59 | 1.42 | 0.17 | 0.913 | Cl 47% |
| 147 | 6.54 to 6.64 | 1.40 | 0.16 | 0.912 | Cl 48% |
| 148 | 6.60 to 6.68 | 1.49 | 0.16 | 0.911 | Cl 45% |
| 149 | 6.65 to 6.72 | 1.54 | 0.18 | 0.910 | Li 45% |
| 150 | 6.69 to 6.78 | 1.53 | 0.18 | 0.909 | Li 49% |
| 151 | 6.75 to 6.84 | 1.44 | 0.14 | 0.907 | Li 51% |
| 152 | 6.80 to 6.90 | 1.35 | 0.14 | 0.906 | Li 44% |
| 153 | 6.86 to 7.00 | 1.30 | 0.15 | 0.904 | Li 54% |
| 154 | 6.91 to 7.05 | 1.30 | 0.20 | 0.902 | Li 51% |
| 155 | 6.95 to 7.12 | 1.37 | 0.20 | 0.901 | Li 57% |
| 156 | 7.00 to 7.16 | 1.40 | 0.22 | 0.899 | Li 59% |
| 157 | 7.06 to 7.22 | 1.40 | 0.16 | 0.898 | Li 59% |
| 158 | 7.13 to 7.28 | 1.46 | 0.16 | 0.896 | Li 57% |
| 159 | 7.23 to 7.33 | 1.52 | 0.11 | 0.894 | Li 62% |
| 160 | 7.27 to 7.41 | 1.57 | 0.23 | 0.892 | Li 50% |
| 161 | 7.35 to 7.45 | 1.54 | 0.19 | 0.891 | Cl 44% |
| 162 | 7.41 to 7.53 | 1.38 | 0.21 | 0.889 | Cl 53% |
| 163 | 7.46 to 7.60 | 1.45 | 0.12 | 0.888 | Li 49% |
| 164 | 7.54 to 7.67 | 1.65 | 0.24 | 0.885 | Li 43% |
| 165 | 7.60 to 7.72 | 1.44 | 0.19 | 0.883 | Li 56% |
| 166 | 7.66 to 7.80 | 1.31 | 0.20 | 0.881 | Li 59% |
| 167 | 7.72 to 7.86 | 1.18 | 0.20 | 0.879 | Li 59% |
| 168 | 7.82 to 7.98 | 1.13 | 0.24 | 0.877 | Li 55% |
| 169 | 7.89 to 8.06 | 1.17 | 0.20 | 0.874 | Li 57% |
| 170 | 7.96 to 8.17 | 1.45 | 0.21 | 0.872 | Li 49% |
| 171 | 8.09 to 8.24 | 1.54 | 0.20 | 0.869 | Li 43% |
| 172 | 8.18 to 8.38 | 1.40 | 0.24 | 0.866 | Li 54% |
| 173 | 8.26 to 8.50 | 1.28 | 0.13 | 0.863 | Li 67% |
| 174 | 8.34 to 8.64 | 1.45 | 0.28 | 0.858 | Li 57% |
| 175 | 8.51 to 8.79 | 1.25 | 0.16 | 0.855 | Li 71% |
| 176 | 8.63 to 8.97 | 1.23 | 0.19 | 0.851 | Li 68% |
| 177 | 8.69 to 9.06 | 1.05 | 0.18 | 0.846 | Li 70% |
| 178 | 8.89 to 9.15 | 0.77 | 0.25 | 0.843 | Li 50% |
| 179 | 9.08 to 9.26 | 0.74 | 0.20 | 0.839 | Li 57% |
| 180 | 9.16 to 9.46 | 0.96 | 0.08 | 0.833 | Li 82% |
| 181 | 9.34 to 9.71 | 1.04 | 0.08 | 0.828 | Li 87% |
| 182 | 9.41 to 9.89 | 0.97 | 0.11 | 0.822 | Li 88% |
| 183 | 9.63 to 10.04 | 0.95 | 0.13 | 0.817 | Li 89% |
| 184 | 9.81 to 10.20 | 0.93 | 0.09 | 0.811 | Li 89% |
| 185 | 9.96 to 10.29 | 0.89 | 0.11 | 0.806 | Li 90% |
| 186 | 10.20 to 10.51 | 0.86 | 0.11 | 0.800 | Li 90% |
| 187 | 10.39 to 10.65 | 0.85 | 0.07 | 0.794 | Li 90% |
| 188 | 10.52 to 10.79 | 0.80 | 0.09 | 0.789 | Li 90% |
| 189 | 10.61 to 10.94 | 0.77 | 0.08 | 0.785 | Li 90% |
| 190 | 10.70 to 11.09 | 0.74 | 0.08 | 0.780 | Li 89% |
| 191 | 10.92 to 11.32 | 0.73 | 0.11 | 0.773 | Li 90% |
| 192 | 11.13 to 11.99 | 0.43 | 0.12 | 0.762 | Li 88% |

#### Expansion to first order

Warming at a fixed cell builds up a thermal pressure, positive in compression, whose slope with temperature is Σ c·γᵢ/V over the modes, where c is a mode's heat capacity. Letting the cell yield turns that into α = S·Σ c·γ/V. At 300 K, Cv = 2.8130 k per atom and V = 18.710 Å³ per atom, so Cv/V = 2.0758 MPa/K.

| Direction | γ, weighted by heat capacity | Thermal pressure's slope (MPa/K) | α (10⁻⁶/K) |
| --- | --- | --- | --- |
| xx | 1.767 | 3.668 | 49.85 |
| yy | 1.829 | 3.796 | 32.07 |
| zz | 1.561 | 3.241 | 37.72 |
| yz | 0.086 | 0.179 | 2.83 |
| xz | −0.064 | −0.132 | −4.23 |
| xy | 0.059 | 0.123 | −3.41 |

The first three add up to a volume coefficient of 119.6×10⁻⁶/K, and the shears are engineering strains. The tensor's principal values are 31.7, 37.6, 50.4×10⁻⁶/K. Zero-point motion alone swells the static cell by 1.40% in volume. The heat capacity at constant pressure adds T·V·α·C·α, which is 0.1738 k per atom at 300 K.

| T (K) | γ = αBV/Cv | α along a (10⁻⁶/K) | along b | along c | α volume | Volume over the static one (%) | Cp (J/(K mol of atoms)) |
| --- | --- | --- | --- | --- | --- | --- | --- |
| 30 | 1.798 | 7.40 | −0.35 | 8.35 | 16.95 | 1.414 | 3.107 |
| 40 | 1.837 | 12.40 | 2.06 | 12.55 | 29.03 | 1.437 | 5.213 |
| 50 | 1.841 | 17.45 | 5.25 | 16.36 | 41.30 | 1.472 | 7.411 |
| 75 | 1.810 | 28.11 | 13.22 | 23.73 | 67.20 | 1.610 | 12.334 |
| 100 | 1.774 | 35.35 | 19.23 | 28.45 | 84.72 | 1.801 | 15.961 |
| 125 | 1.746 | 40.08 | 23.36 | 31.44 | 96.11 | 2.028 | 18.499 |
| 150 | 1.727 | 43.20 | 26.19 | 33.39 | 103.64 | 2.279 | 20.290 |
| 200 | 1.704 | 46.84 | 29.57 | 35.62 | 112.40 | 2.821 | 22.562 |
| 250 | 1.691 | 48.74 | 31.38 | 36.77 | 116.98 | 3.396 | 23.919 |
| 300 | 1.683 | 49.85 | 32.44 | 37.43 | 119.63 | 3.988 | 24.834 |
| 350 | 1.679 | 50.54 | 33.11 | 37.85 | 121.29 | 4.590 | 25.515 |
| 400 | 1.675 | 51.00 | 33.56 | 38.12 | 122.39 | 5.200 | 26.061 |
| 450 | 1.673 | 51.32 | 33.87 | 38.31 | 123.16 | 5.814 | 26.526 |
| 500 | 1.672 | 51.55 | 34.10 | 38.45 | 123.72 | 6.431 | 26.938 |

Under 30 K the mesh is too coarse for the few modes that count. By 600 K the strain from warming has passed 1.7% in the mean or 3% in one direction, and a theory of first order gives no value.

#### The quasi-harmonic approximation over volume

At each of these volumes the cell's shape and the atoms were relaxed in the static potential, and the phonons were calculated again. Energies are in meV per atom, the static one being measured from the static minimum.

| Change (%) | Volume (Å³/atom) | Static energy | Static pressure (GPa) | Lowest mode (THz) | Mean (THz) | Phonons' free energy at 0 K | 300 K | 600 K | 900 K | In the fit |
| --- | --- | --- | --- | --- | --- | --- | --- | --- | --- | --- |
| −3.5 | 18.055 | 2.26 | 1.148 | 0.23 | 5.338 | 33.11 | −19.47 | −150.68 | −321.55 | yes |
| −2.0 | 18.336 | 0.72 | 0.626 | 0.23 | 5.216 | 32.36 | −21.39 | −154.35 | −327.00 | yes |
| −1.0 | 18.523 | 0.17 | 0.303 | 0.22 | 5.137 | 31.87 | −22.70 | −156.84 | −330.71 | yes |
| 0.0 | 18.710 | 0.00 | 0.000 | 0.22 | 5.057 | 31.37 | −24.08 | −159.50 | −334.67 | yes |
| 1.0 | 18.897 | 0.17 | −0.281 | 0.20 | 4.982 | 30.91 | −25.47 | −162.18 | −338.66 | yes |
| 2.0 | 19.085 | 0.65 | −0.546 | 0.20 | 4.910 | 30.46 | −26.76 | −164.67 | −342.37 | yes |
| 3.5 | 19.365 | 1.93 | −0.905 | 0.17 | 4.804 | 29.80 | −28.96 | −168.95 | −348.75 | yes |
| 5.0 | 19.646 | 3.62 | −1.054 | 0.14 | 4.789 | 29.71 | −30.08 | −171.20 | −352.14 | no |
| 7.0 | 20.020 | 6.42 | −1.321 | 0.05 | 4.726 | 29.32 | −31.71 | −174.41 | −356.92 | no |
| 9.5 | 20.488 | 10.66 | −1.568 | 0.18i | 4.673 | 28.99 | −33.54 | −178.01 | −362.29 | no |

Modes that are imaginary or under 0.1 THz are left out of the sums, and take their entropy with them. So the fit uses the longest run of volumes round the static one in which a real lowest mode keeps a third of its frequency, the share that is left out changes by under 0.05%, the cell relaxed, and the results lie on smooth curves.

The static energy is fitted by a third-order Birch–Murnaghan curve, which gives the calculated pressures within 0.01 GPa, and the phonons' free energy by a parabola, which misses it at 300 K by at most 0.056 meV per atom. Their sum F is least at the equilibrium volume. There B = V·∂²F/∂V², α = (∂s/∂V)/B with s the entropy, and Cp = Cv + T·V·B·α².

| T (K) | Volume (Å³/atom) | B (GPa) | α volume (10⁻⁶/K) | The same to first order | Cp (J/(K mol of atoms)) |
| --- | --- | --- | --- | --- | --- |
| 0 | 18.9732 | 28.0 | 0.0 | 0.0 | 0.000 |
| 50 | 18.9916 | 27.5 | 51.4 | 41.3 | 7.720 |
| 75 | 19.0237 | 26.9 | 81.8 | 67.2 | 12.723 |
| 100 | 19.0682 | 26.2 | 104.1 | 84.7 | 16.386 |
| 125 | 19.1219 | 25.4 | 120.8 | 96.1 | 18.961 |
| 150 | 19.1831 | 24.6 | 134.4 | 103.6 | 20.807 |
| 200 | 19.3236 | 23.0 | 157.3 | 112.4 | 23.274 |

By 250 K the least free energy has left the volumes in the fit, and no value is given.

#### Error bars

The first-order calculation was repeated with a supercell of 896 atoms, a mesh of 6×6×4 and strains of ±1.0%. Its lowest mode is 0.33 THz. At 300 K the two runs give the following.

| Run | α along a (10⁻⁶/K) | along b | along c | α volume | γ = αBV/Cv | Static B (GPa) | Cp (J/(K mol of atoms)) | Entropy (J/(K mol of atoms)) |
| --- | --- | --- | --- | --- | --- | --- | --- | --- |
| Main | 49.85 | 32.44 | 37.43 | 119.63 | 1.68 | 29.21 | 24.83 | 34.32 |
| Repeated | 49.29 | 30.34 | 38.55 | 119.06 | 1.68 | 29.26 | 24.81 | 34.32 |

The route over volume ends at 200 K, so the two theories' difference there is carried to 300 K in proportion to the temperature.

The potential was tested against r²SCAN+rVV10 in a cell of 64 atoms of ordering C, at rest and with every atom moved at random by about 0.06 Å along each axis, one way and then the opposite way. The part of the forces that changes sign is harmonic, and the part that keeps its sign is anharmonic.

| Part | DFT's rms force (eV/Å) | The potential's over DFT's, by least squares | Rms miss |
| --- | --- | --- | --- |
| Harmonic | 0.2200 | 1.01 | 7% |
| Anharmonic | 0.0542 | 1.00 | 9% |

Scaling each set of constants to match DFT gives a further row. The expansion goes as the cubic constants over the square of the harmonic ones, γ as their plain ratio, B as the harmonic ones, and the entropy as −1.5R times their logarithm.

| Value | Source | Arithmetic | Change |
| --- | --- | --- | --- |
| Volume expansion, first order (10⁻⁶/K) | supercell, mesh and strain | 119.06 − 119.63 | −0.57 |
| Volume expansion, first order (10⁻⁶/K) | the two theories | (157.27 − 112.40) × 300/200 | 67.31 |
| Volume expansion, first order (10⁻⁶/K) | the potential against DFT | 119.63 × (1.01²/1.00 − 1) | 2.40 |
| Grüneisen parameter, αBV/Cv | supercell, mesh and strain | 1.68 − 1.68 | 0.00 |
| Grüneisen parameter, αBV/Cv | the two theories | 67.31 × 0.0141, which is BV/Cv in 10⁶ K | 0.95 |
| Grüneisen parameter, αBV/Cv | the potential against DFT | 1.68 × (1.01/1.00 − 1) | 0.02 |
| Cp (J/(K mol of atoms)) | supercell, mesh and strain | 24.81 − 24.83 | −0.02 |
| Cp (J/(K mol of atoms)) | the expansion's bar | 2 × 67.36/119.63 × 1.44, which is Cp − Cv | 1.62 |
| Vibrational entropy (J/(K mol of atoms)) | supercell, mesh and strain | 34.32 − 34.32 | 0.00 |
| Vibrational entropy (J/(K mol of atoms)) | the potential against DFT | 1.5R × ln 1.01 | 0.12 |
| Static bulk modulus (GPa) | supercell, mesh and strain | 29.26 − 29.21 | 0.05 |
| Static bulk modulus (GPa) | the potential against DFT | 29.21 × (1/1.01 − 1) | −0.29 |

A value's bar is the root of the sum of the squares of its changes, and at least one in the last place that is printed.

### The polymorph's values

| At 300 K | Value | Error bar | The bar covers | Spread among orderings |
| --- | --- | --- | --- | --- |
| Volume expansion, first order (10⁻⁶/K) | 110.6 | ±62.8 | supercell, mesh and strain; the two theories; the potential against DFT | 2.4 |
| Grüneisen parameter, αBV/Cv | 1.56 | ±0.89 | supercell, mesh and strain; the two theories; the potential against DFT | 0.06 |
| Cp (J/(K mol of atoms)) | 24.71 | ±1.50 | supercell, mesh and strain; the expansion's bar | 0.02 |
| Vibrational entropy (J/(K mol of atoms)) | 34.46 | ±0.13 | supercell, mesh and strain; the potential against DFT | 0.07 |
| Static bulk modulus (GPa) | 29.3 | ±0.3 | supercell, mesh and strain; the potential against DFT | 0.6 |
| Cp (J/(g K)) | 0.820 | ±0.050 | supercell, mesh and strain; the expansion's bar | 0.001 |
| Debye temperature of the hot limit, from the mean square frequency (K) | 348 | not calculated | nothing | 1 |

The linear expansion of ordering F2-210 at 300 K, to first order and in 10⁻⁶/K, is:

| Run | Along a | Along b | Along c | Least principal value | Middle | Greatest |
| --- | --- | --- | --- | --- | --- | --- |
| Main | 39.1 | 36.1 | 37.2 | 31.9 | 36.7 | 43.3 |
| Repeated with other settings | 46.2 | 36.1 | 38.9 | 30.7 | 39.3 | 48.1 |

As a test, six supercells were drawn from the harmonic phonons' own distribution of displacements, with zero-point motion. This is the rms force that the harmonic constants miss in them, as a share of the whole, at the first of 100, 300 and 600 K where it passes 40%. The test's supercell is smaller than the phonons', and has harmonic constants of its own. A large share need not shift an element's mean frequency much.

| T (K) | All atoms of ordering F2-210 | Na | Cu | Li | Ag | K | Cl |
| --- | --- | --- | --- | --- | --- | --- | --- |
| 100 | 39% | 27% | 44% | 44% | 36% | 19% | 38% |
| 300 | 56% | 43% | 69% | 62% | 51% | 31% | 54% |

| T (K) | All atoms of ordering F2-1 | Li | Na | Cl | K | Cu | Ag |
| --- | --- | --- | --- | --- | --- | --- | --- |
| 100 | 37% | 42% | 26% | 37% | 26% | 35% | 33% |
| 300 | 57% | 58% | 38% | 56% | 34% | 78% | 47% |

| T (K) | All atoms of ordering C | Li | Na | Cl | K | Cu | Ag |
| --- | --- | --- | --- | --- | --- | --- | --- |
| 300 | 58% | 57% | 39% | 56% | 29% | 82% | 53% |

Each error bar is the weighted mean of the orderings' own. No bar covers anharmonicity beyond the quasi-harmonic level or the functional's error. The test against DFT enters only as overall ratios of the forces in a fixed cell, and strains nothing, so the potential's error can be far over these bars, most of all in the bulk modulus. The two runs' linear values differ by over half of their range, so the anisotropy isn't resolved. In ordering F2-210 56% of the rms force at 300 K isn't harmonic, so its values at that temperature and above are rough. For Cu in ordering F2-210 44% of the rms force isn't harmonic at 100 K, so that element's motion is rough from there. In ordering F2-1 57% of the rms force at 300 K isn't harmonic, so its values at that temperature and above are rough. For Li in ordering F2-1 42% of the rms force isn't harmonic at 100 K, so that element's motion is rough from there. In ordering C 58% of the rms force at 300 K isn't harmonic, so its values at that temperature and above are rough. No separate long-range electric term is added to the phonons, so the splitting of longitudinal from transverse optical modes is missing at Γ and rough near it. Values above room temperature assume that the phase survives.

## Thermal conductivity of the lattice of polymorph F2

The phonons here are calculated in the learned interatomic potential that was used for the structure search.

Phonons carry heat in two ways. Each mode travels as a particle until it is scattered, which gives κ = Σ c·v·v·τ/V from its heat capacity c, group velocity v and lifetime τ. Where branches lie closer together than their widths, heat also passes between them like a wave. That second part, the coherence, comes from the terms of the Green–Kubo formula that join two different branches at one wave vector, each weighted by a Lorentzian of their difference in frequency with the sum of their widths. It is negligible in simple crystals, but its share grows with temperature, and it can dominate in large or soft cells. Both need the modes' widths, and so the cubic part of the energy.

Polymorph F2 is an ensemble of orderings. The values are for ordering F2-210 (P1, 64 atoms), ordering F2-1 (P1, 64 atoms) and ordering C (P1, 64 atoms), which stand for 75%, 25% and 0% of its weight at 300 K, each for itself and for any uncalculated orderings that are assigned to it. Its values are their averages with those weights, scaled to add up to one, at every temperature, and a spread is their weighted standard deviation. Each is a periodic ordering, so disorder within a crystal isn't included.

### Ordering F2-210

The structure (64 atoms in the primitive cell) is at rest in the potential, and its harmonic constants come from a supercell of 2240 atoms.

#### How anharmonic it is

Six supercells were drawn at each temperature from the harmonic phonons' own distribution of displacements, with zero-point motion and without modes under 0.3 THz. The measure is the rms of the force that the harmonic constants miss, over the rms of the whole force. The test's supercell is smaller than the phonons', and has harmonic constants of its own. Perturbation theory is taken here to be rough where that passes 0.4.

| T (K) | All atoms | Na | Cu | Li | Ag | K | Cl |
| --- | --- | --- | --- | --- | --- | --- | --- |
| 100 | 0.388 | 0.273 | 0.442 | 0.440 | 0.360 | 0.192 | 0.381 |
| 300 | 0.565 | 0.434 | 0.687 | 0.620 | 0.514 | 0.309 | 0.543 |
| 600 | 0.951 | 0.618 | 0.966 | 0.967 | 0.873 | 0.489 | 0.945 |

#### Third-order force constants

Each atom of the primitive cell was moved by ±0.03 Å along each axis, together with each atom within 5.65 Å of it, in a supercell of 128 atoms. That took 80,064 supercells. From the force F on a third atom, Φ = −[F(+,+) − F(+,−) − F(−,+) + F(−,−)]/(4h²), where h is the step. The constants were kept for the 38,026 ordered sets of three atoms, the first in the primitive cell, that all lie within that range of one another. They should not depend on the order of the three, and averaging over the orders changed them by 2.89%. They should also sum to zero over any one atom, since moving the whole crystal costs nothing. The cut-off breaks that rule slightly, and restoring it changed them by 1.61%.

#### Widths

A mode decays into two others, or merges with one, at a rate given by the golden rule, and its width is that rate over 2π. The sum runs over a mesh of 48 wave vectors, of which 26 are distinct, with tetrahedra for the conservation of energy. Natural isotopes add a width that doesn't depend on temperature. Widths here are full widths in THz, and a lifetime is τ = 1/(2π × width). These are the optical modes at Γ. The rule fails for a mode that is wider than its frequency, and overstates the isotopes' width in a flat branch. No separate long-range electric term is added to the phonons, so the splitting of longitudinal from transverse optical modes is missing at Γ and rough near it.

| Mode | THz | Width at 100 K | 300 K | 600 K | From isotopes | Lifetime at 300 K (ps) |
| --- | --- | --- | --- | --- | --- | --- |
| 4 | 0.98 | 0.2189 | 0.7282 | overdamped | 0.0002 | 0.218 |
| 5 | 1.08 | 0.2097 | 0.6870 | overdamped | 0.0004 | 0.232 |
| 6 | 1.12 | 0.1303 | 0.4283 | 0.8650 | 0.0021 | 0.370 |
| 7 | 1.19 | 0.1023 | 0.3461 | 0.7011 | 0.0004 | 0.459 |
| 8 | 1.24 | 0.1333 | 0.4567 | 0.9269 | 0.0003 | 0.348 |
| 9 | 1.30 | 0.1466 | 0.4974 | 1.0081 | 0.0003 | 0.320 |
| 10 | 1.34 | 0.0949 | 0.3379 | 0.6888 | 0.0004 | 0.471 |
| 11 | 1.40 | 0.0876 | 0.3076 | 0.6260 | 0.0006 | 0.516 |
| 12 | 1.49 | 0.2136 | 0.7258 | 1.4719 | 0.0008 | 0.219 |
| 13 | 1.58 | 0.1029 | 0.3587 | 0.7299 | 0.0004 | 0.443 |
| 14 | 1.64 | 0.0731 | 0.2546 | 0.5180 | 0.0003 | 0.624 |
| 15 | 1.67 | 0.0698 | 0.2591 | 0.5307 | 0.0005 | 0.613 |
| 16 | 1.76 | 0.1035 | 0.3446 | 0.6975 | 0.0005 | 0.461 |
| 17 | 1.78 | 0.2345 | 0.7760 | 1.5697 | 0.0012 | 0.205 |
| 18 | 1.80 | 0.1321 | 0.4575 | 0.9302 | 0.0009 | 0.347 |
| 19 | 1.85 | 0.1137 | 0.3970 | 0.8074 | 0.0012 | 0.400 |
| 20 | 1.92 | 0.1289 | 0.4149 | 0.8367 | 0.0005 | 0.383 |
| 21 | 1.99 | 0.0941 | 0.3282 | 0.6679 | 0.0012 | 0.483 |
| 22 | 2.02 | 0.1655 | 0.5446 | 1.1019 | 0.0004 | 0.292 |
| 23 | 2.06 | 0.3153 | 1.0276 | overdamped | 0.0010 | 0.155 |
| 24 | 2.17 | 0.1773 | 0.6180 | 1.2576 | 0.0008 | 0.257 |
| 25 | 2.20 | 0.2227 | 0.7525 | 1.5259 | 0.0014 | 0.211 |
| 26 | 2.25 | 0.2940 | 0.9449 | 1.9054 | 0.0030 | 0.168 |
| 27 | 2.26 | 0.2102 | 0.7005 | 1.4185 | 0.0004 | 0.227 |
| 28 | 2.35 | 0.3983 | 1.2777 | overdamped | 0.0017 | 0.124 |
| 29 | 2.40 | 0.2096 | 0.7011 | 1.4210 | 0.0012 | 0.227 |
| 30 | 2.46 | 0.2692 | 0.8993 | 1.8229 | 0.0014 | 0.177 |
| 31 | 2.48 | 0.2124 | 0.7049 | 1.4275 | 0.0009 | 0.226 |
| 32 | 2.55 | 0.2591 | 0.8715 | 1.7681 | 0.0020 | 0.182 |
| 33 | 2.57 | 0.2190 | 0.7545 | 1.5348 | 0.0011 | 0.211 |
| 34 | 2.61 | 0.2394 | 0.8289 | 1.6862 | 0.0016 | 0.192 |
| 35 | 2.68 | 0.1821 | 0.6502 | 1.3274 | 0.0014 | 0.244 |
| 36 | 2.74 | 0.2143 | 0.7376 | 1.4993 | 0.0011 | 0.215 |
| 37 | 2.75 | 0.1515 | 0.5594 | 1.1471 | 0.0014 | 0.284 |
| 38 | 2.79 | 0.2336 | 0.7854 | 1.5934 | 0.0009 | 0.202 |
| 39 | 2.82 | 0.1948 | 0.6651 | 1.3514 | 0.0016 | 0.239 |
| 40 | 2.89 | 0.1517 | 0.5352 | 1.0913 | 0.0013 | 0.297 |
| 41 | 2.92 | 0.2479 | 0.8281 | 1.6788 | 0.0009 | 0.192 |
| 42 | 2.98 | 0.1513 | 0.5356 | 1.0934 | 0.0019 | 0.296 |
| 43 | 3.03 | 0.1927 | 0.6604 | 1.3432 | 0.0018 | 0.240 |
| 44 | 3.07 | 0.2443 | 0.7942 | 1.6045 | 0.0021 | 0.200 |
| 45 | 3.09 | 0.2123 | 0.7192 | 1.4605 | 0.0028 | 0.220 |
| 46 | 3.11 | 0.1882 | 0.6334 | 1.2853 | 0.0026 | 0.250 |
| 47 | 3.17 | 0.1165 | 0.4020 | 0.8174 | 0.0020 | 0.394 |
| 48 | 3.22 | 0.1948 | 0.6739 | 1.3714 | 0.0029 | 0.235 |
| 49 | 3.26 | 0.1903 | 0.6430 | 1.3054 | 0.0027 | 0.246 |
| 50 | 3.31 | 0.1712 | 0.5818 | 1.1819 | 0.0019 | 0.273 |
| 51 | 3.34 | 0.2100 | 0.7038 | 1.4288 | 0.0023 | 0.225 |
| 52 | 3.37 | 0.0980 | 0.3338 | 0.6784 | 0.0022 | 0.474 |
| 53 | 3.41 | 0.2646 | 0.8666 | 1.7529 | 0.0035 | 0.183 |
| 54 | 3.43 | 0.1733 | 0.5713 | 1.1565 | 0.0030 | 0.277 |
| 55 | 3.47 | 0.1851 | 0.6278 | 1.2758 | 0.0035 | 0.252 |
| 56 | 3.48 | 0.1327 | 0.4457 | 0.9051 | 0.0047 | 0.353 |
| 57 | 3.52 | 0.1893 | 0.6474 | 1.3172 | 0.0025 | 0.245 |
| 58 | 3.57 | 0.1406 | 0.4748 | 0.9641 | 0.0059 | 0.331 |
| 59 | 3.61 | 0.1415 | 0.4816 | 0.9790 | 0.0052 | 0.327 |
| 60 | 3.63 | 0.1406 | 0.4844 | 0.9863 | 0.0014 | 0.328 |
| 61 | 3.66 | 0.2205 | 0.7134 | 1.4413 | 0.0034 | 0.222 |
| 62 | 3.74 | 0.1726 | 0.5818 | 1.1813 | 0.0028 | 0.272 |
| 63 | 3.75 | 0.1844 | 0.6122 | 1.2403 | 0.0027 | 0.259 |
| 64 | 3.80 | 0.1454 | 0.4878 | 0.9901 | 0.0018 | 0.325 |
| 65 | 3.84 | 0.2440 | 0.7880 | 1.5916 | 0.0035 | 0.201 |
| 66 | 3.87 | 0.1605 | 0.5371 | 1.0896 | 0.0038 | 0.294 |
| 67 | 3.92 | 0.2403 | 0.7721 | 1.5585 | 0.0027 | 0.205 |
| 68 | 3.96 | 0.1643 | 0.5394 | 1.0928 | 0.0035 | 0.293 |
| 69 | 3.99 | 0.2268 | 0.7455 | 1.5092 | 0.0033 | 0.213 |
| 70 | 4.02 | 0.2133 | 0.6942 | 1.4053 | 0.0032 | 0.228 |
| 71 | 4.08 | 0.2030 | 0.6476 | 1.3069 | 0.0036 | 0.244 |
| 72 | 4.09 | 0.1696 | 0.5567 | 1.1277 | 0.0036 | 0.284 |
| 73 | 4.14 | 0.2165 | 0.7165 | 1.4523 | 0.0029 | 0.221 |
| 74 | 4.15 | 0.1903 | 0.6260 | 1.2674 | 0.0059 | 0.252 |
| 75 | 4.19 | 0.2377 | 0.7517 | 1.5153 | 0.0036 | 0.211 |
| 76 | 4.24 | 0.2828 | 0.8836 | 1.7788 | 0.0079 | 0.179 |
| 77 | 4.28 | 0.1819 | 0.5913 | 1.1962 | 0.0067 | 0.266 |
| 78 | 4.31 | 0.2473 | 0.7980 | 1.6132 | 0.0069 | 0.198 |
| 79 | 4.35 | 0.2869 | 0.9118 | 1.8395 | 0.0063 | 0.173 |
| 80 | 4.37 | 0.1746 | 0.5773 | 1.1701 | 0.0050 | 0.273 |
| 81 | 4.42 | 0.3160 | 1.0063 | 2.0307 | 0.0110 | 0.156 |
| 82 | 4.44 | 0.2194 | 0.7038 | 1.4219 | 0.0068 | 0.224 |
| 83 | 4.45 | 0.2904 | 0.9247 | 1.8662 | 0.0096 | 0.170 |
| 84 | 4.49 | 0.2398 | 0.7840 | 1.5878 | 0.0121 | 0.200 |
| 85 | 4.51 | 0.1925 | 0.6220 | 1.2581 | 0.0083 | 0.253 |
| 86 | 4.55 | 0.2309 | 0.7355 | 1.4851 | 0.0076 | 0.214 |
| 87 | 4.62 | 0.1886 | 0.6168 | 1.2490 | 0.0035 | 0.257 |
| 88 | 4.62 | 0.2493 | 0.8020 | 1.6213 | 0.0085 | 0.196 |
| 89 | 4.64 | 0.2135 | 0.6819 | 1.3776 | 0.0137 | 0.229 |
| 90 | 4.68 | 0.2473 | 0.8006 | 1.6198 | 0.0071 | 0.197 |
| 91 | 4.71 | 0.2507 | 0.8067 | 1.6304 | 0.0084 | 0.195 |
| 92 | 4.73 | 0.2740 | 0.8675 | 1.7487 | 0.0065 | 0.182 |
| 93 | 4.75 | 0.2269 | 0.7188 | 1.4511 | 0.0089 | 0.219 |
| 94 | 4.77 | 0.2936 | 0.9526 | 1.9280 | 0.0050 | 0.166 |
| 95 | 4.81 | 0.2554 | 0.7928 | 1.5956 | 0.0101 | 0.198 |
| 96 | 4.82 | 0.3296 | 1.0225 | 2.0577 | 0.0060 | 0.155 |
| 97 | 4.84 | 0.2217 | 0.7035 | 1.4208 | 0.0058 | 0.224 |
| 98 | 4.88 | 0.1953 | 0.6307 | 1.2755 | 0.0068 | 0.250 |
| 99 | 4.90 | 0.2600 | 0.8088 | 1.6280 | 0.0093 | 0.195 |
| 100 | 4.93 | 0.2943 | 0.9293 | 1.8750 | 0.0158 | 0.168 |
| 101 | 4.96 | 0.2115 | 0.6611 | 1.3324 | 0.0072 | 0.238 |
| 102 | 4.98 | 0.3369 | 1.0798 | 2.1844 | 0.0113 | 0.146 |
| 103 | 5.03 | 0.2622 | 0.8093 | 1.6280 | 0.0113 | 0.194 |
| 104 | 5.08 | 0.2964 | 0.9317 | 1.8786 | 0.0071 | 0.170 |
| 105 | 5.11 | 0.2554 | 0.7933 | 1.5975 | 0.0085 | 0.199 |
| 106 | 5.11 | 0.2612 | 0.8203 | 1.6530 | 0.0066 | 0.192 |
| 107 | 5.19 | 0.2304 | 0.7261 | 1.4654 | 0.0064 | 0.217 |
| 108 | 5.21 | 0.2572 | 0.8044 | 1.6214 | 0.0140 | 0.194 |
| 109 | 5.24 | 0.2434 | 0.7553 | 1.5203 | 0.0084 | 0.208 |
| 110 | 5.28 | 0.2214 | 0.6803 | 1.3681 | 0.0102 | 0.230 |
| 111 | 5.32 | 0.2383 | 0.7458 | 1.5043 | 0.0126 | 0.210 |
| 112 | 5.34 | 0.2805 | 0.8799 | 1.7743 | 0.0164 | 0.178 |
| 113 | 5.37 | 0.2965 | 0.9290 | 1.8725 | 0.0140 | 0.169 |
| 114 | 5.39 | 0.2391 | 0.7510 | 1.5149 | 0.0258 | 0.205 |
| 115 | 5.42 | 0.3466 | 1.0469 | 2.1005 | 0.0094 | 0.151 |
| 116 | 5.45 | 0.3144 | 0.9685 | 1.9492 | 0.0139 | 0.162 |
| 117 | 5.49 | 0.2657 | 0.8094 | 1.6264 | 0.0232 | 0.191 |
| 118 | 5.54 | 0.1944 | 0.6059 | 1.2217 | 0.0087 | 0.259 |
| 119 | 5.57 | 0.2797 | 0.8603 | 1.7312 | 0.0086 | 0.183 |
| 120 | 5.60 | 0.2275 | 0.7011 | 1.4114 | 0.0183 | 0.221 |
| 121 | 5.62 | 0.2869 | 0.8575 | 1.7192 | 0.0053 | 0.184 |
| 122 | 5.68 | 0.2681 | 0.8267 | 1.6641 | 0.0148 | 0.189 |
| 123 | 5.69 | 0.2426 | 0.7400 | 1.4873 | 0.0129 | 0.211 |
| 124 | 5.72 | 0.3148 | 0.9483 | 1.9031 | 0.0091 | 0.166 |
| 125 | 5.78 | 0.2801 | 0.8580 | 1.7256 | 0.0072 | 0.184 |
| 126 | 5.79 | 0.2495 | 0.7547 | 1.5156 | 0.0108 | 0.208 |
| 127 | 5.80 | 0.3899 | 1.1626 | 2.3303 | 0.0128 | 0.135 |
| 128 | 5.81 | 0.2394 | 0.7444 | 1.5002 | 0.0166 | 0.209 |
| 129 | 5.88 | 0.3238 | 0.9506 | 1.9018 | 0.0190 | 0.164 |
| 130 | 5.89 | 0.3185 | 0.9484 | 1.9011 | 0.0183 | 0.165 |
| 131 | 5.92 | 0.2757 | 0.8454 | 1.7006 | 0.0148 | 0.185 |
| 132 | 5.96 | 0.2877 | 0.8786 | 1.7669 | 0.0136 | 0.178 |
| 133 | 6.01 | 0.3148 | 0.9343 | 1.8720 | 0.0314 | 0.165 |
| 134 | 6.03 | 0.2952 | 0.8805 | 1.7653 | 0.0145 | 0.178 |
| 135 | 6.06 | 0.2315 | 0.6861 | 1.3747 | 0.0217 | 0.225 |
| 136 | 6.09 | 0.3724 | 1.1511 | 2.3189 | 0.0324 | 0.134 |
| 137 | 6.10 | 0.3493 | 1.0336 | 2.0705 | 0.0168 | 0.152 |
| 138 | 6.13 | 0.2942 | 0.8795 | 1.7636 | 0.0191 | 0.177 |
| 139 | 6.14 | 0.3187 | 0.9387 | 1.8792 | 0.0220 | 0.166 |
| 140 | 6.23 | 0.2649 | 0.7817 | 1.5650 | 0.0115 | 0.201 |
| 141 | 6.29 | 0.2774 | 0.8132 | 1.6274 | 0.0187 | 0.191 |
| 142 | 6.36 | 0.3397 | 0.9988 | 1.9995 | 0.0146 | 0.157 |
| 143 | 6.40 | 0.3358 | 0.9783 | 1.9561 | 0.0190 | 0.160 |
| 144 | 6.42 | 0.2809 | 0.8433 | 1.6923 | 0.0186 | 0.185 |
| 145 | 6.48 | 0.2965 | 0.8619 | 1.7228 | 0.0145 | 0.182 |
| 146 | 6.53 | 0.3190 | 0.9340 | 1.8691 | 0.0134 | 0.168 |
| 147 | 6.59 | 0.3159 | 0.9042 | 1.8039 | 0.0108 | 0.174 |
| 148 | 6.63 | 0.3357 | 0.9689 | 1.9347 | 0.0197 | 0.161 |
| 149 | 6.65 | 0.3107 | 0.8679 | 1.7253 | 0.0099 | 0.181 |
| 150 | 6.68 | 0.3263 | 0.9161 | 1.8230 | 0.0135 | 0.171 |
| 151 | 6.75 | 0.3916 | 1.1491 | 2.2999 | 0.0111 | 0.137 |
| 152 | 6.76 | 0.3741 | 1.0861 | 2.1712 | 0.0084 | 0.145 |
| 153 | 6.84 | 0.3420 | 0.9884 | 1.9746 | 0.0124 | 0.159 |
| 154 | 6.85 | 0.3388 | 0.9592 | 1.9110 | 0.0145 | 0.163 |
| 155 | 6.88 | 0.3865 | 1.1000 | 2.1925 | 0.0168 | 0.143 |
| 156 | 6.96 | 0.3461 | 0.9963 | 1.9893 | 0.0140 | 0.158 |
| 157 | 6.99 | 0.4195 | 1.2021 | 2.3987 | 0.0161 | 0.131 |
| 158 | 7.06 | 0.3708 | 1.0668 | 2.1296 | 0.0176 | 0.147 |
| 159 | 7.13 | 0.5014 | 1.4773 | 2.9591 | 0.0197 | 0.106 |
| 160 | 7.21 | 0.4537 | 1.3529 | 2.7135 | 0.0419 | 0.114 |
| 161 | 7.33 | 0.3962 | 1.1348 | 2.2655 | 0.0307 | 0.137 |
| 162 | 7.35 | 0.3622 | 0.9821 | 1.9457 | 0.0215 | 0.159 |
| 163 | 7.43 | 0.3664 | 0.9909 | 1.9632 | 0.0357 | 0.155 |
| 164 | 7.49 | 0.3986 | 1.1167 | 2.2223 | 0.0209 | 0.140 |
| 165 | 7.53 | 0.5595 | 1.5640 | 3.1133 | 0.0313 | 0.0998 |
| 166 | 7.62 | 0.3735 | 1.0082 | 1.9966 | 0.0173 | 0.155 |
| 167 | 7.64 | 0.5250 | 1.5041 | 3.0041 | 0.0175 | 0.105 |
| 168 | 7.79 | 0.5125 | 1.3942 | 2.7644 | 0.0133 | 0.113 |
| 169 | 7.97 | 0.2178 | 0.5644 | 1.1115 | 0.0157 | 0.274 |
| 170 | 8.05 | 0.6031 | 1.6362 | 3.2439 | 0.0146 | 0.0964 |
| 171 | 8.11 | 0.2143 | 0.5659 | 1.1179 | 0.0044 | 0.279 |
| 172 | 8.19 | 0.4557 | 1.2170 | 2.4082 | 0.0147 | 0.129 |
| 173 | 8.24 | 0.5810 | 1.5662 | 3.1021 | 0.0287 | 0.0998 |
| 174 | 8.39 | 0.7284 | 2.0175 | 4.0106 | 0.0507 | 0.0770 |
| 175 | 8.58 | 0.6889 | 1.8330 | 3.6234 | 0.0453 | 0.0847 |
| 176 | 8.63 | 0.7551 | 1.9140 | 3.7599 | 0.0414 | 0.0814 |
| 177 | 8.71 | 0.3090 | 0.7815 | 1.5350 | 0.0388 | 0.194 |
| 178 | 8.97 | 0.6690 | 1.7676 | 3.4942 | 0.0213 | 0.0890 |
| 179 | 9.30 | 0.6457 | 1.5858 | 3.1009 | 0.0252 | 0.0988 |
| 180 | 9.53 | 0.6193 | 1.4702 | 2.8614 | 0.0264 | 0.106 |
| 181 | 9.62 | 0.7832 | 1.8941 | 3.6963 | 0.0506 | 0.0818 |
| 182 | 9.71 | 0.6901 | 1.6237 | 3.1558 | 0.0641 | 0.0943 |
| 183 | 9.89 | 0.8680 | 2.0241 | 3.9280 | 0.0177 | 0.0779 |
| 184 | 10.06 | 0.8341 | 1.9330 | 3.7477 | 0.0357 | 0.0808 |
| 185 | 10.18 | 0.8677 | 1.9914 | 3.8553 | 0.0039 | 0.0798 |
| 186 | 10.36 | 0.7911 | 1.7934 | 3.4656 | 0.0081 | 0.0883 |
| 187 | 10.49 | 0.6838 | 1.5688 | 3.0365 | 0.0162 | 0.100 |
| 188 | 10.68 | 0.6744 | 1.5300 | 2.9560 | 0.0672 | 0.0996 |
| 189 | 10.89 | 0.5421 | 1.2296 | 2.3747 | 0.0000 | 0.129 |
| 190 | 11.03 | 0.6069 | 1.3559 | 2.6124 | 0.1275 | 0.107 |
| 191 | 11.13 | 0.7621 | 1.6779 | 3.2262 | 0.0536 | 0.0919 |
| 192 | 11.50 | 0.7966 | 1.7736 | 3.4132 | 0.0976 | 0.0851 |

Over the whole mesh at 300 K, with the branches numbered by frequency and the means weighted by heat capacity:

| Branch | Mean THz | Heat capacity (kJ/(m³ K)) | Mean speed (km/s) | Mean width (THz) | Particle conductivity (mW/(m K)) |
| --- | --- | --- | --- | --- | --- |
| 1 | 0.81 | 11.3 | 1.001 | 0.3559 | 8.0 |
| 2 | 0.90 | 11.3 | 0.887 | 0.3807 | 8.1 |
| 3 | 1.03 | 11.3 | 0.467 | 0.4839 | 1.2 |
| 4 | 1.08 | 11.5 | 0.264 | 0.4961 | 0.2 |
| 5 | 1.13 | 11.5 | 0.258 | 0.4636 | 0.2 |
| 6 | 1.18 | 11.5 | 0.284 | 0.4217 | 0.2 |
| 7 | 1.24 | 11.5 | 0.316 | 0.3651 | 0.3 |
| 8 | 1.29 | 11.5 | 0.259 | 0.3827 | 0.1 |
| 9 | 1.35 | 11.5 | 0.291 | 0.3523 | 0.2 |
| 10 | 1.41 | 11.5 | 0.298 | 0.4032 | 0.2 |
| 11 | 1.48 | 11.5 | 0.344 | 0.4143 | 0.2 |
| 12 | 1.54 | 11.5 | 0.281 | 0.3952 | 0.2 |
| 13 | 1.59 | 11.5 | 0.392 | 0.3274 | 0.6 |
| 14 | 1.65 | 11.5 | 0.348 | 0.3214 | 0.3 |
| 15 | 1.70 | 11.5 | 0.265 | 0.3808 | 0.2 |
| 16 | 1.76 | 11.5 | 0.272 | 0.4462 | 0.2 |
| 17 | 1.81 | 11.5 | 0.277 | 0.5194 | 0.2 |
| 18 | 1.85 | 11.5 | 0.226 | 0.4975 | 0.1 |
| 19 | 1.90 | 11.5 | 0.273 | 0.5671 | 0.1 |
| 20 | 1.96 | 11.5 | 0.324 | 0.6306 | 0.2 |
| 21 | 2.01 | 11.5 | 0.341 | 0.5885 | 0.2 |
| 22 | 2.06 | 11.5 | 0.285 | 0.6554 | 0.1 |
| 23 | 2.11 | 11.5 | 0.308 | 0.6813 | 0.1 |
| 24 | 2.16 | 11.4 | 0.269 | 0.7322 | 0.1 |
| 25 | 2.21 | 11.4 | 0.272 | 0.7284 | 0.1 |
| 26 | 2.26 | 11.4 | 0.301 | 0.7327 | 0.1 |
| 27 | 2.31 | 11.4 | 0.288 | 0.7283 | 0.1 |
| 28 | 2.36 | 11.4 | 0.256 | 0.7654 | 0.1 |
| 29 | 2.41 | 11.4 | 0.330 | 0.7263 | 0.1 |
| 30 | 2.46 | 11.4 | 0.286 | 0.7499 | 0.1 |
| 31 | 2.50 | 11.4 | 0.323 | 0.6697 | 0.1 |
| 32 | 2.55 | 11.4 | 0.338 | 0.6376 | 0.1 |
| 33 | 2.60 | 11.4 | 0.271 | 0.6892 | 0.1 |
| 34 | 2.64 | 11.4 | 0.308 | 0.6904 | 0.1 |
| 35 | 2.69 | 11.4 | 0.260 | 0.6368 | 0.1 |
| 36 | 2.73 | 11.4 | 0.298 | 0.6753 | 0.1 |
| 37 | 2.77 | 11.4 | 0.285 | 0.6867 | 0.1 |
| 38 | 2.81 | 11.4 | 0.233 | 0.6998 | 0.1 |
| 39 | 2.85 | 11.4 | 0.274 | 0.6961 | 0.1 |
| 40 | 2.90 | 11.4 | 0.293 | 0.6921 | 0.1 |
| 41 | 2.95 | 11.4 | 0.306 | 0.7436 | 0.1 |
| 42 | 2.98 | 11.3 | 0.278 | 0.6845 | 0.1 |
| 43 | 3.03 | 11.3 | 0.304 | 0.6942 | 0.1 |
| 44 | 3.07 | 11.3 | 0.279 | 0.6840 | 0.1 |
| 45 | 3.11 | 11.3 | 0.295 | 0.6529 | 0.1 |
| 46 | 3.14 | 11.3 | 0.305 | 0.6889 | 0.1 |
| 47 | 3.19 | 11.3 | 0.235 | 0.6555 | 0.1 |
| 48 | 3.22 | 11.3 | 0.282 | 0.6276 | 0.1 |
| 49 | 3.26 | 11.3 | 0.273 | 0.6669 | 0.1 |
| 50 | 3.29 | 11.3 | 0.292 | 0.6674 | 0.1 |
| 51 | 3.33 | 11.3 | 0.273 | 0.6499 | 0.1 |
| 52 | 3.37 | 11.3 | 0.237 | 0.6583 | 0.1 |
| 53 | 3.41 | 11.3 | 0.233 | 0.6483 | 0.1 |
| 54 | 3.44 | 11.3 | 0.282 | 0.6274 | 0.1 |
| 55 | 3.47 | 11.3 | 0.242 | 0.6333 | 0.1 |
| 56 | 3.51 | 11.3 | 0.246 | 0.6556 | 0.1 |
| 57 | 3.55 | 11.3 | 0.273 | 0.6332 | 0.1 |
| 58 | 3.58 | 11.3 | 0.251 | 0.6178 | 0.1 |
| 59 | 3.61 | 11.2 | 0.278 | 0.6075 | 0.1 |
| 60 | 3.65 | 11.2 | 0.245 | 0.6031 | 0.1 |
| 61 | 3.68 | 11.2 | 0.250 | 0.6387 | 0.1 |
| 62 | 3.72 | 11.2 | 0.254 | 0.6275 | 0.1 |
| 63 | 3.76 | 11.2 | 0.271 | 0.5937 | 0.1 |
| 64 | 3.79 | 11.2 | 0.257 | 0.6175 | 0.1 |
| 65 | 3.83 | 11.2 | 0.275 | 0.6079 | 0.1 |
| 66 | 3.87 | 11.2 | 0.281 | 0.6185 | 0.1 |
| 67 | 3.91 | 11.2 | 0.275 | 0.6072 | 0.1 |
| 68 | 3.95 | 11.2 | 0.245 | 0.6048 | 0.1 |
| 69 | 3.99 | 11.2 | 0.301 | 0.6248 | 0.1 |
| 70 | 4.03 | 11.2 | 0.304 | 0.6480 | 0.1 |
| 71 | 4.06 | 11.2 | 0.243 | 0.6454 | 0.1 |
| 72 | 4.09 | 11.2 | 0.269 | 0.6337 | 0.1 |
| 73 | 4.12 | 11.2 | 0.274 | 0.6599 | 0.1 |
| 74 | 4.16 | 11.1 | 0.271 | 0.6631 | 0.1 |
| 75 | 4.19 | 11.1 | 0.269 | 0.7088 | 0.1 |
| 76 | 4.23 | 11.1 | 0.316 | 0.7281 | 0.1 |
| 77 | 4.26 | 11.1 | 0.246 | 0.7452 | 0.1 |
| 78 | 4.29 | 11.1 | 0.272 | 0.7348 | 0.1 |
| 79 | 4.32 | 11.1 | 0.243 | 0.7180 | 0.1 |
| 80 | 4.35 | 11.1 | 0.282 | 0.7317 | 0.1 |
| 81 | 4.38 | 11.1 | 0.224 | 0.7774 | 0.1 |
| 82 | 4.41 | 11.1 | 0.217 | 0.7724 | 0.1 |
| 83 | 4.44 | 11.1 | 0.244 | 0.7856 | 0.1 |
| 84 | 4.47 | 11.1 | 0.254 | 0.7916 | 0.1 |
| 85 | 4.50 | 11.1 | 0.218 | 0.7848 | 0.0 |
| 86 | 4.53 | 11.1 | 0.240 | 0.7824 | 0.1 |
| 87 | 4.57 | 11.1 | 0.190 | 0.7931 | 0.0 |
| 88 | 4.59 | 11.1 | 0.231 | 0.7948 | 0.1 |
| 89 | 4.62 | 11.0 | 0.228 | 0.7489 | 0.1 |
| 90 | 4.65 | 11.0 | 0.242 | 0.8204 | 0.1 |
| 91 | 4.68 | 11.0 | 0.233 | 0.7704 | 0.1 |
| 92 | 4.72 | 11.0 | 0.229 | 0.7974 | 0.1 |
| 93 | 4.75 | 11.0 | 0.201 | 0.8228 | 0.0 |
| 94 | 4.78 | 11.0 | 0.225 | 0.8466 | 0.0 |
| 95 | 4.81 | 11.0 | 0.223 | 0.8045 | 0.0 |
| 96 | 4.85 | 11.0 | 0.190 | 0.8023 | 0.0 |
| 97 | 4.87 | 11.0 | 0.189 | 0.8416 | 0.0 |
| 98 | 4.91 | 11.0 | 0.195 | 0.8593 | 0.0 |
| 99 | 4.94 | 11.0 | 0.194 | 0.8104 | 0.0 |
| 100 | 4.97 | 11.0 | 0.218 | 0.8304 | 0.0 |
| 101 | 4.99 | 11.0 | 0.181 | 0.8265 | 0.0 |
| 102 | 5.03 | 11.0 | 0.234 | 0.8317 | 0.1 |
| 103 | 5.06 | 11.0 | 0.228 | 0.7999 | 0.1 |
| 104 | 5.09 | 10.9 | 0.176 | 0.7848 | 0.0 |
| 105 | 5.12 | 10.9 | 0.191 | 0.8062 | 0.0 |
| 106 | 5.15 | 10.9 | 0.233 | 0.8055 | 0.1 |
| 107 | 5.18 | 10.9 | 0.195 | 0.8461 | 0.0 |
| 108 | 5.21 | 10.9 | 0.199 | 0.8103 | 0.0 |
| 109 | 5.24 | 10.9 | 0.246 | 0.7602 | 0.1 |
| 110 | 5.28 | 10.9 | 0.223 | 0.7780 | 0.0 |
| 111 | 5.31 | 10.9 | 0.215 | 0.8257 | 0.0 |
| 112 | 5.34 | 10.9 | 0.214 | 0.7935 | 0.0 |
| 113 | 5.37 | 10.9 | 0.215 | 0.8355 | 0.0 |
| 114 | 5.40 | 10.9 | 0.183 | 0.8457 | 0.0 |
| 115 | 5.43 | 10.9 | 0.193 | 0.8794 | 0.0 |
| 116 | 5.46 | 10.9 | 0.205 | 0.8249 | 0.0 |
| 117 | 5.49 | 10.8 | 0.233 | 0.8498 | 0.0 |
| 118 | 5.53 | 10.8 | 0.177 | 0.8600 | 0.0 |
| 119 | 5.56 | 10.8 | 0.176 | 0.8639 | 0.0 |
| 120 | 5.60 | 10.8 | 0.158 | 0.8423 | 0.0 |
| 121 | 5.63 | 10.8 | 0.185 | 0.8342 | 0.0 |
| 122 | 5.67 | 10.8 | 0.182 | 0.8644 | 0.0 |
| 123 | 5.70 | 10.8 | 0.159 | 0.8140 | 0.0 |
| 124 | 5.73 | 10.8 | 0.172 | 0.8614 | 0.0 |
| 125 | 5.76 | 10.8 | 0.197 | 0.8530 | 0.0 |
| 126 | 5.80 | 10.8 | 0.183 | 0.9036 | 0.0 |
| 127 | 5.84 | 10.8 | 0.153 | 0.9365 | 0.0 |
| 128 | 5.87 | 10.7 | 0.227 | 0.9302 | 0.0 |
| 129 | 5.90 | 10.7 | 0.164 | 0.9980 | 0.0 |
| 130 | 5.93 | 10.7 | 0.147 | 0.9166 | 0.0 |
| 131 | 5.96 | 10.7 | 0.199 | 0.8929 | 0.0 |
| 132 | 6.00 | 10.7 | 0.204 | 0.9602 | 0.0 |
| 133 | 6.03 | 10.7 | 0.183 | 0.9391 | 0.0 |
| 134 | 6.07 | 10.7 | 0.219 | 1.0394 | 0.0 |
| 135 | 6.10 | 10.7 | 0.258 | 1.0276 | 0.0 |
| 136 | 6.13 | 10.7 | 0.196 | 1.0746 | 0.0 |
| 137 | 6.17 | 10.7 | 0.214 | 1.0406 | 0.0 |
| 138 | 6.20 | 10.7 | 0.196 | 1.0167 | 0.0 |
| 139 | 6.25 | 10.6 | 0.238 | 0.9479 | 0.0 |
| 140 | 6.30 | 10.6 | 0.225 | 0.9186 | 0.0 |
| 141 | 6.34 | 10.6 | 0.194 | 0.9303 | 0.0 |
| 142 | 6.39 | 10.6 | 0.209 | 0.9732 | 0.0 |
| 143 | 6.43 | 10.6 | 0.187 | 0.9772 | 0.0 |
| 144 | 6.46 | 10.6 | 0.218 | 0.9717 | 0.0 |
| 145 | 6.51 | 10.6 | 0.186 | 0.9749 | 0.0 |
| 146 | 6.56 | 10.6 | 0.194 | 0.9973 | 0.0 |
| 147 | 6.61 | 10.5 | 0.203 | 1.0129 | 0.0 |
| 148 | 6.64 | 10.5 | 0.217 | 1.0904 | 0.0 |
| 149 | 6.68 | 10.5 | 0.230 | 1.0502 | 0.0 |
| 150 | 6.72 | 10.5 | 0.248 | 1.0898 | 0.0 |
| 151 | 6.78 | 10.5 | 0.271 | 1.1351 | 0.1 |
| 152 | 6.83 | 10.5 | 0.214 | 1.1276 | 0.0 |
| 153 | 6.88 | 10.5 | 0.260 | 1.0874 | 0.0 |
| 154 | 6.93 | 10.4 | 0.275 | 1.0824 | 0.1 |
| 155 | 6.97 | 10.4 | 0.253 | 1.1144 | 0.0 |
| 156 | 7.03 | 10.4 | 0.242 | 1.1422 | 0.0 |
| 157 | 7.08 | 10.4 | 0.241 | 1.1185 | 0.0 |
| 158 | 7.15 | 10.4 | 0.240 | 1.2119 | 0.0 |
| 159 | 7.21 | 10.4 | 0.267 | 1.2052 | 0.0 |
| 160 | 7.27 | 10.3 | 0.290 | 1.2041 | 0.0 |
| 161 | 7.35 | 10.3 | 0.261 | 1.1809 | 0.0 |
| 162 | 7.41 | 10.3 | 0.247 | 1.1176 | 0.0 |
| 163 | 7.47 | 10.3 | 0.257 | 1.1392 | 0.0 |
| 164 | 7.54 | 10.3 | 0.189 | 1.1309 | 0.0 |
| 165 | 7.65 | 10.2 | 0.273 | 1.2244 | 0.0 |
| 166 | 7.73 | 10.2 | 0.375 | 1.2483 | 0.1 |
| 167 | 7.81 | 10.2 | 0.339 | 1.3668 | 0.1 |
| 168 | 7.91 | 10.1 | 0.340 | 1.2903 | 0.1 |
| 169 | 7.99 | 10.1 | 0.277 | 1.0617 | 0.1 |
| 170 | 8.07 | 10.1 | 0.220 | 1.2226 | 0.0 |
| 171 | 8.15 | 10.1 | 0.301 | 1.0477 | 0.1 |
| 172 | 8.23 | 10.0 | 0.376 | 1.5386 | 0.1 |
| 173 | 8.44 | 10.0 | 0.424 | 2.0500 | 0.1 |
| 174 | 8.56 | 9.9 | 0.428 | 1.8307 | 0.1 |
| 175 | 8.66 | 9.9 | 0.328 | 1.5017 | 0.0 |
| 176 | 8.74 | 9.8 | 0.452 | 1.6252 | 0.1 |
| 177 | 8.89 | 9.8 | 0.424 | 1.7880 | 0.1 |
| 178 | 9.05 | 9.7 | 0.589 | 1.9861 | 0.1 |
| 179 | 9.24 | 9.7 | 0.602 | 1.8900 | 0.1 |
| 180 | 9.43 | 9.6 | 0.700 | 1.8131 | 0.2 |
| 181 | 9.58 | 9.5 | 0.470 | 1.8345 | 0.1 |
| 182 | 9.72 | 9.5 | 0.630 | 1.9301 | 0.1 |
| 183 | 9.96 | 9.4 | 0.654 | 1.8924 | 0.2 |
| 184 | 10.10 | 9.3 | 0.572 | 1.9818 | 0.1 |
| 185 | 10.27 | 9.3 | 0.609 | 1.8440 | 0.1 |
| 186 | 10.42 | 9.2 | 0.522 | 1.8407 | 0.1 |
| 187 | 10.57 | 9.2 | 0.506 | 1.7594 | 0.1 |
| 188 | 10.69 | 9.1 | 0.590 | 1.6768 | 0.1 |
| 189 | 11.04 | 9.0 | 0.396 | 1.6256 | 0.1 |
| 190 | 11.18 | 8.9 | 0.588 | 1.5766 | 0.1 |
| 191 | 11.39 | 8.8 | 1.051 | 1.5266 | 0.5 |
| 192 | 11.63 | 8.7 | 0.971 | 1.7798 | 0.4 |

The heat capacity comes to 2.08 MJ/(m³ K), and the last column to 0.0330 W/(m K). The mean mode moves at 0.29 km/s and has a width of 0.87 THz, against a mean spacing between branches of 12.02/192 = 0.063 THz. Weighted by the particle conductivity, the median speed is 1.52 km/s, the median lifetime 0.63 ps and the median mean free path 0.95 nm.

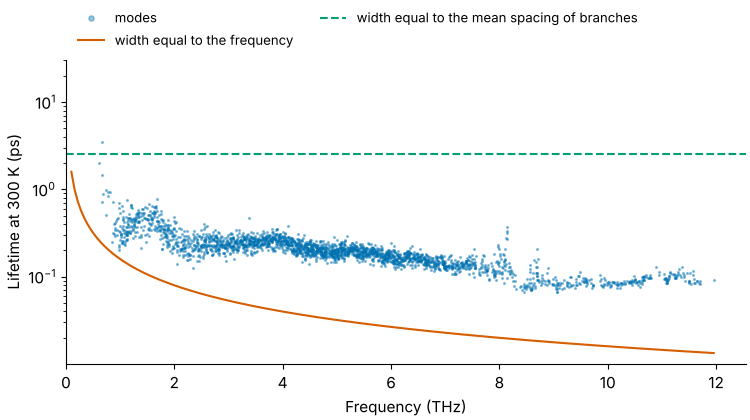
The lifetimes at 300 K of 2,500 modes of ordering F2-210, picked at random from the mesh's distinct wave vectors. Modes below the dashed line overlap their neighbours, as do some above it where branches crowd. Below the solid line a mode would hardly oscillate, and none of those drawn lies there.

#### The conductivity

Conductivities are in W/(m K). x, y and z are the Cartesian axes in which the conventional cell's unit vectors are a = (1.000, −0.001, 0.003), b = (0.263, 0.965, 0.001), c = (0.201, 0.336, 0.920).

| T (K) | xx | yy | zz | yz | xz | xy | Mean as particles | Mean between branches | Mean in total | Width ÷ frequency, capped at 100%, mean by heat capacity |
| --- | --- | --- | --- | --- | --- | --- | --- | --- | --- | --- |
| 50 | 0.361 | 0.454 | 0.357 | 0.000 | 0.003 | −0.007 | 0.204 | 0.186 | 0.391 | 3.1% |
| 100 | 0.491 | 0.586 | 0.459 | 0.001 | −0.015 | 0.017 | 0.094 | 0.418 | 0.512 | 6.5% |
| 150 | 0.567 | 0.656 | 0.523 | 0.002 | −0.018 | 0.022 | 0.063 | 0.518 | 0.582 | 9.8% |
| 200 | 0.596 | 0.677 | 0.549 | 0.002 | −0.018 | 0.022 | 0.048 | 0.559 | 0.607 | 13.0% |
| 300 | 0.600 | 0.669 | 0.557 | 0.003 | −0.015 | 0.021 | 0.033 | 0.576 | 0.609 | 19.5% |
| 400 | 0.583 | 0.642 | 0.546 | 0.003 | −0.013 | 0.020 | 0.025 | 0.565 | 0.590 | 26.0% |
| 500 | 0.560 | 0.613 | 0.529 | 0.003 | −0.011 | 0.018 | 0.020 | 0.547 | 0.568 | 32.5% |
| 600 | 0.537 | 0.586 | 0.512 | 0.002 | −0.009 | 0.017 | 0.017 | 0.528 | 0.545 | 38.8% |
| 750 | 0.504 | 0.548 | 0.485 | 0.002 | −0.007 | 0.015 | 0.014 | 0.499 | 0.512 | 48.1% |
| 900 | 0.474 | 0.513 | 0.460 | 0.001 | −0.006 | 0.014 | 0.011 | 0.471 | 0.483 | 56.8% |

At 300 K the principal values are 0.551, 0.600 and 0.675, and the terms between branches give 95% of the mean. From 300 to 600 K the mean goes as T to the power −0.16, where particles with a classical heat capacity would give −1. The value at 50 K hangs on few modes, and is the least sure.

With the heat capacity C, the mean conductivity gives the diffusivity κ/C, which sets how fast a change of temperature spreads, and the effusivity √(κC), which sets how much heat a surface takes up.

| T (K) | κ (W/(m K)) | C (MJ/(m³ K)) | Diffusivity (mm²/s) | Effusivity (W √s/(m² K)) |
| --- | --- | --- | --- | --- |
| 100 | 0.512 | 1.40 | 0.366 | 850 |
| 300 | 0.609 | 2.08 | 0.293 | 1130 |
| 600 | 0.545 | 2.18 | 0.250 | 1090 |

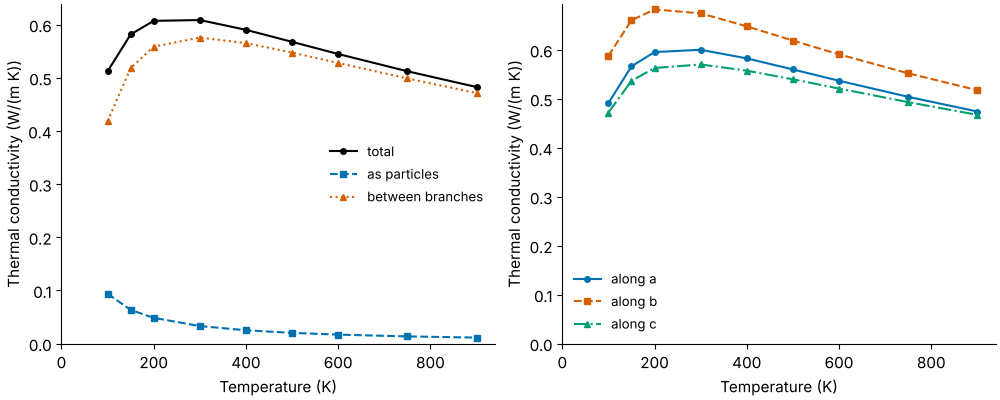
The lattice's thermal conductivity of ordering F2-210, from the first run (on a mesh, with Lorentzian lines), as the mean over directions with its two parts (left), and in total along the conventional cell's axes (right).

#### Which phonons carry it

| Frequency (THz) | Particle conductivity at 300 K (mW/(m K)) |
| --- | --- |
| 0.00 to 0.60 | 2.6 |
| 0.60 to 1.20 | 15.1 |
| 1.20 to 1.79 | 2.6 |
| 1.79 to 2.39 | 1.5 |
| 2.39 to 2.99 | 1.4 |
| 2.99 to 3.59 | 1.5 |
| 3.59 to 4.18 | 1.5 |
| 4.18 to 4.78 | 1.1 |
| 4.78 to 5.38 | 0.8 |
| 5.38 to 5.98 | 0.5 |
| 5.98 to 6.58 | 0.5 |
| 6.58 to 7.17 | 0.5 |
| 7.17 to 7.77 | 0.4 |
| 7.77 to 8.37 | 0.3 |
| 8.37 to 8.97 | 0.3 |
| 8.97 to 9.57 | 0.5 |
| 9.57 to 10.16 | 0.5 |
| 10.16 to 10.76 | 0.4 |
| 10.76 to 11.36 | 0.5 |
| 11.36 to 11.96 | 0.6 |

| Mean free path up to (nm) | Share of the particle conductivity |
| --- | --- |
| 0.030 | 1.2% |
| 0.060 | 10.4% |
| 0.12 | 30.2% |
| 0.24 | 42.1% |
| 0.48 | 47.2% |
| 0.96 | 49.5% |
| 1.9 | 62.3% |
| 3.9 | 74.5% |

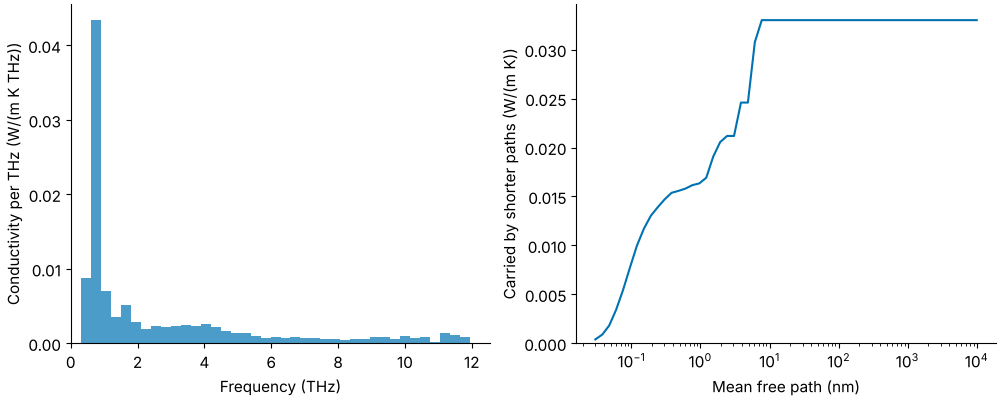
Which phonons of ordering F2-210 carry the particle part of the conductivity at 300 K, by frequency (left) and accumulated over mean free path (right). Half of it comes from under 1.0 THz, and half from paths shorter than 0.95 nm.

Walls a distance L apart add a rate of about v/L to each mode. This is the mean conductivity with them, taking the terms between branches as unchanged, beside that of an isotopically pure crystal.

| T (K) | Large crystal | L = 10 nm | L = 30 nm | L = 100 nm | L = 1,000 nm | No isotopes |
| --- | --- | --- | --- | --- | --- | --- |
| 100 | 0.512 | 0.479 | 0.494 | 0.505 | 0.511 | 0.513 |
| 300 | 0.609 | 0.604 | 0.607 | 0.608 | 0.609 | 0.609 |
| 600 | 0.545 | 0.543 | 0.544 | 0.545 | 0.545 | 0.545 |

#### Convergence

At 300 K, as means over directions in W/(m K):

| Run | Wave vectors | Range of the constants (Å) | As particles | Between branches | Total |
| --- | --- | --- | --- | --- | --- |
| Main | 48 | 5.65 | 0.033 | 0.576 | 0.609 |
| Coarser mesh | 27 | 5.65 | 0.032 | 0.570 | 0.602 |
| Coarser mesh and shorter range | 27 | 4.63 | 0.032 | 0.571 | 0.603 |

The bar below also uses the test against r²SCAN+rVV10 that was made for the thermal expansion, in which the potential's harmonic forces were 0.99 times DFT's, and its anharmonic ones 1.02 times.

The runs' differences give an error bar on the mean at 300 K. Where the finer mesh gives more, what a mesh misses is taken to go as its spacing. The particle part goes as the harmonic constants to the power 3.5, over the square of the cubic ones, and the coherence roughly as the root of the harmonic ones. Scaling each set to match DFT's forces gives the last two rows.

| Source | Arithmetic | Change (W/(m K)) |
| --- | --- | --- |
| Mesh, carried on to an endless one | (0.609 − 0.602)/(∛(48/27) − 1) | 0.033 |
| Range of the constants | 0.603 − 0.602 | 0.001 |
| The potential against DFT, in the particle part | 0.033 × (1.02²/0.99^3.5 − 1) | 0.003 |
| The potential against DFT, in the coherence | 0.576 × (1/√0.99 − 1) | 0.003 |

The root of the sum of their squares is 0.033 W/(m K).

A finite mesh misses the longest sound waves, and relaxation times treat collisions that keep the crystal momentum as if they resisted the flow. Both tend to make the value too low, and leaving out four-phonon scattering and defects makes it too high.

### Ordering F2-1

The structure (64 atoms in the primitive cell) is at rest in the potential, and its harmonic constants come from a supercell of 2240 atoms.

#### How anharmonic it is

Six supercells were drawn at each temperature from the harmonic phonons' own distribution of displacements, with zero-point motion and without modes under 0.3 THz. The measure is the rms of the force that the harmonic constants miss, over the rms of the whole force. The test's supercell is smaller than the phonons', and has harmonic constants of its own. Perturbation theory is taken here to be rough where that passes 0.4.

| T (K) | All atoms | Li | Na | Cl | K | Cu | Ag |
| --- | --- | --- | --- | --- | --- | --- | --- |
| 100 | 0.375 | 0.421 | 0.264 | 0.371 | 0.264 | 0.351 | 0.328 |
| 300 | 0.574 | 0.577 | 0.377 | 0.556 | 0.339 | 0.777 | 0.473 |
| 600 | 0.939 | 0.828 | 0.644 | 0.931 | 0.505 | 0.987 | 0.652 |

#### Third-order force constants

Each atom of the primitive cell was moved by ±0.03 Å along each axis, together with each atom within 6.08 Å of it, in a supercell of 192 atoms. That took 117,792 supercells. From the force F on a third atom, Φ = −[F(+,+) − F(+,−) − F(−,+) + F(−,−)]/(4h²), where h is the step. The constants were kept for the 78,820 ordered sets of three atoms, the first in the primitive cell, that all lie within that range of one another. They should not depend on the order of the three, and averaging over the orders changed them by 3.43%. They should also sum to zero over any one atom, since moving the whole crystal costs nothing. The cut-off breaks that rule slightly, and restoring it changed them by 1.27%.

#### Widths

A mode decays into two others, or merges with one, at a rate given by the golden rule, and its width is that rate over 2π. The sum runs over a mesh of 48 wave vectors, of which 26 are distinct, with tetrahedra for the conservation of energy. Natural isotopes add a width that doesn't depend on temperature. Widths here are full widths in THz, and a lifetime is τ = 1/(2π × width). These are the optical modes at Γ. The rule fails for a mode that is wider than its frequency, and overstates the isotopes' width in a flat branch. No separate long-range electric term is added to the phonons, so the splitting of longitudinal from transverse optical modes is missing at Γ and rough near it.

| Mode | THz | Width at 100 K | 300 K | 600 K | From isotopes | Lifetime at 300 K (ps) |
| --- | --- | --- | --- | --- | --- | --- |
| 4 | 0.80 | 0.0792 | 0.2642 | 0.5347 | 0.0001 | 0.602 |
| 5 | 0.82 | 0.1023 | 0.3376 | 0.6827 | 0.0003 | 0.471 |
| 6 | 0.94 | 0.0602 | 0.2013 | 0.4077 | 0.0003 | 0.790 |
| 7 | 1.07 | 0.1092 | 0.3531 | 0.7121 | 0.0003 | 0.450 |
| 8 | 1.25 | 0.1248 | 0.4173 | 0.8447 | 0.0005 | 0.381 |
| 9 | 1.27 | 0.1123 | 0.3781 | 0.7660 | 0.0006 | 0.420 |
| 10 | 1.40 | 0.0740 | 0.2551 | 0.5184 | 0.0004 | 0.623 |
| 11 | 1.44 | 0.0653 | 0.2194 | 0.4446 | 0.0003 | 0.724 |
| 12 | 1.48 | 0.0848 | 0.2959 | 0.6026 | 0.0005 | 0.537 |
| 13 | 1.53 | 0.0635 | 0.2210 | 0.4496 | 0.0006 | 0.718 |
| 14 | 1.59 | 0.0539 | 0.2034 | 0.4175 | 0.0007 | 0.780 |
| 15 | 1.67 | 0.0604 | 0.2154 | 0.4394 | 0.0007 | 0.736 |
| 16 | 1.69 | 0.1788 | 0.5938 | 1.2018 | 0.0012 | 0.267 |
| 17 | 1.78 | 0.1459 | 0.4737 | 0.9565 | 0.0011 | 0.335 |
| 18 | 1.80 | 0.0460 | 0.1594 | 0.3243 | 0.0003 | 0.996 |
| 19 | 1.86 | 0.0849 | 0.2870 | 0.5824 | 0.0005 | 0.554 |
| 20 | 1.90 | 0.0988 | 0.3478 | 0.7083 | 0.0011 | 0.456 |
| 21 | 1.92 | 0.1132 | 0.3702 | 0.7486 | 0.0005 | 0.429 |
| 22 | 2.02 | 0.1703 | 0.5505 | 1.1113 | 0.0007 | 0.289 |
| 23 | 2.11 | 0.1020 | 0.3621 | 0.7392 | 0.0007 | 0.439 |
| 24 | 2.15 | 0.1372 | 0.4659 | 0.9461 | 0.0006 | 0.341 |
| 25 | 2.22 | 0.1029 | 0.3732 | 0.7631 | 0.0007 | 0.426 |
| 26 | 2.39 | 0.1152 | 0.4350 | 0.8944 | 0.0023 | 0.364 |
| 27 | 2.41 | 0.1270 | 0.4476 | 0.9125 | 0.0007 | 0.355 |
| 28 | 2.43 | 0.1292 | 0.4428 | 0.8997 | 0.0007 | 0.359 |
| 29 | 2.51 | 0.1645 | 0.5701 | 1.1615 | 0.0015 | 0.278 |
| 30 | 2.56 | 0.1267 | 0.4709 | 0.9657 | 0.0019 | 0.337 |
| 31 | 2.63 | 0.1050 | 0.4052 | 0.8350 | 0.0016 | 0.391 |
| 32 | 2.69 | 0.1005 | 0.3549 | 0.7243 | 0.0019 | 0.446 |
| 33 | 2.73 | 0.1221 | 0.4182 | 0.8506 | 0.0013 | 0.379 |
| 34 | 2.76 | 0.1100 | 0.4176 | 0.8585 | 0.0022 | 0.379 |
| 35 | 2.79 | 0.1120 | 0.3986 | 0.8139 | 0.0014 | 0.398 |
| 36 | 2.82 | 0.1206 | 0.4353 | 0.8910 | 0.0018 | 0.364 |
| 37 | 2.95 | 0.1382 | 0.4938 | 1.0087 | 0.0014 | 0.321 |
| 38 | 2.95 | 0.1805 | 0.6254 | 1.2739 | 0.0024 | 0.253 |
| 39 | 2.97 | 0.1535 | 0.5293 | 1.0779 | 0.0025 | 0.299 |
| 40 | 2.99 | 0.1297 | 0.4668 | 0.9547 | 0.0017 | 0.340 |
| 41 | 3.03 | 0.1150 | 0.4329 | 0.8904 | 0.0025 | 0.366 |
| 42 | 3.08 | 0.0872 | 0.3324 | 0.6852 | 0.0017 | 0.476 |
| 43 | 3.15 | 0.1344 | 0.5089 | 1.0488 | 0.0023 | 0.311 |
| 44 | 3.16 | 0.1003 | 0.3602 | 0.7366 | 0.0022 | 0.439 |
| 45 | 3.20 | 0.1369 | 0.4769 | 0.9719 | 0.0025 | 0.332 |
| 46 | 3.27 | 0.1213 | 0.4387 | 0.8991 | 0.0026 | 0.361 |
| 47 | 3.30 | 0.1190 | 0.4189 | 0.8555 | 0.0026 | 0.378 |
| 48 | 3.35 | 0.1378 | 0.5063 | 1.0392 | 0.0027 | 0.313 |
| 49 | 3.37 | 0.1391 | 0.4810 | 0.9796 | 0.0031 | 0.329 |
| 50 | 3.42 | 0.0690 | 0.2499 | 0.5120 | 0.0025 | 0.631 |
| 51 | 3.45 | 0.1117 | 0.3917 | 0.7990 | 0.0025 | 0.404 |
| 52 | 3.48 | 0.1994 | 0.6675 | 1.3542 | 0.0041 | 0.237 |
| 53 | 3.50 | 0.0894 | 0.3196 | 0.6534 | 0.0044 | 0.491 |
| 54 | 3.55 | 0.1223 | 0.4242 | 0.8644 | 0.0029 | 0.373 |
| 55 | 3.55 | 0.1493 | 0.5171 | 1.0534 | 0.0016 | 0.307 |
| 56 | 3.59 | 0.0749 | 0.2688 | 0.5497 | 0.0024 | 0.587 |
| 57 | 3.64 | 0.1439 | 0.4972 | 1.0125 | 0.0056 | 0.317 |
| 58 | 3.69 | 0.0991 | 0.3463 | 0.7069 | 0.0029 | 0.456 |
| 59 | 3.71 | 0.0938 | 0.3206 | 0.6519 | 0.0033 | 0.491 |
| 60 | 3.73 | 0.0708 | 0.2566 | 0.5257 | 0.0029 | 0.613 |
| 61 | 3.77 | 0.1306 | 0.4431 | 0.9002 | 0.0035 | 0.356 |
| 62 | 3.78 | 0.1111 | 0.3854 | 0.7858 | 0.0042 | 0.408 |
| 63 | 3.82 | 0.0942 | 0.3237 | 0.6590 | 0.0020 | 0.489 |
| 64 | 3.87 | 0.1857 | 0.6167 | 1.2505 | 0.0031 | 0.257 |
| 65 | 3.89 | 0.1481 | 0.4965 | 1.0077 | 0.0036 | 0.318 |
| 66 | 3.93 | 0.1205 | 0.4106 | 0.8355 | 0.0059 | 0.382 |
| 67 | 3.95 | 0.1006 | 0.3379 | 0.6862 | 0.0040 | 0.465 |
| 68 | 3.99 | 0.1363 | 0.4751 | 0.9693 | 0.0037 | 0.332 |
| 69 | 4.07 | 0.1530 | 0.5135 | 1.0422 | 0.0035 | 0.308 |
| 70 | 4.08 | 0.1831 | 0.5953 | 1.2041 | 0.0035 | 0.266 |
| 71 | 4.11 | 0.1825 | 0.6016 | 1.2189 | 0.0045 | 0.263 |
| 72 | 4.15 | 0.2169 | 0.7070 | 1.4295 | 0.0071 | 0.223 |
| 73 | 4.18 | 0.1871 | 0.6205 | 1.2572 | 0.0036 | 0.255 |
| 74 | 4.24 | 0.1351 | 0.4460 | 0.9038 | 0.0049 | 0.353 |
| 75 | 4.30 | 0.1426 | 0.4688 | 0.9501 | 0.0030 | 0.337 |
| 76 | 4.32 | 0.1870 | 0.6171 | 1.2512 | 0.0051 | 0.256 |
| 77 | 4.34 | 0.2054 | 0.6690 | 1.3535 | 0.0044 | 0.236 |
| 78 | 4.36 | 0.1560 | 0.5216 | 1.0591 | 0.0057 | 0.302 |
| 79 | 4.39 | 0.1929 | 0.6343 | 1.2849 | 0.0058 | 0.249 |
| 80 | 4.44 | 0.1366 | 0.4603 | 0.9351 | 0.0058 | 0.341 |
| 81 | 4.46 | 0.1516 | 0.4960 | 1.0039 | 0.0047 | 0.318 |
| 82 | 4.49 | 0.1194 | 0.3966 | 0.8048 | 0.0071 | 0.394 |
| 83 | 4.54 | 0.1347 | 0.4473 | 0.9073 | 0.0069 | 0.350 |
| 84 | 4.56 | 0.1613 | 0.5351 | 1.0854 | 0.0075 | 0.293 |
| 85 | 4.58 | 0.1555 | 0.5075 | 1.0273 | 0.0067 | 0.310 |
| 86 | 4.60 | 0.1453 | 0.4642 | 0.9370 | 0.0047 | 0.339 |
| 87 | 4.62 | 0.2209 | 0.7145 | 1.4452 | 0.0078 | 0.220 |
| 88 | 4.67 | 0.1669 | 0.5602 | 1.1383 | 0.0115 | 0.278 |
| 89 | 4.70 | 0.1724 | 0.5696 | 1.1549 | 0.0083 | 0.275 |
| 90 | 4.74 | 0.1249 | 0.4133 | 0.8386 | 0.0063 | 0.379 |
| 91 | 4.77 | 0.1904 | 0.6382 | 1.2966 | 0.0087 | 0.246 |
| 92 | 4.80 | 0.2315 | 0.7767 | 1.5786 | 0.0093 | 0.202 |
| 93 | 4.85 | 0.2030 | 0.6432 | 1.2980 | 0.0072 | 0.245 |
| 94 | 4.87 | 0.2005 | 0.6486 | 1.3115 | 0.0105 | 0.241 |
| 95 | 4.88 | 0.1999 | 0.6310 | 1.2720 | 0.0042 | 0.251 |
| 96 | 4.89 | 0.1889 | 0.6058 | 1.2245 | 0.0121 | 0.258 |
| 97 | 4.92 | 0.1763 | 0.5708 | 1.1547 | 0.0087 | 0.275 |
| 98 | 4.93 | 0.2051 | 0.6565 | 1.3266 | 0.0085 | 0.239 |
| 99 | 5.01 | 0.2095 | 0.6811 | 1.3789 | 0.0155 | 0.228 |
| 100 | 5.02 | 0.2258 | 0.7222 | 1.4600 | 0.0110 | 0.217 |
| 101 | 5.05 | 0.2089 | 0.6857 | 1.3900 | 0.0218 | 0.225 |
| 102 | 5.09 | 0.2234 | 0.6986 | 1.4074 | 0.0101 | 0.225 |
| 103 | 5.11 | 0.1869 | 0.5932 | 1.1976 | 0.0077 | 0.265 |
| 104 | 5.12 | 0.2887 | 0.8918 | 1.7944 | 0.0078 | 0.177 |
| 105 | 5.19 | 0.2444 | 0.7831 | 1.5830 | 0.0093 | 0.201 |
| 106 | 5.19 | 0.2122 | 0.6697 | 1.3510 | 0.0083 | 0.235 |
| 107 | 5.20 | 0.1897 | 0.6066 | 1.2257 | 0.0088 | 0.259 |
| 108 | 5.23 | 0.2291 | 0.7226 | 1.4577 | 0.0094 | 0.217 |
| 109 | 5.25 | 0.1735 | 0.5711 | 1.1585 | 0.0157 | 0.271 |
| 110 | 5.29 | 0.2268 | 0.7131 | 1.4383 | 0.0109 | 0.220 |
| 111 | 5.33 | 0.2212 | 0.7087 | 1.4327 | 0.0148 | 0.220 |
| 112 | 5.35 | 0.2052 | 0.6576 | 1.3300 | 0.0180 | 0.236 |
| 113 | 5.39 | 0.2155 | 0.6768 | 1.3651 | 0.0130 | 0.231 |
| 114 | 5.42 | 0.2327 | 0.7136 | 1.4350 | 0.0076 | 0.221 |
| 115 | 5.44 | 0.2416 | 0.7593 | 1.5323 | 0.0126 | 0.206 |
| 116 | 5.48 | 0.2564 | 0.8186 | 1.6545 | 0.0171 | 0.190 |
| 117 | 5.48 | 0.2573 | 0.8148 | 1.6453 | 0.0176 | 0.191 |
| 118 | 5.51 | 0.2108 | 0.6583 | 1.3273 | 0.0101 | 0.238 |
| 119 | 5.57 | 0.1935 | 0.6205 | 1.2549 | 0.0075 | 0.253 |
| 120 | 5.60 | 0.1808 | 0.5703 | 1.1515 | 0.0109 | 0.274 |
| 121 | 5.63 | 0.2216 | 0.6720 | 1.3499 | 0.0079 | 0.234 |
| 122 | 5.65 | 0.2278 | 0.7072 | 1.4243 | 0.0124 | 0.221 |
| 123 | 5.67 | 0.2267 | 0.7177 | 1.4489 | 0.0280 | 0.213 |
| 124 | 5.71 | 0.2166 | 0.6798 | 1.3712 | 0.0477 | 0.219 |
| 125 | 5.72 | 0.2240 | 0.6999 | 1.4105 | 0.0122 | 0.224 |
| 126 | 5.79 | 0.2566 | 0.8056 | 1.6245 | 0.0439 | 0.187 |
| 127 | 5.80 | 0.2368 | 0.7388 | 1.4889 | 0.0032 | 0.215 |
| 128 | 5.83 | 0.2686 | 0.8211 | 1.6502 | 0.0286 | 0.187 |
| 129 | 5.86 | 0.2383 | 0.7577 | 1.5316 | 0.0214 | 0.204 |
| 130 | 5.90 | 0.2403 | 0.7271 | 1.4599 | 0.0179 | 0.214 |
| 131 | 6.00 | 0.2451 | 0.7503 | 1.5094 | 0.0324 | 0.203 |
| 132 | 6.01 | 0.2947 | 0.9051 | 1.8206 | 0.0371 | 0.169 |
| 133 | 6.03 | 0.2867 | 0.8466 | 1.6942 | 0.0127 | 0.185 |
| 134 | 6.07 | 0.2384 | 0.7542 | 1.5235 | 0.0174 | 0.206 |
| 135 | 6.13 | 0.2346 | 0.7083 | 1.4221 | 0.0134 | 0.221 |
| 136 | 6.15 | 0.2558 | 0.7656 | 1.5351 | 0.0091 | 0.205 |
| 137 | 6.19 | 0.2551 | 0.7873 | 1.5856 | 0.0089 | 0.200 |
| 138 | 6.23 | 0.2895 | 0.8616 | 1.7260 | 0.0067 | 0.183 |
| 139 | 6.28 | 0.3281 | 1.0032 | 2.0179 | 0.0362 | 0.153 |
| 140 | 6.32 | 0.2960 | 0.8832 | 1.7705 | 0.0159 | 0.177 |
| 141 | 6.36 | 0.2888 | 0.8756 | 1.7590 | 0.0214 | 0.177 |
| 142 | 6.40 | 0.3125 | 0.9571 | 1.9261 | 0.0188 | 0.163 |
| 143 | 6.43 | 0.2871 | 0.8555 | 1.7149 | 0.0153 | 0.183 |
| 144 | 6.47 | 0.2455 | 0.7323 | 1.4681 | 0.0107 | 0.214 |
| 145 | 6.48 | 0.2753 | 0.8339 | 1.6752 | 0.0373 | 0.183 |
| 146 | 6.56 | 0.2798 | 0.8244 | 1.6506 | 0.0167 | 0.189 |
| 147 | 6.58 | 0.3035 | 0.8946 | 1.7911 | 0.0162 | 0.175 |
| 148 | 6.62 | 0.2015 | 0.5920 | 1.1850 | 0.0091 | 0.265 |
| 149 | 6.66 | 0.2787 | 0.8267 | 1.6566 | 0.0157 | 0.189 |
| 150 | 6.72 | 0.2863 | 0.8540 | 1.7133 | 0.0205 | 0.182 |
| 151 | 6.75 | 0.2937 | 0.8699 | 1.7429 | 0.0220 | 0.178 |
| 152 | 6.80 | 0.3087 | 0.9064 | 1.8143 | 0.0238 | 0.171 |
| 153 | 6.83 | 0.3184 | 0.9518 | 1.9092 | 0.0239 | 0.163 |
| 154 | 6.87 | 0.2873 | 0.8195 | 1.6335 | 0.0093 | 0.192 |
| 155 | 6.96 | 0.3352 | 0.9818 | 1.9646 | 0.0270 | 0.158 |
| 156 | 6.98 | 0.3679 | 1.0994 | 2.2054 | 0.0318 | 0.141 |
| 157 | 7.05 | 0.3891 | 1.1560 | 2.3180 | 0.0261 | 0.135 |
| 158 | 7.14 | 0.3177 | 0.9326 | 1.8676 | 0.0026 | 0.170 |
| 159 | 7.17 | 0.3510 | 1.0114 | 2.0197 | 0.0162 | 0.155 |
| 160 | 7.28 | 0.4442 | 1.2746 | 2.5432 | 0.0160 | 0.123 |
| 161 | 7.35 | 0.4206 | 1.2049 | 2.4052 | 0.0065 | 0.131 |
| 162 | 7.38 | 0.3488 | 0.9702 | 1.9285 | 0.0345 | 0.158 |
| 163 | 7.41 | 0.5661 | 1.6012 | 3.1909 | 0.0153 | 0.0985 |
| 164 | 7.49 | 0.5228 | 1.5246 | 3.0500 | 0.0239 | 0.103 |
| 165 | 7.52 | 0.2342 | 0.6384 | 1.2654 | 0.0587 | 0.228 |
| 166 | 7.64 | 0.4855 | 1.3520 | 2.6876 | 0.0086 | 0.117 |
| 167 | 7.67 | 0.4610 | 1.2728 | 2.5272 | 0.0140 | 0.124 |
| 168 | 7.92 | 0.6022 | 1.5898 | 3.1398 | 0.0226 | 0.0987 |
| 169 | 8.08 | 0.4513 | 1.2177 | 2.4118 | 0.0165 | 0.129 |
| 170 | 8.14 | 0.6820 | 1.8017 | 3.5597 | 0.0295 | 0.0869 |
| 171 | 8.19 | 0.3634 | 1.0083 | 2.0046 | 0.0778 | 0.147 |
| 172 | 8.34 | 0.5865 | 1.5490 | 3.0588 | 0.0209 | 0.101 |
| 173 | 8.38 | 0.4699 | 1.3766 | 2.7580 | 0.0790 | 0.109 |
| 174 | 8.43 | 0.6362 | 1.6629 | 3.2804 | 0.0224 | 0.0944 |
| 175 | 8.60 | 0.3960 | 1.0226 | 2.0139 | 0.0427 | 0.149 |
| 176 | 8.62 | 0.5387 | 1.4185 | 2.8013 | 0.0625 | 0.107 |
| 177 | 8.67 | 0.5212 | 1.4373 | 2.8575 | 0.0258 | 0.109 |
| 178 | 8.95 | 0.0787 | 0.1963 | 0.3847 | 0.0309 | 0.700 |
| 179 | 9.05 | 0.8080 | 2.0275 | 3.9763 | 0.0049 | 0.0783 |
| 180 | 9.13 | 0.7193 | 1.8140 | 3.5595 | 0.0616 | 0.0849 |
| 181 | 9.47 | 0.7202 | 1.7051 | 3.3169 | 0.0583 | 0.0903 |
| 182 | 9.80 | 0.6793 | 1.5767 | 3.0584 | 0.0301 | 0.0990 |
| 183 | 9.90 | 0.7956 | 1.8520 | 3.5933 | 0.0230 | 0.0849 |
| 184 | 10.02 | 0.9726 | 2.2461 | 4.3528 | 0.0269 | 0.0700 |
| 185 | 10.15 | 0.7650 | 1.7517 | 3.3906 | 0.0287 | 0.0894 |
| 186 | 10.38 | 0.8315 | 1.8855 | 3.6434 | 0.0369 | 0.0828 |
| 187 | 10.44 | 0.8601 | 1.9398 | 3.7454 | 0.0401 | 0.0804 |
| 188 | 10.65 | 0.8849 | 1.9842 | 3.8269 | 0.0412 | 0.0786 |
| 189 | 10.79 | 0.7238 | 1.6137 | 3.1095 | 0.1008 | 0.0928 |
| 190 | 11.03 | 0.7754 | 1.7229 | 3.3172 | 0.0442 | 0.0901 |
| 191 | 11.06 | 0.7306 | 1.5999 | 3.0742 | 0.0621 | 0.0958 |
| 192 | 11.55 | 0.7967 | 1.7386 | 3.3362 | 0.1310 | 0.0851 |

Over the whole mesh at 300 K, with the branches numbered by frequency and the means weighted by heat capacity:

| Branch | Mean THz | Heat capacity (kJ/(m³ K)) | Mean speed (km/s) | Mean width (THz) | Particle conductivity (mW/(m K)) |
| --- | --- | --- | --- | --- | --- |
| 1 | 0.61 | 11.3 | 0.628 | 0.1880 | 3.9 |
| 2 | 0.75 | 11.3 | 0.494 | 0.1490 | 9.7 |
| 3 | 0.84 | 11.3 | 0.372 | 0.2285 | 1.5 |
| 4 | 0.93 | 11.5 | 0.339 | 0.2961 | 1.3 |
| 5 | 1.05 | 11.5 | 0.666 | 0.2012 | 2.1 |
| 6 | 1.14 | 11.5 | 0.518 | 0.2467 | 1.2 |
| 7 | 1.24 | 11.5 | 0.596 | 0.2770 | 1.9 |
| 8 | 1.31 | 11.5 | 0.315 | 0.2893 | 0.4 |
| 9 | 1.37 | 11.5 | 0.336 | 0.3067 | 0.3 |
| 10 | 1.43 | 11.5 | 0.421 | 0.2989 | 0.6 |
| 11 | 1.49 | 11.5 | 0.332 | 0.2583 | 0.5 |
| 12 | 1.54 | 11.5 | 0.314 | 0.2488 | 0.3 |
| 13 | 1.59 | 11.5 | 0.294 | 0.2807 | 0.4 |
| 14 | 1.64 | 11.5 | 0.331 | 0.2768 | 0.3 |
| 15 | 1.69 | 11.5 | 0.380 | 0.3130 | 0.4 |
| 16 | 1.74 | 11.4 | 0.424 | 0.3683 | 0.4 |
| 17 | 1.80 | 11.4 | 0.417 | 0.3973 | 0.5 |
| 18 | 1.85 | 11.4 | 0.388 | 0.4324 | 0.3 |
| 19 | 1.92 | 11.4 | 0.355 | 0.4186 | 0.3 |
| 20 | 1.98 | 11.4 | 0.417 | 0.3584 | 0.5 |
| 21 | 2.03 | 11.4 | 0.417 | 0.3299 | 0.5 |
| 22 | 2.09 | 11.4 | 0.278 | 0.3200 | 0.2 |
| 23 | 2.15 | 11.4 | 0.294 | 0.3417 | 0.2 |
| 24 | 2.21 | 11.4 | 0.334 | 0.3581 | 0.3 |
| 25 | 2.27 | 11.4 | 0.237 | 0.3586 | 0.1 |
| 26 | 2.33 | 11.4 | 0.269 | 0.3640 | 0.2 |
| 27 | 2.39 | 11.4 | 0.253 | 0.4090 | 0.1 |
| 28 | 2.45 | 11.4 | 0.291 | 0.4263 | 0.2 |
| 29 | 2.51 | 11.4 | 0.298 | 0.4937 | 0.2 |
| 30 | 2.55 | 11.4 | 0.295 | 0.4431 | 0.2 |
| 31 | 2.60 | 11.4 | 0.286 | 0.4475 | 0.2 |
| 32 | 2.64 | 11.4 | 0.280 | 0.4784 | 0.1 |
| 33 | 2.69 | 11.3 | 0.269 | 0.4648 | 0.1 |
| 34 | 2.74 | 11.3 | 0.289 | 0.4843 | 0.2 |
| 35 | 2.78 | 11.3 | 0.316 | 0.4325 | 0.2 |
| 36 | 2.83 | 11.3 | 0.279 | 0.4597 | 0.1 |
| 37 | 2.87 | 11.3 | 0.258 | 0.4403 | 0.1 |
| 38 | 2.91 | 11.3 | 0.309 | 0.4448 | 0.2 |
| 39 | 2.96 | 11.3 | 0.240 | 0.4816 | 0.1 |
| 40 | 3.00 | 11.3 | 0.269 | 0.4587 | 0.1 |
| 41 | 3.05 | 11.3 | 0.295 | 0.4697 | 0.1 |
| 42 | 3.08 | 11.3 | 0.296 | 0.4453 | 0.2 |
| 43 | 3.13 | 11.3 | 0.351 | 0.4201 | 0.2 |
| 44 | 3.17 | 11.3 | 0.311 | 0.4258 | 0.2 |
| 45 | 3.21 | 11.3 | 0.290 | 0.4222 | 0.2 |
| 46 | 3.25 | 11.3 | 0.285 | 0.4392 | 0.1 |
| 47 | 3.28 | 11.3 | 0.299 | 0.4451 | 0.2 |
| 48 | 3.32 | 11.3 | 0.293 | 0.4395 | 0.2 |
| 49 | 3.36 | 11.2 | 0.267 | 0.4479 | 0.1 |
| 50 | 3.40 | 11.2 | 0.264 | 0.4402 | 0.1 |
| 51 | 3.44 | 11.2 | 0.248 | 0.4443 | 0.1 |
| 52 | 3.47 | 11.2 | 0.250 | 0.4570 | 0.1 |
| 53 | 3.51 | 11.2 | 0.243 | 0.4505 | 0.1 |
| 54 | 3.54 | 11.2 | 0.268 | 0.4435 | 0.1 |
| 55 | 3.58 | 11.2 | 0.271 | 0.4523 | 0.1 |
| 56 | 3.60 | 11.2 | 0.231 | 0.4228 | 0.1 |
| 57 | 3.64 | 11.2 | 0.235 | 0.4491 | 0.1 |
| 58 | 3.67 | 11.2 | 0.274 | 0.4432 | 0.1 |
| 59 | 3.70 | 11.2 | 0.259 | 0.4351 | 0.1 |
| 60 | 3.74 | 11.2 | 0.267 | 0.4181 | 0.1 |
| 61 | 3.78 | 11.2 | 0.237 | 0.4506 | 0.1 |
| 62 | 3.81 | 11.2 | 0.300 | 0.4392 | 0.2 |
| 63 | 3.85 | 11.2 | 0.246 | 0.4428 | 0.1 |
| 64 | 3.88 | 11.2 | 0.278 | 0.4629 | 0.1 |
| 65 | 3.92 | 11.2 | 0.281 | 0.4464 | 0.1 |
| 66 | 3.95 | 11.1 | 0.286 | 0.4455 | 0.1 |
| 67 | 3.98 | 11.1 | 0.279 | 0.4584 | 0.1 |
| 68 | 4.02 | 11.1 | 0.280 | 0.4592 | 0.1 |
| 69 | 4.05 | 11.1 | 0.312 | 0.4576 | 0.2 |
| 70 | 4.08 | 11.1 | 0.330 | 0.4866 | 0.2 |
| 71 | 4.12 | 11.1 | 0.254 | 0.4874 | 0.1 |
| 72 | 4.15 | 11.1 | 0.317 | 0.4852 | 0.2 |
| 73 | 4.18 | 11.1 | 0.312 | 0.4941 | 0.2 |
| 74 | 4.21 | 11.1 | 0.267 | 0.5206 | 0.1 |
| 75 | 4.24 | 11.1 | 0.262 | 0.5299 | 0.1 |
| 76 | 4.27 | 11.1 | 0.226 | 0.5103 | 0.1 |
| 77 | 4.31 | 11.1 | 0.270 | 0.4984 | 0.1 |
| 78 | 4.34 | 11.1 | 0.310 | 0.5076 | 0.1 |
| 79 | 4.37 | 11.1 | 0.255 | 0.5064 | 0.1 |
| 80 | 4.40 | 11.1 | 0.278 | 0.5065 | 0.1 |
| 81 | 4.44 | 11.1 | 0.266 | 0.5315 | 0.1 |
| 82 | 4.46 | 11.0 | 0.233 | 0.5605 | 0.1 |
| 83 | 4.50 | 11.0 | 0.197 | 0.5587 | 0.1 |
| 84 | 4.53 | 11.0 | 0.220 | 0.5841 | 0.1 |
| 85 | 4.56 | 11.0 | 0.189 | 0.5733 | 0.0 |
| 86 | 4.59 | 11.0 | 0.234 | 0.5693 | 0.1 |
| 87 | 4.63 | 11.0 | 0.228 | 0.5734 | 0.1 |
| 88 | 4.66 | 11.0 | 0.227 | 0.5764 | 0.1 |
| 89 | 4.69 | 11.0 | 0.247 | 0.5944 | 0.1 |
| 90 | 4.73 | 11.0 | 0.234 | 0.6180 | 0.1 |
| 91 | 4.76 | 11.0 | 0.231 | 0.6036 | 0.1 |
| 92 | 4.79 | 11.0 | 0.251 | 0.6229 | 0.1 |
| 93 | 4.82 | 11.0 | 0.243 | 0.6160 | 0.1 |
| 94 | 4.85 | 11.0 | 0.218 | 0.6583 | 0.1 |
| 95 | 4.88 | 11.0 | 0.232 | 0.6406 | 0.1 |
| 96 | 4.92 | 10.9 | 0.202 | 0.6378 | 0.0 |
| 97 | 4.95 | 10.9 | 0.235 | 0.6519 | 0.1 |
| 98 | 4.98 | 10.9 | 0.191 | 0.6634 | 0.0 |
| 99 | 5.01 | 10.9 | 0.205 | 0.6526 | 0.0 |
| 100 | 5.04 | 10.9 | 0.240 | 0.6594 | 0.1 |
| 101 | 5.07 | 10.9 | 0.242 | 0.6544 | 0.1 |
| 102 | 5.11 | 10.9 | 0.237 | 0.6363 | 0.1 |
| 103 | 5.14 | 10.9 | 0.208 | 0.6633 | 0.0 |
| 104 | 5.16 | 10.9 | 0.213 | 0.6700 | 0.1 |
| 105 | 5.19 | 10.9 | 0.185 | 0.6556 | 0.0 |
| 106 | 5.22 | 10.9 | 0.188 | 0.6636 | 0.0 |
| 107 | 5.24 | 10.9 | 0.190 | 0.6663 | 0.0 |
| 108 | 5.28 | 10.9 | 0.225 | 0.6661 | 0.1 |
| 109 | 5.31 | 10.9 | 0.201 | 0.6650 | 0.0 |
| 110 | 5.33 | 10.8 | 0.177 | 0.7070 | 0.0 |
| 111 | 5.36 | 10.8 | 0.197 | 0.7038 | 0.0 |
| 112 | 5.39 | 10.8 | 0.177 | 0.7170 | 0.0 |
| 113 | 5.42 | 10.8 | 0.189 | 0.7396 | 0.0 |
| 114 | 5.45 | 10.8 | 0.176 | 0.7290 | 0.0 |
| 115 | 5.48 | 10.8 | 0.194 | 0.7207 | 0.0 |
| 116 | 5.51 | 10.8 | 0.153 | 0.7539 | 0.0 |
| 117 | 5.53 | 10.8 | 0.212 | 0.7501 | 0.0 |
| 118 | 5.56 | 10.8 | 0.181 | 0.7457 | 0.0 |
| 119 | 5.59 | 10.8 | 0.158 | 0.7183 | 0.0 |
| 120 | 5.61 | 10.8 | 0.140 | 0.7437 | 0.0 |
| 121 | 5.64 | 10.8 | 0.156 | 0.7344 | 0.0 |
| 122 | 5.67 | 10.8 | 0.146 | 0.7479 | 0.0 |
| 123 | 5.70 | 10.8 | 0.135 | 0.7470 | 0.0 |
| 124 | 5.73 | 10.7 | 0.163 | 0.7496 | 0.0 |
| 125 | 5.76 | 10.7 | 0.151 | 0.7487 | 0.0 |
| 126 | 5.79 | 10.7 | 0.137 | 0.7807 | 0.0 |
| 127 | 5.82 | 10.7 | 0.170 | 0.7809 | 0.0 |
| 128 | 5.86 | 10.7 | 0.179 | 0.7922 | 0.0 |
| 129 | 5.89 | 10.7 | 0.170 | 0.8036 | 0.0 |
| 130 | 5.94 | 10.7 | 0.234 | 0.7652 | 0.1 |
| 131 | 5.98 | 10.7 | 0.220 | 0.7889 | 0.1 |
| 132 | 6.01 | 10.7 | 0.239 | 0.7959 | 0.1 |
| 133 | 6.04 | 10.7 | 0.200 | 0.7788 | 0.0 |
| 134 | 6.08 | 10.7 | 0.170 | 0.8531 | 0.0 |
| 135 | 6.12 | 10.6 | 0.185 | 0.9311 | 0.0 |
| 136 | 6.17 | 10.6 | 0.180 | 0.9039 | 0.0 |
| 137 | 6.22 | 10.6 | 0.256 | 0.8920 | 0.1 |
| 138 | 6.26 | 10.6 | 0.195 | 0.8731 | 0.0 |
| 139 | 6.30 | 10.6 | 0.227 | 0.9268 | 0.0 |
| 140 | 6.34 | 10.6 | 0.201 | 0.9547 | 0.0 |
| 141 | 6.38 | 10.6 | 0.228 | 0.9370 | 0.0 |
| 142 | 6.42 | 10.6 | 0.206 | 0.9107 | 0.0 |
| 143 | 6.46 | 10.6 | 0.183 | 0.8813 | 0.0 |
| 144 | 6.50 | 10.5 | 0.210 | 0.9246 | 0.0 |
| 145 | 6.54 | 10.5 | 0.249 | 0.8992 | 0.0 |
| 146 | 6.58 | 10.5 | 0.195 | 0.9231 | 0.0 |
| 147 | 6.62 | 10.5 | 0.184 | 0.9171 | 0.0 |
| 148 | 6.67 | 10.5 | 0.205 | 0.9744 | 0.0 |
| 149 | 6.71 | 10.5 | 0.171 | 0.9989 | 0.0 |
| 150 | 6.76 | 10.5 | 0.188 | 0.9494 | 0.0 |
| 151 | 6.80 | 10.5 | 0.204 | 0.9291 | 0.0 |
| 152 | 6.84 | 10.4 | 0.181 | 0.9830 | 0.0 |
| 153 | 6.90 | 10.4 | 0.257 | 0.9967 | 0.0 |
| 154 | 6.95 | 10.4 | 0.191 | 1.0363 | 0.0 |
| 155 | 7.00 | 10.4 | 0.217 | 1.0761 | 0.0 |
| 156 | 7.04 | 10.4 | 0.219 | 1.1079 | 0.0 |
| 157 | 7.10 | 10.4 | 0.248 | 1.1420 | 0.0 |
| 158 | 7.18 | 10.3 | 0.238 | 1.1342 | 0.0 |
| 159 | 7.24 | 10.3 | 0.280 | 1.1525 | 0.0 |
| 160 | 7.31 | 10.3 | 0.225 | 1.1495 | 0.0 |
| 161 | 7.39 | 10.3 | 0.223 | 1.0715 | 0.0 |
| 162 | 7.44 | 10.3 | 0.201 | 1.0994 | 0.0 |
| 163 | 7.51 | 10.2 | 0.226 | 1.2257 | 0.0 |
| 164 | 7.60 | 10.2 | 0.341 | 1.3349 | 0.1 |
| 165 | 7.68 | 10.2 | 0.409 | 1.3928 | 0.1 |
| 166 | 7.76 | 10.1 | 0.373 | 1.5131 | 0.1 |
| 167 | 7.90 | 10.1 | 0.385 | 1.4628 | 0.1 |
| 168 | 8.04 | 10.1 | 0.307 | 1.3528 | 0.1 |
| 169 | 8.14 | 10.0 | 0.353 | 1.3516 | 0.1 |
| 170 | 8.19 | 10.0 | 0.252 | 1.1935 | 0.0 |
| 171 | 8.28 | 10.0 | 0.326 | 1.5000 | 0.0 |
| 172 | 8.37 | 9.9 | 0.364 | 1.6411 | 0.1 |
| 173 | 8.47 | 9.9 | 0.414 | 1.3944 | 0.1 |
| 174 | 8.57 | 9.9 | 0.423 | 1.2713 | 0.1 |
| 175 | 8.66 | 9.8 | 0.390 | 1.2348 | 0.1 |
| 176 | 8.76 | 9.8 | 0.499 | 1.5176 | 0.1 |
| 177 | 8.86 | 9.8 | 0.450 | 1.2837 | 0.1 |
| 178 | 8.97 | 9.7 | 0.548 | 1.6108 | 0.1 |
| 179 | 9.12 | 9.7 | 0.712 | 1.8607 | 0.2 |
| 180 | 9.28 | 9.6 | 0.702 | 1.8928 | 0.2 |
| 181 | 9.45 | 9.6 | 0.749 | 1.9092 | 0.2 |
| 182 | 9.65 | 9.5 | 0.714 | 1.9389 | 0.2 |
| 183 | 9.83 | 9.4 | 0.823 | 2.0645 | 0.2 |
| 184 | 10.01 | 9.3 | 1.017 | 1.9733 | 0.3 |
| 185 | 10.21 | 9.3 | 0.832 | 1.9964 | 0.3 |
| 186 | 10.42 | 9.2 | 0.767 | 1.9003 | 0.2 |
| 187 | 10.62 | 9.1 | 0.641 | 1.7876 | 0.2 |
| 188 | 10.79 | 9.0 | 0.760 | 1.7337 | 0.3 |
| 189 | 10.94 | 9.0 | 0.729 | 1.7101 | 0.2 |
| 190 | 11.08 | 8.9 | 0.562 | 1.6833 | 0.1 |
| 191 | 11.30 | 8.8 | 0.721 | 1.7411 | 0.2 |
| 192 | 11.57 | 8.7 | 0.980 | 1.8335 | 0.6 |

The heat capacity comes to 2.07 MJ/(m³ K), and the last column to 0.0437 W/(m K). The mean mode moves at 0.30 km/s and has a width of 0.73 THz, against a mean spacing between branches of 12.20/192 = 0.064 THz. Weighted by the particle conductivity, the median speed is 0.97 km/s, the median lifetime 0.70 ps and the median mean free path 0.46 nm.

#### The conductivity

Conductivities are in W/(m K). x, y and z are the Cartesian axes in which the conventional cell's unit vectors are a = (1.000, 0.000, 0.000), b = (0.260, 0.966, 0.000), c = (0.197, 0.334, 0.922).

| T (K) | xx | yy | zz | yz | xz | xy | Mean as particles | Mean between branches | Mean in total | Width ÷ frequency, capped at 100%, mean by heat capacity |
| --- | --- | --- | --- | --- | --- | --- | --- | --- | --- | --- |
| 50 | 0.486 | 0.478 | 0.357 | 0.006 | −0.044 | 0.000 | 0.275 | 0.165 | 0.440 | 2.0% |
| 100 | 0.533 | 0.590 | 0.462 | 0.006 | −0.033 | 0.022 | 0.127 | 0.402 | 0.528 | 4.6% |
| 150 | 0.594 | 0.659 | 0.525 | 0.007 | −0.032 | 0.025 | 0.085 | 0.508 | 0.593 | 7.2% |
| 200 | 0.617 | 0.683 | 0.551 | 0.007 | −0.031 | 0.025 | 0.064 | 0.553 | 0.617 | 9.8% |
| 300 | 0.616 | 0.682 | 0.562 | 0.007 | −0.028 | 0.023 | 0.044 | 0.576 | 0.620 | 14.8% |
| 400 | 0.597 | 0.663 | 0.553 | 0.006 | −0.025 | 0.022 | 0.033 | 0.571 | 0.604 | 19.9% |
| 500 | 0.575 | 0.640 | 0.538 | 0.006 | −0.023 | 0.020 | 0.027 | 0.558 | 0.584 | 24.9% |
| 600 | 0.553 | 0.617 | 0.522 | 0.005 | −0.021 | 0.019 | 0.022 | 0.542 | 0.564 | 29.9% |
| 750 | 0.522 | 0.584 | 0.498 | 0.005 | −0.018 | 0.018 | 0.018 | 0.517 | 0.535 | 37.3% |
| 900 | 0.494 | 0.554 | 0.475 | 0.004 | −0.016 | 0.016 | 0.015 | 0.493 | 0.508 | 44.7% |

At 300 K the principal values are 0.548, 0.622 and 0.690, and the terms between branches give 93% of the mean. From 300 to 600 K the mean goes as T to the power −0.14, where particles with a classical heat capacity would give −1. The value at 50 K hangs on few modes, and is the least sure.

With the heat capacity C, the mean conductivity gives the diffusivity κ/C, which sets how fast a change of temperature spreads, and the effusivity √(κC), which sets how much heat a surface takes up.

| T (K) | κ (W/(m K)) | C (MJ/(m³ K)) | Diffusivity (mm²/s) | Effusivity (W √s/(m² K)) |
| --- | --- | --- | --- | --- |
| 100 | 0.528 | 1.39 | 0.381 | 860 |
| 300 | 0.620 | 2.07 | 0.299 | 1130 |
| 600 | 0.564 | 2.17 | 0.259 | 1110 |

#### Which phonons carry it

| Frequency (THz) | Particle conductivity at 300 K (mW/(m K)) |
| --- | --- |
| 0.00 to 0.60 | 2.8 |
| 0.60 to 1.20 | 18.0 |
| 1.20 to 1.79 | 4.8 |
| 1.79 to 2.39 | 2.8 |
| 2.39 to 2.99 | 1.8 |
| 2.99 to 3.59 | 2.2 |
| 3.59 to 4.19 | 2.3 |
| 4.19 to 4.79 | 1.6 |
| 4.79 to 5.38 | 1.0 |
| 5.38 to 5.98 | 0.6 |
| 5.98 to 6.58 | 0.6 |
| 6.58 to 7.18 | 0.4 |
| 7.18 to 7.78 | 0.4 |
| 7.78 to 8.38 | 0.3 |
| 8.38 to 8.97 | 0.6 |
| 8.97 to 9.57 | 0.7 |
| 9.57 to 10.17 | 0.7 |
| 10.17 to 10.77 | 0.7 |
| 10.77 to 11.37 | 0.7 |
| 11.37 to 11.96 | 0.6 |

| Mean free path up to (nm) | Share of the particle conductivity |
| --- | --- |
| 0.030 | 0.7% |
| 0.060 | 5.5% |
| 0.12 | 20.3% |
| 0.24 | 37.9% |
| 0.48 | 50.5% |
| 0.96 | 57.0% |
| 1.9 | 68.6% |
| 3.9 | 79.7% |
| 7.7 | 86.5% |
| 15 | 86.5% |

Walls a distance L apart add a rate of about v/L to each mode. This is the mean conductivity with them, taking the terms between branches as unchanged, beside that of an isotopically pure crystal.

| T (K) | Large crystal | L = 10 nm | L = 30 nm | L = 100 nm | L = 1,000 nm | No isotopes |
| --- | --- | --- | --- | --- | --- | --- |
| 100 | 0.528 | 0.485 | 0.502 | 0.516 | 0.527 | 0.530 |
| 300 | 0.620 | 0.613 | 0.617 | 0.619 | 0.620 | 0.620 |
| 600 | 0.564 | 0.562 | 0.563 | 0.564 | 0.564 | 0.564 |

#### Convergence

At 300 K, as means over directions in W/(m K):

| Run | Wave vectors | Range of the constants (Å) | As particles | Between branches | Total |
| --- | --- | --- | --- | --- | --- |
| Main | 48 | 6.08 | 0.044 | 0.576 | 0.620 |
| Coarser mesh | 27 | 6.08 | 0.037 | 0.572 | 0.609 |
| Coarser mesh and shorter range | 27 | 4.99 | 0.035 | 0.571 | 0.606 |

The bar below also uses the test against r²SCAN+rVV10 that was made for the thermal expansion, in which the potential's harmonic forces were 0.99 times DFT's, and its anharmonic ones 1.03 times.

The runs' differences give an error bar on the mean at 300 K. Where the finer mesh gives more, what a mesh misses is taken to go as its spacing. The particle part goes as the harmonic constants to the power 3.5, over the square of the cubic ones, and the coherence roughly as the root of the harmonic ones. Scaling each set to match DFT's forces gives the last two rows.

| Source | Arithmetic | Change (W/(m K)) |
| --- | --- | --- |
| Mesh, carried on to an endless one | (0.620 − 0.609)/(∛(48/27) − 1) | 0.052 |
| Range of the constants | 0.606 − 0.609 | −0.003 |
| The potential against DFT, in the particle part | 0.044 × (1.03²/0.99^3.5 − 1) | 0.004 |
| The potential against DFT, in the coherence | 0.576 × (1/√0.99 − 1) | 0.003 |

The root of the sum of their squares is 0.052 W/(m K).

A finite mesh misses the longest sound waves, and relaxation times treat collisions that keep the crystal momentum as if they resisted the flow. Both tend to make the value too low, and leaving out four-phonon scattering and defects makes it too high.

### Ordering C

The structure (64 atoms in the primitive cell) is at rest in the potential, and its harmonic constants come from a supercell of 2240 atoms.

#### How anharmonic it is

Six supercells were drawn at each temperature from the harmonic phonons' own distribution of displacements, with zero-point motion and without modes under 0.3 THz. The measure is the rms of the force that the harmonic constants miss, over the rms of the whole force. The test's supercell is smaller than the phonons', and has harmonic constants of its own. Perturbation theory is taken here to be rough where that passes 0.4.

| T (K) | All atoms | Li | Na | Cl | K | Cu | Ag |
| --- | --- | --- | --- | --- | --- | --- | --- |
| 100 | 0.319 | 0.355 | 0.230 | 0.316 | 0.192 | 0.338 | 0.294 |
| 300 | 0.582 | 0.568 | 0.385 | 0.559 | 0.285 | 0.821 | 0.533 |
| 600 | 0.860 | 0.801 | 0.544 | 0.841 | 0.437 | 0.971 | 0.666 |

#### Third-order force constants

Each atom of the primitive cell was moved by ±0.03 Å along each axis, together with each atom within 5.68 Å of it, in a supercell of 128 atoms. That took 80,712 supercells. From the force F on a third atom, Φ = −[F(+,+) − F(+,−) − F(−,+) + F(−,−)]/(4h²), where h is the step. The constants were kept for the 38,866 ordered sets of three atoms, the first in the primitive cell, that all lie within that range of one another. They should not depend on the order of the three, and averaging over the orders changed them by 2.65%. They should also sum to zero over any one atom, since moving the whole crystal costs nothing. The cut-off breaks that rule slightly, and restoring it changed them by 1.59%.

#### Widths

A mode decays into two others, or merges with one, at a rate given by the golden rule, and its width is that rate over 2π. The sum runs over a mesh of 48 wave vectors, of which 26 are distinct, with tetrahedra for the conservation of energy. Natural isotopes add a width that doesn't depend on temperature. Widths here are full widths in THz, and a lifetime is τ = 1/(2π × width). These are the optical modes at Γ. The rule fails for a mode that is wider than its frequency, and overstates the isotopes' width in a flat branch. No separate long-range electric term is added to the phonons, so the splitting of longitudinal from transverse optical modes is missing at Γ and rough near it.

| Mode | THz | Width at 100 K | 300 K | 600 K | From isotopes | Lifetime at 300 K (ps) |
| --- | --- | --- | --- | --- | --- | --- |
| 4 | 0.78 | 0.0711 | 0.2437 | 0.4947 | 0.0003 | 0.652 |
| 5 | 0.94 | 0.0485 | 0.1665 | 0.3380 | 0.0001 | 0.956 |
| 6 | 1.29 | 0.0479 | 0.1728 | 0.3525 | 0.0005 | 0.918 |
| 7 | 1.36 | 0.0449 | 0.1629 | 0.3326 | 0.0006 | 0.973 |
| 8 | 1.40 | 0.0543 | 0.1983 | 0.4053 | 0.0007 | 0.800 |
| 9 | 1.54 | 0.0668 | 0.2325 | 0.4728 | 0.0008 | 0.682 |
| 10 | 1.58 | 0.0760 | 0.2805 | 0.5738 | 0.0011 | 0.565 |
| 11 | 1.58 | 0.0501 | 0.1798 | 0.3670 | 0.0014 | 0.879 |
| 12 | 1.62 | 0.0628 | 0.2295 | 0.4696 | 0.0004 | 0.692 |
| 13 | 1.66 | 0.0708 | 0.2524 | 0.5143 | 0.0007 | 0.629 |
| 14 | 1.68 | 0.0827 | 0.2919 | 0.5943 | 0.0011 | 0.543 |
| 15 | 1.71 | 0.0898 | 0.3234 | 0.6602 | 0.0011 | 0.490 |
| 16 | 1.78 | 0.1106 | 0.4005 | 0.8175 | 0.0008 | 0.397 |
| 17 | 1.80 | 0.0494 | 0.1789 | 0.3654 | 0.0005 | 0.887 |
| 18 | 1.85 | 0.0616 | 0.2131 | 0.4330 | 0.0003 | 0.746 |
| 19 | 1.93 | 0.1006 | 0.3629 | 0.7405 | 0.0004 | 0.438 |
| 20 | 1.95 | 0.1066 | 0.3940 | 0.8068 | 0.0008 | 0.403 |
| 21 | 2.04 | 0.0869 | 0.3142 | 0.6421 | 0.0009 | 0.505 |
| 22 | 2.10 | 0.0348 | 0.1246 | 0.2543 | 0.0005 | 1.27 |
| 23 | 2.14 | 0.0917 | 0.3459 | 0.7098 | 0.0005 | 0.460 |
| 24 | 2.19 | 0.0791 | 0.3021 | 0.6214 | 0.0010 | 0.525 |
| 25 | 2.22 | 0.1310 | 0.4665 | 0.9511 | 0.0006 | 0.341 |
| 26 | 2.29 | 0.1437 | 0.5070 | 1.0337 | 0.0011 | 0.313 |
| 27 | 2.37 | 0.1226 | 0.4573 | 0.9382 | 0.0009 | 0.347 |
| 28 | 2.42 | 0.1324 | 0.4722 | 0.9641 | 0.0007 | 0.337 |
| 29 | 2.46 | 0.1374 | 0.4828 | 0.9832 | 0.0007 | 0.329 |
| 30 | 2.53 | 0.1081 | 0.4159 | 0.8558 | 0.0012 | 0.382 |
| 31 | 2.58 | 0.1555 | 0.5901 | 1.2133 | 0.0015 | 0.269 |
| 32 | 2.63 | 0.0726 | 0.2755 | 0.5663 | 0.0010 | 0.576 |
| 33 | 2.67 | 0.1644 | 0.6433 | 1.3268 | 0.0025 | 0.246 |
| 34 | 2.71 | 0.1284 | 0.4951 | 1.0210 | 0.0016 | 0.320 |
| 35 | 2.77 | 0.1082 | 0.4088 | 0.8412 | 0.0013 | 0.388 |
| 36 | 2.80 | 0.1307 | 0.4520 | 0.9201 | 0.0013 | 0.351 |
| 37 | 2.85 | 0.1277 | 0.4808 | 0.9879 | 0.0013 | 0.330 |
| 38 | 2.88 | 0.1113 | 0.4057 | 0.8308 | 0.0021 | 0.390 |
| 39 | 2.94 | 0.0971 | 0.3766 | 0.7766 | 0.0013 | 0.421 |
| 40 | 2.99 | 0.1245 | 0.4433 | 0.9051 | 0.0015 | 0.358 |
| 41 | 3.02 | 0.1233 | 0.4596 | 0.9440 | 0.0029 | 0.344 |
| 42 | 3.04 | 0.1185 | 0.4437 | 0.9120 | 0.0023 | 0.357 |
| 43 | 3.12 | 0.1298 | 0.4768 | 0.9772 | 0.0021 | 0.332 |
| 44 | 3.13 | 0.1211 | 0.4404 | 0.9023 | 0.0025 | 0.359 |
| 45 | 3.17 | 0.2041 | 0.6893 | 1.3998 | 0.0034 | 0.230 |
| 46 | 3.19 | 0.1650 | 0.5728 | 1.1658 | 0.0026 | 0.277 |
| 47 | 3.22 | 0.1585 | 0.5729 | 1.1724 | 0.0032 | 0.276 |
| 48 | 3.25 | 0.1245 | 0.4361 | 0.8887 | 0.0018 | 0.363 |
| 49 | 3.29 | 0.1594 | 0.5422 | 1.1024 | 0.0024 | 0.292 |
| 50 | 3.31 | 0.1091 | 0.3941 | 0.8071 | 0.0024 | 0.401 |
| 51 | 3.37 | 0.2164 | 0.7205 | 1.4611 | 0.0034 | 0.220 |
| 52 | 3.41 | 0.1769 | 0.6065 | 1.2336 | 0.0022 | 0.261 |
| 53 | 3.45 | 0.1503 | 0.4994 | 1.0121 | 0.0023 | 0.317 |
| 54 | 3.46 | 0.1081 | 0.3752 | 0.7646 | 0.0031 | 0.421 |
| 55 | 3.50 | 0.1015 | 0.3502 | 0.7131 | 0.0021 | 0.452 |
| 56 | 3.56 | 0.1512 | 0.4942 | 1.0000 | 0.0031 | 0.320 |
| 57 | 3.59 | 0.1515 | 0.5249 | 1.0691 | 0.0040 | 0.301 |
| 58 | 3.62 | 0.1450 | 0.4971 | 1.0121 | 0.0031 | 0.318 |
| 59 | 3.65 | 0.1390 | 0.4723 | 0.9597 | 0.0058 | 0.333 |
| 60 | 3.68 | 0.1004 | 0.3537 | 0.7224 | 0.0044 | 0.444 |
| 61 | 3.69 | 0.1233 | 0.4188 | 0.8512 | 0.0023 | 0.378 |
| 62 | 3.75 | 0.1226 | 0.4102 | 0.8326 | 0.0039 | 0.384 |
| 63 | 3.80 | 0.1741 | 0.5733 | 1.1609 | 0.0039 | 0.276 |
| 64 | 3.81 | 0.1163 | 0.4079 | 0.8325 | 0.0030 | 0.387 |
| 65 | 3.87 | 0.1438 | 0.4736 | 0.9597 | 0.0059 | 0.332 |
| 66 | 3.87 | 0.1901 | 0.6297 | 1.2763 | 0.0031 | 0.252 |
| 67 | 3.92 | 0.1026 | 0.3583 | 0.7315 | 0.0043 | 0.439 |
| 68 | 3.95 | 0.1869 | 0.6145 | 1.2451 | 0.0028 | 0.258 |
| 69 | 3.98 | 0.2701 | 0.8721 | 1.7628 | 0.0030 | 0.182 |
| 70 | 4.05 | 0.1354 | 0.4563 | 0.9276 | 0.0038 | 0.346 |
| 71 | 4.06 | 0.1522 | 0.5100 | 1.0354 | 0.0040 | 0.310 |
| 72 | 4.09 | 0.2040 | 0.6714 | 1.3604 | 0.0045 | 0.235 |
| 73 | 4.15 | 0.1957 | 0.6533 | 1.3265 | 0.0042 | 0.242 |
| 74 | 4.16 | 0.2998 | 0.9624 | 1.9439 | 0.0072 | 0.164 |
| 75 | 4.21 | 0.1679 | 0.5482 | 1.1089 | 0.0041 | 0.288 |
| 76 | 4.30 | 0.1539 | 0.5117 | 1.0379 | 0.0040 | 0.309 |
| 77 | 4.33 | 0.1602 | 0.5406 | 1.0987 | 0.0043 | 0.292 |
| 78 | 4.34 | 0.1953 | 0.6498 | 1.3187 | 0.0057 | 0.243 |
| 79 | 4.37 | 0.1797 | 0.5828 | 1.1787 | 0.0044 | 0.271 |
| 80 | 4.40 | 0.1337 | 0.4398 | 0.8914 | 0.0048 | 0.358 |
| 81 | 4.42 | 0.1425 | 0.4697 | 0.9521 | 0.0044 | 0.336 |
| 82 | 4.45 | 0.1656 | 0.5599 | 1.1376 | 0.0064 | 0.281 |
| 83 | 4.47 | 0.1613 | 0.5352 | 1.0861 | 0.0083 | 0.293 |
| 84 | 4.50 | 0.1936 | 0.6340 | 1.2840 | 0.0064 | 0.249 |
| 85 | 4.51 | 0.1950 | 0.6377 | 1.2912 | 0.0105 | 0.246 |
| 86 | 4.53 | 0.1777 | 0.5800 | 1.1743 | 0.0051 | 0.272 |
| 87 | 4.59 | 0.2553 | 0.8346 | 1.6901 | 0.0199 | 0.186 |
| 88 | 4.62 | 0.2178 | 0.7064 | 1.4291 | 0.0084 | 0.223 |
| 89 | 4.63 | 0.2252 | 0.7228 | 1.4608 | 0.0070 | 0.218 |
| 90 | 4.64 | 0.1841 | 0.5951 | 1.2038 | 0.0100 | 0.263 |
| 91 | 4.67 | 0.1974 | 0.6382 | 1.2906 | 0.0068 | 0.247 |
| 92 | 4.71 | 0.1638 | 0.5296 | 1.0709 | 0.0066 | 0.297 |
| 93 | 4.73 | 0.1771 | 0.5645 | 1.1400 | 0.0056 | 0.279 |
| 94 | 4.79 | 0.1641 | 0.5322 | 1.0767 | 0.0103 | 0.293 |
| 95 | 4.80 | 0.1680 | 0.5537 | 1.1230 | 0.0083 | 0.283 |
| 96 | 4.82 | 0.2722 | 0.8771 | 1.7740 | 0.0118 | 0.179 |
| 97 | 4.85 | 0.2424 | 0.7516 | 1.5134 | 0.0075 | 0.210 |
| 98 | 4.89 | 0.2208 | 0.7044 | 1.4232 | 0.0099 | 0.223 |
| 99 | 4.93 | 0.1962 | 0.6264 | 1.2660 | 0.0117 | 0.249 |
| 100 | 4.94 | 0.2444 | 0.7872 | 1.5927 | 0.0159 | 0.198 |
| 101 | 4.97 | 0.1972 | 0.6245 | 1.2606 | 0.0130 | 0.250 |
| 102 | 4.99 | 0.1991 | 0.6559 | 1.3304 | 0.0160 | 0.237 |
| 103 | 5.01 | 0.1902 | 0.5993 | 1.2091 | 0.0089 | 0.262 |
| 104 | 5.05 | 0.1767 | 0.5585 | 1.1272 | 0.0073 | 0.281 |
| 105 | 5.11 | 0.2185 | 0.6807 | 1.3714 | 0.0123 | 0.230 |
| 106 | 5.13 | 0.1542 | 0.4950 | 1.0013 | 0.0059 | 0.318 |
| 107 | 5.16 | 0.2267 | 0.7115 | 1.4342 | 0.0230 | 0.217 |
| 108 | 5.17 | 0.2083 | 0.6808 | 1.3812 | 0.0111 | 0.230 |
| 109 | 5.17 | 0.1987 | 0.6291 | 1.2703 | 0.0128 | 0.248 |
| 110 | 5.21 | 0.1856 | 0.5969 | 1.2074 | 0.0109 | 0.262 |
| 111 | 5.25 | 0.1876 | 0.5927 | 1.1967 | 0.0148 | 0.262 |
| 112 | 5.26 | 0.2370 | 0.7574 | 1.5310 | 0.0137 | 0.206 |
| 113 | 5.29 | 0.1908 | 0.6001 | 1.2105 | 0.0113 | 0.260 |
| 114 | 5.31 | 0.1959 | 0.6159 | 1.2430 | 0.0123 | 0.253 |
| 115 | 5.37 | 0.1713 | 0.5450 | 1.1013 | 0.0072 | 0.288 |
| 116 | 5.38 | 0.2076 | 0.6449 | 1.2996 | 0.0120 | 0.242 |
| 117 | 5.42 | 0.2401 | 0.7315 | 1.4701 | 0.0076 | 0.215 |
| 118 | 5.43 | 0.1997 | 0.6283 | 1.2681 | 0.0121 | 0.248 |
| 119 | 5.47 | 0.2176 | 0.6940 | 1.4033 | 0.0163 | 0.224 |
| 120 | 5.54 | 0.1786 | 0.5458 | 1.0975 | 0.0105 | 0.286 |
| 121 | 5.58 | 0.1752 | 0.5425 | 1.0929 | 0.0240 | 0.281 |
| 122 | 5.61 | 0.2146 | 0.6607 | 1.3303 | 0.0210 | 0.233 |
| 123 | 5.64 | 0.2362 | 0.7513 | 1.5188 | 0.0484 | 0.199 |
| 124 | 5.67 | 0.1820 | 0.5516 | 1.1081 | 0.0164 | 0.280 |
| 125 | 5.70 | 0.1841 | 0.5816 | 1.1746 | 0.0163 | 0.266 |
| 126 | 5.71 | 0.2681 | 0.8238 | 1.6576 | 0.0243 | 0.188 |
| 127 | 5.75 | 0.2520 | 0.7728 | 1.5549 | 0.0190 | 0.201 |
| 128 | 5.76 | 0.2336 | 0.7320 | 1.4771 | 0.0158 | 0.213 |
| 129 | 5.77 | 0.2560 | 0.7668 | 1.5386 | 0.0117 | 0.204 |
| 130 | 5.80 | 0.2156 | 0.6623 | 1.3327 | 0.0152 | 0.235 |
| 131 | 5.87 | 0.2568 | 0.8120 | 1.6396 | 0.0195 | 0.191 |
| 132 | 5.92 | 0.2635 | 0.8032 | 1.6152 | 0.0195 | 0.193 |
| 133 | 5.96 | 0.2898 | 0.8644 | 1.7335 | 0.0140 | 0.181 |
| 134 | 5.98 | 0.2700 | 0.8429 | 1.6995 | 0.0350 | 0.181 |
| 135 | 6.05 | 0.2508 | 0.7477 | 1.4991 | 0.0245 | 0.206 |
| 136 | 6.09 | 0.3279 | 0.9791 | 1.9635 | 0.0309 | 0.158 |
| 137 | 6.15 | 0.2401 | 0.7052 | 1.4113 | 0.0089 | 0.223 |
| 138 | 6.18 | 0.2903 | 0.8749 | 1.7569 | 0.0148 | 0.179 |
| 139 | 6.23 | 0.3047 | 0.8999 | 1.8025 | 0.0115 | 0.175 |
| 140 | 6.24 | 0.2573 | 0.7624 | 1.5275 | 0.0015 | 0.208 |
| 141 | 6.31 | 0.2661 | 0.8109 | 1.6306 | 0.0027 | 0.196 |
| 142 | 6.37 | 0.2379 | 0.7293 | 1.4679 | 0.0146 | 0.214 |
| 143 | 6.39 | 0.2821 | 0.8566 | 1.7221 | 0.0245 | 0.181 |
| 144 | 6.42 | 0.2625 | 0.7767 | 1.5562 | 0.0391 | 0.195 |
| 145 | 6.48 | 0.2641 | 0.7572 | 1.5114 | 0.0132 | 0.207 |
| 146 | 6.51 | 0.2736 | 0.8041 | 1.6101 | 0.0128 | 0.195 |
| 147 | 6.54 | 0.2702 | 0.7960 | 1.5938 | 0.0143 | 0.196 |
| 148 | 6.62 | 0.3288 | 0.9769 | 1.9591 | 0.0100 | 0.161 |
| 149 | 6.65 | 0.3266 | 0.9696 | 1.9440 | 0.0325 | 0.159 |
| 150 | 6.72 | 0.3585 | 1.1001 | 2.2144 | 0.0398 | 0.140 |
| 151 | 6.77 | 0.3614 | 1.0381 | 2.0729 | 0.0223 | 0.150 |
| 152 | 6.81 | 0.3376 | 0.9234 | 1.8320 | 0.0113 | 0.170 |
| 153 | 6.87 | 0.3199 | 0.9739 | 1.9593 | 0.0184 | 0.160 |
| 154 | 6.90 | 0.3783 | 1.1094 | 2.2209 | 0.0144 | 0.142 |
| 155 | 6.94 | 0.2953 | 0.8604 | 1.7211 | 0.0248 | 0.180 |
| 156 | 6.99 | 0.2335 | 0.7017 | 1.4093 | 0.0182 | 0.221 |
| 157 | 7.07 | 0.4638 | 1.3092 | 2.6081 | 0.0176 | 0.120 |
| 158 | 7.13 | 0.3354 | 0.9977 | 2.0016 | 0.1152 | 0.143 |
| 159 | 7.21 | 0.4323 | 1.2698 | 2.5443 | 0.0344 | 0.122 |
| 160 | 7.28 | 0.4727 | 1.3836 | 2.7703 | 0.0606 | 0.110 |
| 161 | 7.33 | 0.3193 | 0.9133 | 1.8228 | 0.0178 | 0.171 |
| 162 | 7.41 | 0.2367 | 0.6640 | 1.3213 | 0.0417 | 0.226 |
| 163 | 7.49 | 0.4460 | 1.2939 | 2.5875 | 0.0208 | 0.121 |
| 164 | 7.51 | 0.3694 | 1.0618 | 2.1210 | 0.0243 | 0.147 |
| 165 | 7.60 | 0.2656 | 0.7555 | 1.5069 | 0.0683 | 0.193 |
| 166 | 7.65 | 0.2837 | 0.8095 | 1.6156 | 0.0330 | 0.189 |
| 167 | 7.70 | 0.3394 | 0.9835 | 1.9673 | 0.0242 | 0.158 |
| 168 | 7.87 | 0.5633 | 1.5968 | 3.1860 | 0.0327 | 0.0977 |
| 169 | 7.91 | 0.4172 | 1.0960 | 2.1632 | 0.0314 | 0.141 |
| 170 | 7.95 | 0.6078 | 1.6193 | 3.2028 | 0.0270 | 0.0967 |
| 171 | 8.13 | 0.6157 | 1.5841 | 3.1181 | 0.0438 | 0.0978 |
| 172 | 8.18 | 0.4424 | 1.1426 | 2.2504 | 0.0385 | 0.135 |
| 173 | 8.24 | 0.5556 | 1.4956 | 2.9625 | 0.0251 | 0.105 |
| 174 | 8.33 | 0.7767 | 2.0602 | 4.0708 | 0.0159 | 0.0767 |
| 175 | 8.58 | 0.6740 | 1.7548 | 3.4594 | 0.0177 | 0.0898 |
| 176 | 8.66 | 0.3467 | 0.8677 | 1.7016 | 0.0157 | 0.180 |
| 177 | 8.70 | 0.5382 | 1.3439 | 2.6345 | 0.0292 | 0.116 |
| 178 | 8.94 | 0.8535 | 2.1147 | 4.1415 | 0.0201 | 0.0746 |
| 179 | 9.07 | 0.1959 | 0.5157 | 1.0167 | 0.0773 | 0.268 |
| 180 | 9.40 | 0.9525 | 2.2788 | 4.4411 | 0.0245 | 0.0691 |
| 181 | 9.68 | 0.8015 | 1.9014 | 3.7000 | 0.0280 | 0.0825 |
| 182 | 9.83 | 0.8356 | 1.9945 | 3.8834 | 0.0500 | 0.0778 |
| 183 | 9.87 | 0.8665 | 2.0144 | 3.9080 | 0.0195 | 0.0782 |
| 184 | 9.97 | 0.8909 | 2.0656 | 4.0049 | 0.0308 | 0.0759 |
| 185 | 10.15 | 0.9522 | 2.1643 | 4.1842 | 0.0250 | 0.0727 |
| 186 | 10.32 | 0.6816 | 1.5703 | 3.0415 | 0.0432 | 0.0986 |
| 187 | 10.34 | 0.7311 | 1.6656 | 3.2203 | 0.0893 | 0.0907 |
| 188 | 10.53 | 0.8373 | 1.8813 | 3.6299 | 0.0402 | 0.0828 |
| 189 | 10.59 | 0.7920 | 1.7617 | 3.3946 | 0.0446 | 0.0881 |
| 190 | 10.76 | 0.7562 | 1.6928 | 3.2639 | 0.0342 | 0.0922 |
| 191 | 10.94 | 0.7742 | 1.7240 | 3.3204 | 0.0357 | 0.0904 |
| 192 | 11.24 | 0.7458 | 1.6460 | 3.1652 | 0.0785 | 0.0923 |

Over the whole mesh at 300 K, with the branches numbered by frequency and the means weighted by heat capacity:

| Branch | Mean THz | Heat capacity (kJ/(m³ K)) | Mean speed (km/s) | Mean width (THz) | Particle conductivity (mW/(m K)) |
| --- | --- | --- | --- | --- | --- |
| 1 | 0.72 | 11.3 | 0.636 | 0.1480 | 12.0 |
| 2 | 0.81 | 11.3 | 0.534 | 0.1110 | 8.1 |
| 3 | 1.02 | 11.3 | 0.843 | 0.1412 | 4.5 |
| 4 | 1.10 | 11.5 | 0.797 | 0.1427 | 4.0 |
| 5 | 1.24 | 11.5 | 0.728 | 0.1502 | 5.7 |
| 6 | 1.32 | 11.5 | 0.432 | 0.1606 | 1.3 |
| 7 | 1.38 | 11.5 | 0.362 | 0.1875 | 0.7 |
| 8 | 1.43 | 11.5 | 0.335 | 0.2085 | 0.5 |
| 9 | 1.49 | 11.5 | 0.245 | 0.2563 | 0.2 |
| 10 | 1.53 | 11.5 | 0.300 | 0.2576 | 0.3 |
| 11 | 1.58 | 11.5 | 0.189 | 0.2508 | 0.1 |
| 12 | 1.63 | 11.5 | 0.266 | 0.2590 | 0.3 |
| 13 | 1.68 | 11.5 | 0.182 | 0.2862 | 0.1 |
| 14 | 1.72 | 11.5 | 0.279 | 0.2934 | 0.2 |
| 15 | 1.76 | 11.5 | 0.252 | 0.2983 | 0.2 |
| 16 | 1.81 | 11.4 | 0.282 | 0.2895 | 0.3 |
| 17 | 1.86 | 11.4 | 0.332 | 0.3077 | 0.3 |
| 18 | 1.92 | 11.4 | 0.279 | 0.2841 | 0.2 |
| 19 | 1.97 | 11.4 | 0.236 | 0.2865 | 0.2 |
| 20 | 2.02 | 11.4 | 0.249 | 0.3000 | 0.2 |
| 21 | 2.08 | 11.4 | 0.318 | 0.3066 | 0.3 |
| 22 | 2.14 | 11.4 | 0.317 | 0.3153 | 0.3 |
| 23 | 2.20 | 11.4 | 0.326 | 0.3470 | 0.2 |
| 24 | 2.24 | 11.4 | 0.257 | 0.3445 | 0.2 |
| 25 | 2.29 | 11.4 | 0.271 | 0.3722 | 0.2 |
| 26 | 2.35 | 11.4 | 0.286 | 0.3935 | 0.2 |
| 27 | 2.39 | 11.4 | 0.302 | 0.4335 | 0.2 |
| 28 | 2.44 | 11.4 | 0.275 | 0.4608 | 0.1 |
| 29 | 2.48 | 11.4 | 0.255 | 0.4573 | 0.1 |
| 30 | 2.53 | 11.4 | 0.253 | 0.4589 | 0.1 |
| 31 | 2.59 | 11.4 | 0.246 | 0.4463 | 0.1 |
| 32 | 2.63 | 11.4 | 0.235 | 0.4510 | 0.1 |
| 33 | 2.67 | 11.4 | 0.259 | 0.4638 | 0.1 |
| 34 | 2.71 | 11.4 | 0.255 | 0.4384 | 0.1 |
| 35 | 2.75 | 11.3 | 0.228 | 0.4478 | 0.1 |
| 36 | 2.79 | 11.3 | 0.257 | 0.4337 | 0.1 |
| 37 | 2.83 | 11.3 | 0.345 | 0.4195 | 0.2 |
| 38 | 2.87 | 11.3 | 0.244 | 0.4624 | 0.1 |
| 39 | 2.91 | 11.3 | 0.300 | 0.4399 | 0.1 |
| 40 | 2.95 | 11.3 | 0.311 | 0.4550 | 0.2 |
| 41 | 3.00 | 11.3 | 0.243 | 0.4486 | 0.1 |
| 42 | 3.04 | 11.3 | 0.299 | 0.4542 | 0.1 |
| 43 | 3.08 | 11.3 | 0.287 | 0.4689 | 0.1 |
| 44 | 3.12 | 11.3 | 0.248 | 0.4931 | 0.1 |
| 45 | 3.16 | 11.3 | 0.262 | 0.4937 | 0.1 |
| 46 | 3.19 | 11.3 | 0.305 | 0.5075 | 0.1 |
| 47 | 3.23 | 11.3 | 0.278 | 0.5242 | 0.1 |
| 48 | 3.26 | 11.3 | 0.244 | 0.4981 | 0.1 |
| 49 | 3.29 | 11.3 | 0.281 | 0.5028 | 0.1 |
| 50 | 3.33 | 11.3 | 0.265 | 0.5506 | 0.1 |
| 51 | 3.37 | 11.3 | 0.205 | 0.5397 | 0.1 |
| 52 | 3.41 | 11.2 | 0.254 | 0.5356 | 0.1 |
| 53 | 3.44 | 11.2 | 0.267 | 0.5598 | 0.1 |
| 54 | 3.47 | 11.2 | 0.232 | 0.5222 | 0.1 |
| 55 | 3.51 | 11.2 | 0.274 | 0.5290 | 0.1 |
| 56 | 3.54 | 11.2 | 0.264 | 0.4858 | 0.1 |
| 57 | 3.58 | 11.2 | 0.284 | 0.5024 | 0.1 |
| 58 | 3.61 | 11.2 | 0.264 | 0.4841 | 0.1 |
| 59 | 3.64 | 11.2 | 0.269 | 0.4777 | 0.1 |
| 60 | 3.68 | 11.2 | 0.221 | 0.4755 | 0.1 |
| 61 | 3.71 | 11.2 | 0.248 | 0.4802 | 0.1 |
| 62 | 3.75 | 11.2 | 0.282 | 0.5064 | 0.1 |
| 63 | 3.78 | 11.2 | 0.243 | 0.4946 | 0.1 |
| 64 | 3.81 | 11.2 | 0.251 | 0.4733 | 0.1 |
| 65 | 3.85 | 11.2 | 0.281 | 0.5239 | 0.1 |
| 66 | 3.88 | 11.2 | 0.221 | 0.5879 | 0.1 |
| 67 | 3.91 | 11.2 | 0.280 | 0.5510 | 0.1 |
| 68 | 3.95 | 11.2 | 0.274 | 0.5322 | 0.1 |
| 69 | 3.98 | 11.1 | 0.252 | 0.5680 | 0.1 |
| 70 | 4.02 | 11.1 | 0.309 | 0.5363 | 0.1 |
| 71 | 4.05 | 11.1 | 0.283 | 0.5548 | 0.1 |
| 72 | 4.09 | 11.1 | 0.246 | 0.5488 | 0.1 |
| 73 | 4.12 | 11.1 | 0.293 | 0.5583 | 0.1 |
| 74 | 4.15 | 11.1 | 0.275 | 0.5836 | 0.1 |
| 75 | 4.19 | 11.1 | 0.289 | 0.5778 | 0.1 |
| 76 | 4.22 | 11.1 | 0.324 | 0.5626 | 0.1 |
| 77 | 4.25 | 11.1 | 0.299 | 0.5465 | 0.1 |
| 78 | 4.29 | 11.1 | 0.305 | 0.5566 | 0.1 |
| 79 | 4.32 | 11.1 | 0.304 | 0.5561 | 0.1 |
| 80 | 4.35 | 11.1 | 0.277 | 0.5595 | 0.1 |
| 81 | 4.39 | 11.1 | 0.281 | 0.5762 | 0.1 |
| 82 | 4.42 | 11.1 | 0.244 | 0.6065 | 0.1 |
| 83 | 4.46 | 11.1 | 0.256 | 0.5869 | 0.1 |
| 84 | 4.48 | 11.0 | 0.240 | 0.6388 | 0.1 |
| 85 | 4.51 | 11.0 | 0.238 | 0.5877 | 0.1 |
| 86 | 4.55 | 11.0 | 0.241 | 0.6042 | 0.1 |
| 87 | 4.58 | 11.0 | 0.242 | 0.6668 | 0.1 |
| 88 | 4.61 | 11.0 | 0.234 | 0.6367 | 0.1 |
| 89 | 4.64 | 11.0 | 0.215 | 0.6401 | 0.1 |
| 90 | 4.67 | 11.0 | 0.245 | 0.6216 | 0.1 |
| 91 | 4.70 | 11.0 | 0.255 | 0.6037 | 0.1 |
| 92 | 4.73 | 11.0 | 0.238 | 0.6318 | 0.1 |
| 93 | 4.76 | 11.0 | 0.233 | 0.6299 | 0.1 |
| 94 | 4.79 | 11.0 | 0.219 | 0.6127 | 0.1 |
| 95 | 4.83 | 11.0 | 0.226 | 0.6308 | 0.1 |
| 96 | 4.85 | 11.0 | 0.227 | 0.6238 | 0.1 |
| 97 | 4.89 | 11.0 | 0.210 | 0.6393 | 0.1 |
| 98 | 4.92 | 11.0 | 0.214 | 0.6471 | 0.1 |
| 99 | 4.95 | 10.9 | 0.203 | 0.6457 | 0.0 |
| 100 | 4.98 | 10.9 | 0.224 | 0.6422 | 0.1 |
| 101 | 5.00 | 10.9 | 0.212 | 0.6519 | 0.1 |
| 102 | 5.03 | 10.9 | 0.208 | 0.6371 | 0.1 |
| 103 | 5.06 | 10.9 | 0.274 | 0.6372 | 0.1 |
| 104 | 5.08 | 10.9 | 0.233 | 0.6222 | 0.1 |
| 105 | 5.11 | 10.9 | 0.218 | 0.6607 | 0.1 |
| 106 | 5.14 | 10.9 | 0.205 | 0.6232 | 0.0 |
| 107 | 5.17 | 10.9 | 0.192 | 0.6528 | 0.0 |
| 108 | 5.20 | 10.9 | 0.175 | 0.6460 | 0.0 |
| 109 | 5.23 | 10.9 | 0.206 | 0.6490 | 0.0 |
| 110 | 5.25 | 10.9 | 0.214 | 0.6574 | 0.0 |
| 111 | 5.28 | 10.9 | 0.171 | 0.6631 | 0.0 |
| 112 | 5.31 | 10.9 | 0.197 | 0.6647 | 0.0 |
| 113 | 5.34 | 10.9 | 0.221 | 0.6739 | 0.1 |
| 114 | 5.37 | 10.8 | 0.200 | 0.6653 | 0.0 |
| 115 | 5.40 | 10.8 | 0.190 | 0.6496 | 0.0 |
| 116 | 5.43 | 10.8 | 0.185 | 0.6377 | 0.0 |
| 117 | 5.46 | 10.8 | 0.181 | 0.6465 | 0.0 |
| 118 | 5.49 | 10.8 | 0.172 | 0.6449 | 0.0 |
| 119 | 5.52 | 10.8 | 0.203 | 0.6333 | 0.0 |
| 120 | 5.55 | 10.8 | 0.200 | 0.6675 | 0.0 |
| 121 | 5.58 | 10.8 | 0.198 | 0.6551 | 0.0 |
| 122 | 5.61 | 10.8 | 0.185 | 0.6640 | 0.0 |
| 123 | 5.64 | 10.8 | 0.184 | 0.6708 | 0.0 |
| 124 | 5.68 | 10.8 | 0.179 | 0.6863 | 0.0 |
| 125 | 5.71 | 10.8 | 0.150 | 0.7015 | 0.0 |
| 126 | 5.74 | 10.8 | 0.194 | 0.7486 | 0.0 |
| 127 | 5.78 | 10.7 | 0.159 | 0.7208 | 0.0 |
| 128 | 5.81 | 10.7 | 0.174 | 0.7429 | 0.0 |
| 129 | 5.84 | 10.7 | 0.205 | 0.7376 | 0.0 |
| 130 | 5.87 | 10.7 | 0.167 | 0.8100 | 0.0 |
| 131 | 5.91 | 10.7 | 0.175 | 0.8514 | 0.0 |
| 132 | 5.94 | 10.7 | 0.195 | 0.8257 | 0.0 |
| 133 | 5.98 | 10.7 | 0.205 | 0.8240 | 0.0 |
| 134 | 6.01 | 10.7 | 0.174 | 0.8576 | 0.0 |
| 135 | 6.05 | 10.7 | 0.201 | 0.8692 | 0.0 |
| 136 | 6.09 | 10.7 | 0.161 | 0.8776 | 0.0 |
| 137 | 6.12 | 10.7 | 0.177 | 0.8590 | 0.0 |
| 138 | 6.17 | 10.6 | 0.186 | 0.8632 | 0.0 |
| 139 | 6.22 | 10.6 | 0.213 | 0.9027 | 0.0 |
| 140 | 6.28 | 10.6 | 0.245 | 0.9004 | 0.0 |
| 141 | 6.34 | 10.6 | 0.233 | 0.9304 | 0.0 |
| 142 | 6.38 | 10.6 | 0.219 | 0.9057 | 0.0 |
| 143 | 6.43 | 10.6 | 0.216 | 0.8981 | 0.0 |
| 144 | 6.47 | 10.6 | 0.187 | 0.9090 | 0.0 |
| 145 | 6.51 | 10.5 | 0.185 | 0.9299 | 0.0 |
| 146 | 6.55 | 10.5 | 0.253 | 0.9296 | 0.1 |
| 147 | 6.59 | 10.5 | 0.224 | 0.9460 | 0.0 |
| 148 | 6.64 | 10.5 | 0.193 | 0.9940 | 0.0 |
| 149 | 6.69 | 10.5 | 0.222 | 1.0187 | 0.0 |
| 150 | 6.73 | 10.5 | 0.181 | 1.0206 | 0.0 |
| 151 | 6.79 | 10.5 | 0.218 | 1.0217 | 0.0 |
| 152 | 6.85 | 10.4 | 0.252 | 1.0402 | 0.0 |
| 153 | 6.92 | 10.4 | 0.245 | 0.9906 | 0.0 |
| 154 | 6.97 | 10.4 | 0.209 | 0.9733 | 0.0 |
| 155 | 7.04 | 10.4 | 0.301 | 1.1137 | 0.1 |
| 156 | 7.10 | 10.4 | 0.239 | 1.1109 | 0.0 |
| 157 | 7.15 | 10.3 | 0.264 | 1.1387 | 0.0 |
| 158 | 7.21 | 10.3 | 0.302 | 1.1790 | 0.1 |
| 159 | 7.27 | 10.3 | 0.212 | 1.2496 | 0.0 |
| 160 | 7.35 | 10.3 | 0.252 | 1.1102 | 0.1 |
| 161 | 7.40 | 10.3 | 0.195 | 0.9968 | 0.0 |
| 162 | 7.46 | 10.3 | 0.179 | 0.9181 | 0.0 |
| 163 | 7.53 | 10.2 | 0.297 | 1.0533 | 0.1 |
| 164 | 7.60 | 10.2 | 0.230 | 1.0051 | 0.0 |
| 165 | 7.67 | 10.2 | 0.253 | 1.1755 | 0.0 |
| 166 | 7.75 | 10.2 | 0.268 | 1.2268 | 0.0 |
| 167 | 7.81 | 10.1 | 0.228 | 1.2969 | 0.0 |
| 168 | 7.89 | 10.1 | 0.311 | 1.3156 | 0.1 |
| 169 | 7.98 | 10.1 | 0.421 | 1.2915 | 0.1 |
| 170 | 8.09 | 10.0 | 0.307 | 1.2820 | 0.1 |
| 171 | 8.16 | 10.0 | 0.292 | 1.2629 | 0.1 |
| 172 | 8.26 | 10.0 | 0.461 | 1.4472 | 0.1 |
| 173 | 8.38 | 9.9 | 0.499 | 1.5624 | 0.1 |
| 174 | 8.52 | 9.9 | 0.455 | 1.3675 | 0.1 |
| 175 | 8.64 | 9.9 | 0.689 | 1.8440 | 0.2 |
| 176 | 8.79 | 9.8 | 0.677 | 1.7649 | 0.2 |
| 177 | 8.93 | 9.8 | 0.550 | 1.8167 | 0.1 |
| 178 | 9.04 | 9.7 | 0.525 | 1.4596 | 0.1 |
| 179 | 9.16 | 9.7 | 0.443 | 1.5651 | 0.1 |
| 180 | 9.33 | 9.6 | 0.584 | 2.0842 | 0.1 |
| 181 | 9.51 | 9.5 | 0.784 | 2.1045 | 0.2 |
| 182 | 9.69 | 9.5 | 1.024 | 2.0715 | 0.3 |
| 183 | 9.84 | 9.4 | 0.969 | 2.0392 | 0.3 |
| 184 | 10.00 | 9.4 | 0.848 | 2.0373 | 0.2 |
| 185 | 10.17 | 9.3 | 0.671 | 1.9152 | 0.2 |
| 186 | 10.33 | 9.2 | 0.686 | 1.8301 | 0.2 |
| 187 | 10.51 | 9.2 | 0.655 | 1.7782 | 0.2 |
| 188 | 10.66 | 9.1 | 0.530 | 1.8250 | 0.1 |
| 189 | 10.80 | 9.0 | 0.656 | 1.7752 | 0.2 |
| 190 | 10.94 | 9.0 | 0.722 | 1.7110 | 0.2 |
| 191 | 11.14 | 8.9 | 0.812 | 1.6812 | 0.3 |
| 192 | 11.43 | 8.8 | 1.562 | 1.7721 | 1.3 |

The heat capacity comes to 2.08 MJ/(m³ K), and the last column to 0.0558 W/(m K). The mean mode moves at 0.30 km/s and has a width of 0.74 THz, against a mean spacing between branches of 11.99/192 = 0.062 THz. Weighted by the particle conductivity, the median speed is 1.44 km/s, the median lifetime 1.3 ps and the median mean free path 1.6 nm.

#### The conductivity

Conductivities are in W/(m K). x, y and z are the Cartesian axes in which the conventional cell's unit vectors are a = (1.000, 0.000, 0.000), b = (0.265, 0.964, 0.000), c = (0.197, 0.336, 0.921).

| T (K) | xx | yy | zz | yz | xz | xy | Mean as particles | Mean between branches | Mean in total | Width ÷ frequency, capped at 100%, mean by heat capacity |
| --- | --- | --- | --- | --- | --- | --- | --- | --- | --- | --- |
| 50 | 0.642 | 0.684 | 0.586 | −0.022 | −0.018 | −0.052 | 0.473 | 0.164 | 0.638 | 1.7% |
| 100 | 0.581 | 0.643 | 0.540 | −0.006 | −0.026 | −0.003 | 0.176 | 0.412 | 0.588 | 4.4% |
| 150 | 0.625 | 0.691 | 0.577 | −0.003 | −0.026 | 0.005 | 0.112 | 0.519 | 0.631 | 7.0% |
| 200 | 0.641 | 0.706 | 0.593 | −0.001 | −0.024 | 0.007 | 0.083 | 0.563 | 0.647 | 9.5% |
| 300 | 0.635 | 0.697 | 0.591 | 0.001 | −0.021 | 0.009 | 0.056 | 0.585 | 0.641 | 14.5% |
| 400 | 0.613 | 0.673 | 0.575 | 0.002 | −0.018 | 0.010 | 0.042 | 0.578 | 0.620 | 19.5% |
| 500 | 0.590 | 0.647 | 0.556 | 0.003 | −0.016 | 0.011 | 0.034 | 0.564 | 0.598 | 24.4% |
| 600 | 0.567 | 0.622 | 0.537 | 0.004 | −0.014 | 0.011 | 0.028 | 0.547 | 0.575 | 29.3% |
| 750 | 0.534 | 0.587 | 0.509 | 0.004 | −0.012 | 0.011 | 0.023 | 0.521 | 0.544 | 36.7% |
| 900 | 0.505 | 0.556 | 0.483 | 0.004 | −0.010 | 0.011 | 0.019 | 0.496 | 0.515 | 44.0% |

At 300 K the principal values are 0.582, 0.642 and 0.698, and the terms between branches give 91% of the mean. From 300 to 600 K the mean goes as T to the power −0.16, where particles with a classical heat capacity would give −1. The value at 50 K hangs on few modes, and is the least sure.

With the heat capacity C, the mean conductivity gives the diffusivity κ/C, which sets how fast a change of temperature spreads, and the effusivity √(κC), which sets how much heat a surface takes up.

| T (K) | κ (W/(m K)) | C (MJ/(m³ K)) | Diffusivity (mm²/s) | Effusivity (W √s/(m² K)) |
| --- | --- | --- | --- | --- |
| 100 | 0.588 | 1.39 | 0.422 | 910 |
| 300 | 0.641 | 2.08 | 0.309 | 1150 |
| 600 | 0.575 | 2.18 | 0.264 | 1120 |

#### Which phonons carry it

| Frequency (THz) | Particle conductivity at 300 K (mW/(m K)) |
| --- | --- |
| 0.00 to 0.60 | 2.6 |
| 0.60 to 1.20 | 30.3 |
| 1.20 to 1.80 | 5.4 |
| 1.80 to 2.39 | 2.4 |
| 2.39 to 2.99 | 1.7 |
| 2.99 to 3.59 | 1.8 |
| 3.59 to 4.19 | 1.9 |
| 4.19 to 4.79 | 1.6 |
| 4.79 to 5.39 | 1.1 |
| 5.39 to 5.99 | 0.7 |
| 5.99 to 6.59 | 0.5 |
| 6.59 to 7.18 | 0.4 |
| 7.18 to 7.78 | 0.4 |
| 7.78 to 8.38 | 0.4 |
| 8.38 to 8.98 | 0.6 |
| 8.98 to 9.58 | 0.6 |
| 9.58 to 10.18 | 0.9 |
| 10.18 to 10.78 | 0.7 |
| 10.78 to 11.37 | 0.7 |
| 11.37 to 11.97 | 1.1 |

| Mean free path up to (nm) | Share of the particle conductivity |
| --- | --- |
| 0.030 | 0.5% |
| 0.060 | 4.4% |
| 0.12 | 17.2% |
| 0.24 | 29.2% |
| 0.48 | 34.5% |
| 0.96 | 41.3% |
| 1.9 | 51.2% |
| 3.9 | 65.2% |
| 7.7 | 85.1% |

Walls a distance L apart add a rate of about v/L to each mode. This is the mean conductivity with them, taking the terms between branches as unchanged, beside that of an isotopically pure crystal.

| T (K) | Large crystal | L = 10 nm | L = 30 nm | L = 100 nm | L = 1,000 nm | No isotopes |
| --- | --- | --- | --- | --- | --- | --- |
| 100 | 0.588 | 0.510 | 0.541 | 0.567 | 0.586 | 0.590 |
| 300 | 0.641 | 0.629 | 0.636 | 0.639 | 0.640 | 0.641 |
| 600 | 0.575 | 0.572 | 0.574 | 0.575 | 0.575 | 0.575 |

#### Convergence

At 300 K, as means over directions in W/(m K):

| Run | Wave vectors | Range of the constants (Å) | As particles | Between branches | Total |
| --- | --- | --- | --- | --- | --- |
| Main | 48 | 5.68 | 0.056 | 0.585 | 0.641 |
| Coarser mesh | 27 | 5.68 | 0.055 | 0.577 | 0.632 |
| Coarser mesh and shorter range | 27 | 4.66 | 0.056 | 0.578 | 0.634 |

The bar below also uses the test against r²SCAN+rVV10 that was made for the thermal expansion, in which the potential's harmonic forces were 1.01 times DFT's, and its anharmonic ones 1.00 times.

The runs' differences give an error bar on the mean at 300 K. Where the finer mesh gives more, what a mesh misses is taken to go as its spacing. The particle part goes as the harmonic constants to the power 3.5, over the square of the cubic ones, and the coherence roughly as the root of the harmonic ones. Scaling each set to match DFT's forces gives the last two rows.

| Source | Arithmetic | Change (W/(m K)) |
| --- | --- | --- |
| Mesh, carried on to an endless one | (0.641 − 0.632)/(∛(48/27) − 1) | 0.043 |
| Range of the constants | 0.634 − 0.632 | 0.002 |
| The potential against DFT, in the particle part | 0.056 × (1.00²/1.01^3.5 − 1) | −0.002 |
| The potential against DFT, in the coherence | 0.585 × (1/√1.01 − 1) | −0.003 |

The root of the sum of their squares is 0.043 W/(m K).

A finite mesh misses the longest sound waves, and relaxation times treat collisions that keep the crystal momentum as if they resisted the flow. Both tend to make the value too low, and leaving out four-phonon scattering and defects makes it too high.

### The polymorph's values

| T (K) | Mean over directions (W/(m K)) | Share from coherence between branches | Spread among orderings |
| --- | --- | --- | --- |
| 100 | 0.516 | 80% | 0.0070 |
| 200 | 0.610 | 91% | 0.0043 |
| 300 | 0.611 | 94% | 0.0049 |
| 600 | 0.549 | 97% | 0.0083 |
| 900 | 0.489 | 98% | 0.011 |

At 300 K the mean is 0.61 ± 0.04 W/(m K). That bar is the mean's alone, and covers the mesh and the range of the third-order constants, and the potential's difference from DFT. It doesn't cover the harmonic supercell's size, four-phonon scattering, the shift of frequencies with temperature or defects, which may matter more.

At 300 K ordering F2-210 conducts 0.600, 0.675 and 0.570 W/(m K) along its conventional axes a, b and c. Half of its particle part comes from mean free paths under 0.95 nm, and grains of 30 nm would bring the average over the orderings down to 0.609 W/(m K).

The error bar is the weighted mean of the orderings' own, which are 0.033 for ordering F2-210, 0.052 for ordering F2-1 and 0.043 for ordering C. In ordering F2-210 the modes' widths at 300 K average 20% of their frequencies, counting none as over 100%, and modes wider than their frequency hold 0.0% of the heat capacity. The theory takes the widths to be small, so the value is far rougher than its bar. In ordering F2-1 the modes' widths at 300 K average 15% of their frequencies, counting none as over 100%, and modes wider than their frequency hold 0.0% of the heat capacity. The theory takes the widths to be small, so the value is far rougher than its bar. In ordering C the modes' widths at 300 K average 15% of their frequencies, counting none as over 100%, and modes wider than their frequency hold 0.0% of the heat capacity. The theory takes the widths to be small, so the value is far rougher than its bar. In ordering F2-210 56% of the rms force at 300 K isn't harmonic, so its values at that temperature and above are rough. For Cu in ordering F2-210 44% of the rms force isn't harmonic at 100 K, so that element's motion is rough from there. In ordering F2-1 57% of the rms force at 300 K isn't harmonic, so its values at that temperature and above are rough. For Li in ordering F2-1 42% of the rms force isn't harmonic at 100 K, so that element's motion is rough from there. In ordering C 58% of the rms force at 300 K isn't harmonic, so its values at that temperature and above are rough. No separate long-range electric term is added to the phonons, so the splitting of longitudinal from transverse optical modes is missing at Γ and rough near it. The values are for a perfect crystal, and assume that the phase survives at each temperature.

Further known sources of error: the mesh of k-points or wave vectors.

## Powder patterns and thermal motion of polymorph F2

DFT here is VASP in r²SCAN+rVV10.

The phonons here are calculated in the learned interatomic potential that was used for the structure search.

A powder pattern is how a laboratory would recognise the phase. The lines' places follow from the cell by Bragg's law, λ = 2d sin θ, and their strengths from the structure factor F = Σ f·exp(−2π² g·U·g)·exp(2πi g·r), summed over the atoms. Here g is the reciprocal vector of length 1/d, r an atom's place, U its tensor of mean square displacements, and f its scattering strength. For X-rays f starts at the atomic number and falls with sin θ/λ, and for neutrons it's a fixed length, which doesn't grow with the atomic number. Both come from standard tables for neutral, natural atoms. The wavelength is set to λ = 1.5406 Å (copper Kα₁) throughout.

Polymorph F2 is an ensemble of orderings. Patterns were simulated for ordering F2-210 (P1, 64 atoms), ordering F2-1 (P1, 64 atoms) and ordering C (P1, 64 atoms), which stand for 75%, 25% and 0% of its weight at 300 K, each for itself and for any uncalculated orderings that are assigned to it. The drawn pattern is their sum with those weights. Each is a periodic ordering, so disorder within a crystal isn't included.

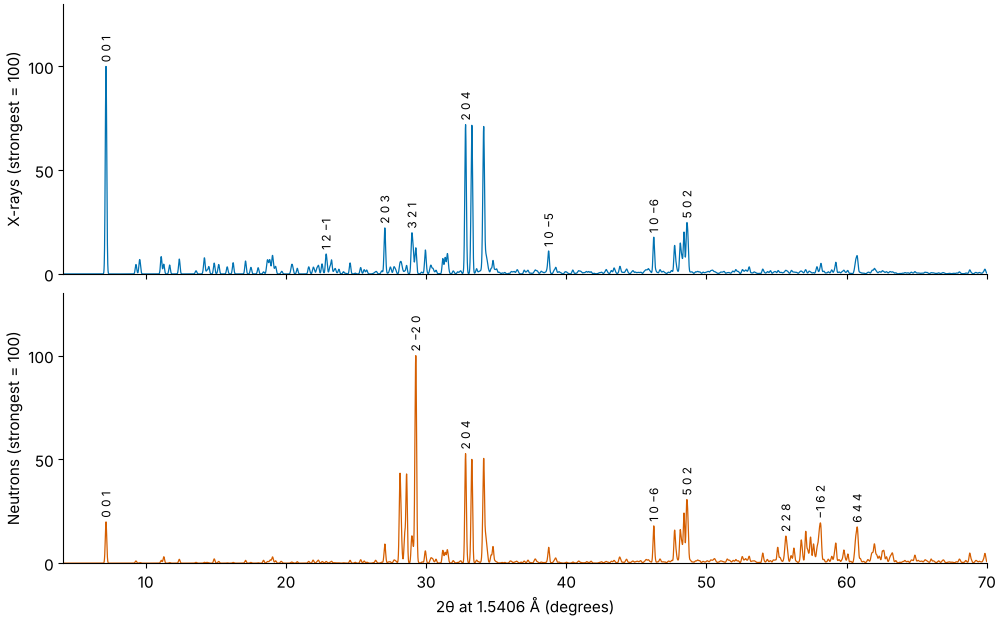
The calculated powder pattern of ordering F2-210, ordering F2-1 and ordering C, added by their weights as separate crystallites, for X-rays (top) and neutrons (bottom). Lines are given a full width of 0.12°, and some strong peaks are labelled, in the conventional cell of ordering F2-210, by the reflection that adds the most at their top.

### Ordering F2-210

DFT's static cell, in P1, has a = 9.771, b = 10.372 and c = 13.228 Å, with α = 67.9°, β = 78.3° and γ = 74.7°. The thermal strain comes from the learned potential's phonons in twelve strained cells. To first order it is the elastic compliance times Σ E·γ/V, where E is a mode's energy with its zero-point part, γ its Grüneisen tensor and V the volume. At 300 K that gives 1.31%, 1.27% and 1.20% along a, b and c. The cell then has a = 9.899, b = 10.504 and c = 13.387 Å, with α = 67.9°, β = 78.4° and γ = 74.5°, which is 3.8% larger in volume. The fractional coordinates are left as DFT's.

#### Thermal motion

An atom of mass m has U = Σ E·e·e*/(m·ω²), averaged over the mesh's wave vectors and summed over the branches, where E is a mode's energy with its zero-point part and e the atom's part of its eigenvector. These come from the learned potential's harmonic phonons, on a mesh of 6×6×6. A finite mesh misses a little of the longest waves' motion. At 300 K the distinct sites have the following, in Å², with B = 8π²U for the mean.

| Element and Wyckoff letter | x | y | z | Least U | Middle | Greatest | Mean U | B |
| --- | --- | --- | --- | --- | --- | --- | --- | --- |
| Na a | 0.1955 | 0.6998 | 0.3938 | 0.0178 | 0.0212 | 0.0287 | 0.0226 | 1.78 |
| Cu a | 0.4360 | 0.9873 | 0.2439 | 0.0223 | 0.0345 | 0.0780 | 0.0449 | 3.55 |
| Li a | 0.0675 | 0.0833 | 0.1950 | 0.0248 | 0.0314 | 0.0462 | 0.0341 | 2.69 |
| Li a | 0.6921 | 0.1999 | 0.1480 | 0.0299 | 0.0311 | 0.0325 | 0.0312 | 2.46 |
| Cu a | 0.7697 | 0.3367 | 0.3195 | 0.0214 | 0.0299 | 0.0615 | 0.0376 | 2.97 |
| Li a | 0.3196 | 0.3160 | 0.0881 | 0.0220 | 0.0353 | 0.0451 | 0.0342 | 2.70 |
| Li a | 0.4336 | 0.4528 | 0.2631 | 0.0193 | 0.0311 | 0.0496 | 0.0333 | 2.63 |
| Li a | 0.9374 | 0.4352 | 0.0318 | 0.0329 | 0.0370 | 0.0412 | 0.0370 | 2.92 |
| Li a | 0.0677 | 0.5602 | 0.2037 | 0.0238 | 0.0387 | 0.0527 | 0.0384 | 3.03 |
| Li a | 0.6869 | 0.6895 | 0.1483 | 0.0260 | 0.0286 | 0.0392 | 0.0313 | 2.47 |
| Li a | 0.3156 | 0.8168 | 0.0886 | 0.0259 | 0.0287 | 0.0536 | 0.0361 | 2.85 |
| Cu a | 0.5304 | 0.5811 | 0.4444 | 0.0183 | 0.0350 | 0.0718 | 0.0417 | 3.29 |
| Ag a | 0.8171 | 0.8171 | 0.3359 | 0.0190 | 0.0268 | 0.0389 | 0.0282 | 2.23 |
| K a | 0.5790 | 0.0489 | 0.4666 | 0.0147 | 0.0209 | 0.0306 | 0.0220 | 1.74 |
| K a | 0.9070 | 0.4545 | 0.5257 | 0.0139 | 0.0190 | 0.0311 | 0.0214 | 1.69 |
| Na a | 0.3127 | 0.8066 | 0.5944 | 0.0147 | 0.0245 | 0.0316 | 0.0236 | 1.86 |
| Ag a | 0.3124 | 0.3077 | 0.5894 | 0.0137 | 0.0419 | 0.0531 | 0.0363 | 2.86 |
| Cu a | 0.9147 | 0.9238 | 0.5824 | 0.0151 | 0.0298 | 0.0508 | 0.0319 | 2.52 |
| Na a | 0.1649 | 0.1925 | 0.4002 | 0.0159 | 0.0303 | 0.0510 | 0.0324 | 2.56 |
| Li a | 0.9437 | 0.9387 | 0.0278 | 0.0292 | 0.0312 | 0.0405 | 0.0336 | 2.65 |
| Li a | 0.5582 | 0.0636 | 0.9689 | 0.0317 | 0.0324 | 0.0348 | 0.0330 | 2.60 |
| Li a | 0.4357 | 0.4197 | 0.7968 | 0.0205 | 0.0372 | 0.0764 | 0.0447 | 3.53 |
| Li a | 0.5593 | 0.5622 | 0.9695 | 0.0251 | 0.0328 | 0.0427 | 0.0335 | 2.65 |
| Na a | 0.0573 | 0.5581 | 0.7240 | 0.0163 | 0.0181 | 0.0218 | 0.0187 | 1.48 |
| Cl a | 0.4390 | 0.6799 | 0.7916 | 0.0135 | 0.0182 | 0.0231 | 0.0183 | 1.44 |
| Cl a | 0.1874 | 0.9433 | 0.9096 | 0.0126 | 0.0164 | 0.0186 | 0.0159 | 1.25 |
| Cl a | 0.0544 | 0.8120 | 0.7360 | 0.0138 | 0.0144 | 0.0215 | 0.0166 | 1.31 |
| Cl a | 0.3166 | 0.5688 | 0.0931 | 0.0139 | 0.0173 | 0.0195 | 0.0169 | 1.33 |
| Cl a | 0.6760 | 0.9180 | 0.6894 | 0.0146 | 0.0177 | 0.0282 | 0.0202 | 1.59 |
| Cl a | 0.4384 | 0.1750 | 0.7938 | 0.0148 | 0.0173 | 0.0195 | 0.0172 | 1.36 |
| Cl a | 0.2962 | 0.0563 | 0.6118 | 0.0133 | 0.0181 | 0.0374 | 0.0230 | 1.81 |
| Cl a | 0.5570 | 0.8119 | 0.9745 | 0.0151 | 0.0158 | 0.0180 | 0.0163 | 1.29 |
| Cl a | 0.9257 | 0.1480 | 0.5563 | 0.0135 | 0.0244 | 0.0297 | 0.0226 | 1.78 |
| Cl a | 0.6721 | 0.4085 | 0.7004 | 0.0150 | 0.0171 | 0.0196 | 0.0172 | 1.36 |
| Cl a | 0.5847 | 0.3417 | 0.4667 | 0.0147 | 0.0210 | 0.0617 | 0.0325 | 2.56 |
| Cl a | 0.8075 | 0.0501 | 0.8605 | 0.0146 | 0.0166 | 0.0206 | 0.0173 | 1.36 |
| Cl a | 0.1968 | 0.4466 | 0.3858 | 0.0150 | 0.0181 | 0.0261 | 0.0197 | 1.56 |
| Cl a | 0.9435 | 0.7395 | 0.5249 | 0.0138 | 0.0221 | 0.0287 | 0.0215 | 1.70 |
| Cl a | 0.8300 | 0.5528 | 0.3044 | 0.0158 | 0.0181 | 0.0244 | 0.0194 | 1.53 |
| Cl a | 0.0493 | 0.2943 | 0.7378 | 0.0134 | 0.0171 | 0.0182 | 0.0162 | 1.28 |
| Cl a | 0.4534 | 0.6787 | 0.2684 | 0.0147 | 0.0178 | 0.0252 | 0.0193 | 1.52 |
| Cl a | 0.2505 | 0.9418 | 0.3791 | 0.0136 | 0.0194 | 0.0553 | 0.0294 | 2.32 |
| Cl a | 0.0659 | 0.8256 | 0.2014 | 0.0178 | 0.0184 | 0.0252 | 0.0205 | 1.62 |
| Cl a | 0.3136 | 0.5511 | 0.5979 | 0.0134 | 0.0165 | 0.0423 | 0.0241 | 1.90 |
| Cl a | 0.6688 | 0.9439 | 0.1614 | 0.0186 | 0.0212 | 0.0254 | 0.0218 | 1.72 |
| Cl a | 0.4470 | 0.2157 | 0.2595 | 0.0149 | 0.0188 | 0.0192 | 0.0176 | 1.39 |
| Cl a | 0.3118 | 0.0650 | 0.0829 | 0.0156 | 0.0159 | 0.0187 | 0.0167 | 1.32 |
| Cl a | 0.5990 | 0.7391 | 0.4938 | 0.0146 | 0.0199 | 0.0278 | 0.0208 | 1.64 |
| Cl a | 0.9341 | 0.1886 | 0.0273 | 0.0154 | 0.0167 | 0.0191 | 0.0171 | 1.35 |
| Cl a | 0.6877 | 0.4479 | 0.1375 | 0.0147 | 0.0162 | 0.0212 | 0.0174 | 1.37 |
| Cl a | 0.5582 | 0.3072 | 0.9763 | 0.0154 | 0.0162 | 0.0184 | 0.0167 | 1.32 |
| Cl a | 0.8381 | 0.1067 | 0.3121 | 0.0153 | 0.0196 | 0.0269 | 0.0206 | 1.63 |
| Cl a | 0.1934 | 0.4233 | 0.9084 | 0.0133 | 0.0166 | 0.0213 | 0.0170 | 1.35 |
| Cl a | 0.9269 | 0.6935 | 0.0305 | 0.0137 | 0.0170 | 0.0204 | 0.0170 | 1.34 |
| Cl a | 0.8039 | 0.5591 | 0.8532 | 0.0145 | 0.0180 | 0.0197 | 0.0174 | 1.37 |
| Cl a | 0.0835 | 0.3225 | 0.1905 | 0.0157 | 0.0178 | 0.0216 | 0.0184 | 1.45 |
| Li a | 0.1854 | 0.1870 | 0.9031 | 0.0211 | 0.0325 | 0.0461 | 0.0333 | 2.63 |
| Li a | 0.8023 | 0.8069 | 0.8590 | 0.0261 | 0.0301 | 0.0396 | 0.0319 | 2.52 |
| Li a | 0.8074 | 0.3023 | 0.8568 | 0.0217 | 0.0371 | 0.0391 | 0.0326 | 2.58 |
| Na a | 0.1852 | 0.6819 | 0.9144 | 0.0156 | 0.0172 | 0.0177 | 0.0168 | 1.33 |
| Li a | 0.6674 | 0.6592 | 0.6891 | 0.0237 | 0.0292 | 0.0519 | 0.0349 | 2.76 |
| Li a | 0.6857 | 0.1741 | 0.6862 | 0.0302 | 0.0340 | 0.0726 | 0.0456 | 3.60 |
| Li a | 0.4308 | 0.9318 | 0.7976 | 0.0264 | 0.0294 | 0.0486 | 0.0348 | 2.75 |
| Li a | 0.0559 | 0.0572 | 0.7313 | 0.0217 | 0.0372 | 0.0402 | 0.0330 | 2.61 |

| T (K) | Mean U of Na | Mean U of Cu | Mean U of Li | Mean U of Ag | Mean U of K | Mean U of Cl |
| --- | --- | --- | --- | --- | --- | --- |
| 0 | 0.0053 | 0.0044 | 0.0121 | 0.0032 | 0.0040 | 0.0040 |
| 100 | 0.0090 | 0.0136 | 0.0160 | 0.0111 | 0.0081 | 0.0074 |
| 200 | 0.0157 | 0.0262 | 0.0249 | 0.0216 | 0.0147 | 0.0133 |
| 300 | 0.0228 | 0.0390 | 0.0351 | 0.0322 | 0.0217 | 0.0194 |
| 400 | 0.0301 | 0.0519 | 0.0457 | 0.0429 | 0.0287 | 0.0257 |
| 600 | 0.0448 | 0.0778 | 0.0673 | 0.0643 | 0.0429 | 0.0383 |
| 900 | 0.0669 | 0.1165 | 0.1002 | 0.0964 | 0.0642 | 0.0573 |

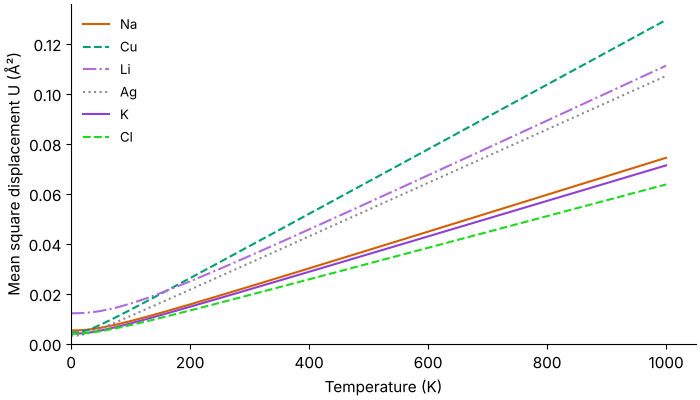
The harmonic mean square displacement along one direction in ordering F2-210, averaged over directions and over each element's atoms. What remains at 0 K is zero-point motion.

#### The strongest X-ray line, worked through

For 0 0 1, d = 12.3211 Å, so 2θ = 7.17° and sin θ/λ = 0.0406 per Å. Each element's sum is over its atoms in the calculated cell of 64, and holds their phases and thermal factors.

| Element | f (electrons) | Sum, real part | Imaginary part |
| --- | --- | --- | --- |
| Na | 10.71 | −1.721 | −0.852 |
| Cu | 28.63 | −2.181 | 1.746 |
| Li | 2.80 | 9.104 | −1.330 |
| Ag | 46.42 | −1.354 | 0.326 |
| K | 18.45 | −1.961 | 0.047 |
| Cl | 16.67 | 2.255 | −0.127 |

Adding f times each sum gives |F| = 127.5 electrons. The line's strength is |F|² times the number of equivalent reflections, 2, times the Lorentz and polarisation factor (1 + cos²2θ)/(sin²θ·cos θ) = 508.7. Neutrons have the same form without the factor 1 + cos²2θ.

#### Lines

From 2θ = 3.1° to 70°, 239 distinct reflections reach 1% of the strongest for X-rays or for neutrons. These are the 150 strongest. Reflections that overlap are listed apart.

| h k l | d (Å) | 2θ (°) | Equivalents | X-ray F (electrons) | X-ray strength (strongest = 100) | Neutron F (fm) | Neutron strength (strongest = 100) |
| --- | --- | --- | --- | --- | --- | --- | --- |
| 0 0 1 | 12.3211 | 7.17 | 2 | 127.5 | 100.0 | 36.7 | 32.3 |
| 1 0 0 | 9.4784 | 9.32 | 2 | 27.6 | 2.8 | 3.6 | 0.2 |
| 0 1 1 | 9.2050 | 9.60 | 2 | 38.5 | 5.1 | 6.5 | 0.6 |
| 1 0 1 | 7.9605 | 11.11 | 2 | 65.5 | 10.9 | 15.9 | 2.5 |
| 1 1 1 | 7.8268 | 11.30 | 2 | 30.2 | 2.2 | 24.6 | 5.9 |
| 1 1 0 | 7.5565 | 11.70 | 2 | 44.6 | 4.6 | 5.8 | 0.3 |
| 1 0 −1 | 7.1327 | 12.40 | 2 | 65.1 | 8.6 | 20.7 | 3.5 |
| 0 1 2 | 6.2347 | 14.19 | 2 | 81.2 | 10.2 | 12.1 | 0.9 |
| 1 −1 0 | 6.1022 | 14.50 | 2 | 55.6 | 4.6 | 4.2 | 0.1 |
| 1 1 2 | 5.9433 | 14.89 | 2 | 62.5 | 5.5 | 26.8 | 4.0 |
| −1 1 1 | 5.8181 | 15.22 | 2 | 66.1 | 5.9 | 17.4 | 1.6 |
| 1 1 −1 | 5.6010 | 15.81 | 2 | 57.7 | 4.1 | 7.9 | 0.3 |
| 1 0 2 | 5.4551 | 16.24 | 2 | 78.6 | 7.3 | 11.2 | 0.6 |
| 1 −1 1 | 5.1748 | 17.12 | 2 | 89.9 | 8.5 | 25.7 | 2.8 |
| 1 2 1 | 5.0654 | 17.49 | 2 | 44.0 | 2.0 | 5.8 | 0.1 |
| 0 2 1 | 5.0557 | 17.53 | 2 | 47.6 | 2.3 | 8.3 | 0.3 |
| 1 0 −2 | 4.9174 | 18.02 | 2 | 64.3 | 3.9 | 6.7 | 0.2 |
| 2 1 1 | 4.8164 | 18.41 | 2 | 21.8 | 0.4 | 26.1 | 2.5 |
| 0 2 0 | 4.7559 | 18.64 | 2 | 66.1 | 3.9 | 10.2 | 0.4 |
| 2 0 0 | 4.7392 | 18.71 | 2 | 88.1 | 6.8 | 16.6 | 1.0 |
| 1 2 2 | 4.7077 | 18.83 | 2 | 86.5 | 6.5 | 14.3 | 0.7 |
| −1 1 2 | 4.6931 | 18.89 | 2 | 67.9 | 4.0 | 29.3 | 3.0 |
| 1 2 0 | 4.6625 | 19.02 | 2 | 78.7 | 5.3 | 29.3 | 3.0 |
| 2 1 0 | 4.6507 | 19.07 | 2 | 73.7 | 4.6 | 32.4 | 3.6 |
| 0 2 2 | 4.6025 | 19.27 | 2 | 53.2 | 2.3 | 23.0 | 1.8 |
| 2 0 1 | 4.6011 | 19.28 | 2 | 52.1 | 2.2 | 11.0 | 0.4 |
| 0 1 3 | 4.3510 | 20.39 | 2 | 70.5 | 3.7 | 17.8 | 1.0 |
| 2 1 2 | 4.3373 | 20.46 | 2 | 69.7 | 3.6 | 9.3 | 0.3 |
| 2 0 −1 | 4.2645 | 20.81 | 2 | 73.4 | 3.8 | 22.7 | 1.5 |
| 0 0 3 | 4.1070 | 21.62 | 2 | 75.1 | 3.7 | 20.7 | 1.2 |
| 1 −1 2 | 4.0487 | 21.94 | 2 | 58.4 | 2.2 | 31.7 | 2.7 |
| −1 2 1 | 4.0313 | 22.03 | 2 | 57.7 | 2.1 | 11.0 | 0.3 |
| 2 1 −1 | 3.9989 | 22.21 | 2 | 64.4 | 2.6 | 17.7 | 0.8 |
| 2 0 2 | 3.9802 | 22.32 | 2 | 73.4 | 3.3 | 30.7 | 2.4 |
| 1 0 3 | 3.9344 | 22.58 | 2 | 77.0 | 3.5 | 14.5 | 0.5 |
| 1 2 −1 | 3.8866 | 22.86 | 2 | 141.6 | 11.7 | 25.5 | 1.6 |
| 0 2 3 | 3.8217 | 23.26 | 2 | 129.3 | 9.4 | 29.4 | 2.0 |
| −2 1 1 | 3.7920 | 23.44 | 2 | 59.9 | 2.0 | 12.1 | 0.3 |
| 2 2 0 | 3.7783 | 23.53 | 2 | 73.4 | 3.0 | 9.8 | 0.2 |
| −1 2 2 | 3.7383 | 23.78 | 2 | 77.4 | 3.2 | 12.3 | 0.3 |
| 2 1 3 | 3.6184 | 24.58 | 2 | 111.7 | 6.2 | 34.7 | 2.6 |
| 1 −2 1 | 3.5134 | 25.33 | 2 | 89.3 | 3.7 | 38.8 | 3.0 |
| 2 2 3 | 3.4777 | 25.59 | 2 | 72.9 | 2.4 | 31.3 | 1.9 |
| 0 1 −3 | 3.3738 | 26.40 | 2 | 45.7 | 0.9 | 39.3 | 2.9 |
| 0 3 2 | 3.3187 | 26.84 | 2 | 70.1 | 2.0 | 24.5 | 1.1 |
| 2 0 3 | 3.2936 | 27.05 | 2 | 212.4 | 18.4 | 86.5 | 13.2 |
| 2 2 −1 | 3.2935 | 27.05 | 2 | 93.2 | 3.5 | 22.0 | 0.9 |
| −1 2 3 | 3.2486 | 27.43 | 2 | 89.5 | 3.2 | 24.8 | 1.1 |
| 2 −1 2 | 3.2411 | 27.50 | 2 | 74.6 | 2.2 | 13.8 | 0.3 |
| 1 3 0 | 3.2175 | 27.70 | 2 | 98.1 | 3.7 | 32.4 | 1.8 |
| 2 3 2 | 3.1695 | 28.13 | 2 | 16.4 | 0.1 | 36.8 | 2.2 |
| 1 2 −2 | 3.1690 | 28.14 | 2 | 113.6 | 4.8 | 232.5 | 88.3 |
| 3 0 0 | 3.1595 | 28.22 | 2 | 65.5 | 1.6 | 39.8 | 2.6 |
| 0 2 4 | 3.1174 | 28.61 | 2 | 126.3 | 5.8 | 247.8 | 97.2 |
| 0 0 4 | 3.0803 | 28.96 | 2 | 73.1 | 1.9 | 24.3 | 0.9 |
| 3 2 1 | 3.0793 | 28.97 | 2 | 190.9 | 12.8 | 99.2 | 15.2 |
| −2 2 1 | 3.0685 | 29.08 | 2 | 190.3 | 12.7 | 86.7 | 11.5 |
| 0 3 3 | 3.0683 | 29.08 | 2 | 82.3 | 2.4 | 30.9 | 1.5 |
| 2 −2 0 | 3.0511 | 29.25 | 2 | 150.6 | 7.8 | 256.7 | 100.0 |
| 3 2 2 | 3.0467 | 29.29 | 2 | 143.2 | 7.1 | 256.9 | 99.9 |
| 3 0 −1 | 2.9804 | 29.96 | 2 | 181.6 | 10.8 | 79.6 | 9.2 |
| 2 0 −3 | 2.9433 | 30.34 | 2 | 87.1 | 2.4 | 35.2 | 1.8 |
| −1 3 1 | 2.9408 | 30.37 | 2 | 73.9 | 1.7 | 43.1 | 2.6 |
| 3 2 0 | 2.9315 | 30.47 | 2 | 76.7 | 1.9 | 50.6 | 3.6 |
| −2 2 2 | 2.9091 | 30.71 | 2 | 88.3 | 2.4 | 55.4 | 4.3 |
| 2 −2 1 | 2.8652 | 31.19 | 2 | 151.8 | 6.9 | 84.9 | 9.7 |
| 1 3 −1 | 2.8556 | 31.30 | 2 | 72.4 | 1.6 | 43.2 | 2.5 |
| 3 2 3 | 2.8492 | 31.37 | 2 | 154.3 | 7.1 | 72.5 | 7.0 |
| 1 0 −4 | 2.8366 | 31.51 | 2 | 141.6 | 5.9 | 76.4 | 7.7 |
| 1 −3 0 | 2.8327 | 31.56 | 2 | 123.5 | 4.5 | 49.9 | 3.3 |
| 2 2 −2 | 2.8005 | 31.93 | 2 | 81.1 | 1.9 | 44.3 | 2.5 |
| 2 0 4 | 2.7275 | 32.81 | 2 | 556.1 | 83.4 | 282.6 | 97.7 |
| 3 0 −2 | 2.6904 | 33.27 | 2 | 566.0 | 83.8 | 281.5 | 94.5 |
| 3 3 1 | 2.6643 | 33.61 | 2 | 103.6 | 2.7 | 48.3 | 2.7 |
| 1 4 2 | 2.6256 | 34.12 | 2 | 587.5 | 85.5 | 293.0 | 97.6 |
| 1 2 −3 | 2.6160 | 34.25 | 2 | 202.7 | 10.1 | 151.9 | 26.1 |
| 1 −3 1 | 2.6101 | 34.33 | 2 | 113.3 | 3.1 | 51.6 | 3.0 |
| 1 −1 4 | 2.6007 | 34.46 | 2 | 99.8 | 2.4 | 22.2 | 0.6 |
| 0 2 5 | 2.5776 | 34.78 | 2 | 185.9 | 8.2 | 127.0 | 17.7 |
| 1 4 3 | 2.5590 | 35.04 | 2 | 117.4 | 3.2 | 33.9 | 1.2 |
| 0 3 −2 | 2.4933 | 35.99 | 2 | 21.7 | 0.1 | 43.9 | 2.0 |
| 2 0 −4 | 2.4587 | 36.52 | 2 | 99.1 | 2.1 | 23.7 | 0.6 |
| 3 3 4 | 2.4275 | 37.00 | 2 | 95.0 | 1.9 | 36.4 | 1.3 |
| 3 0 −3 | 2.3776 | 37.81 | 2 | 52.5 | 0.5 | 55.1 | 2.9 |
| 1 0 −5 | 2.3218 | 38.75 | 2 | 224.0 | 9.4 | 110.8 | 11.1 |
| 2 0 5 | 2.2952 | 39.22 | 2 | 82.4 | 1.2 | 59.9 | 3.2 |
| 2 3 6 | 2.1092 | 42.84 | 2 | 113.4 | 1.9 | 43.2 | 1.4 |
| 1 −4 1 | 2.0643 | 43.82 | 2 | 164.1 | 3.8 | 69.5 | 3.5 |
| 3 4 5 | 2.0420 | 44.32 | 2 | 118.7 | 2.0 | 50.8 | 1.8 |
| −3 2 4 | 1.9828 | 45.72 | 2 | 75.9 | 0.7 | 52.3 | 1.8 |
| 4 4 1 | 1.9776 | 45.85 | 2 | 145.1 | 2.7 | 63.7 | 2.7 |
| 1 0 −6 | 1.9616 | 46.25 | 2 | 376.1 | 17.8 | 214.6 | 30.4 |
| 2 4 −2 | 1.9433 | 46.71 | 2 | 104.8 | 1.4 | 54.2 | 1.9 |
| 0 4 6 | 1.9109 | 47.55 | 2 | 77.6 | 0.7 | 53.2 | 1.8 |
| 1 −4 2 | 1.9040 | 47.73 | 2 | 393.3 | 18.2 | 231.3 | 33.4 |
| 4 4 0 | 1.8891 | 48.13 | 2 | 406.8 | 19.1 | 232.1 | 33.2 |
| 3 4 6 | 1.8794 | 48.39 | 2 | 436.8 | 21.7 | 264.7 | 42.8 |
| 5 0 2 | 1.8724 | 48.59 | 2 | 428.3 | 20.7 | 263.3 | 42.1 |
| −2 4 4 | 1.8692 | 48.68 | 2 | 433.7 | 21.1 | 255.8 | 39.6 |
| 4 −2 2 | 1.8447 | 49.36 | 2 | 85.5 | 0.8 | 56.1 | 1.9 |
| 4 4 −1 | 1.7736 | 51.48 | 2 | 78.6 | 0.6 | 86.4 | 4.1 |
| 2 4 −3 | 1.7542 | 52.10 | 2 | 160.3 | 2.5 | 79.0 | 3.4 |
| 1 −4 3 | 1.7403 | 52.54 | 2 | 104.5 | 1.0 | 92.8 | 4.6 |
| 3 −3 3 | 1.7249 | 53.05 | 2 | 98.7 | 0.9 | 61.0 | 2.0 |
| 0 4 7 | 1.7248 | 53.05 | 2 | 150.1 | 2.1 | 85.9 | 3.9 |
| 1 0 −7 | 1.6965 | 54.01 | 2 | 139.8 | 1.7 | 115.1 | 6.7 |
| 0 2 −6 | 1.6869 | 54.34 | 2 | 75.9 | 0.5 | 61.4 | 1.9 |
| 1 −2 6 | 1.6661 | 55.08 | 2 | 85.7 | 0.6 | 173.0 | 14.8 |
| 1 6 5 | 1.6647 | 55.13 | 2 | 112.5 | 1.1 | 64.7 | 2.1 |
| −4 3 3 | 1.6584 | 55.36 | 2 | 79.7 | 0.5 | 61.2 | 1.8 |
| 2 2 8 | 1.6502 | 55.65 | 2 | 111.2 | 1.0 | 199.7 | 19.4 |
| 4 2 −4 | 1.6484 | 55.72 | 2 | 31.8 | 0.1 | 151.6 | 11.1 |
| −3 2 6 | 1.6344 | 56.24 | 2 | 44.9 | 0.2 | 171.9 | 14.1 |
| 4 −2 4 | 1.6206 | 56.76 | 2 | 118.5 | 1.1 | 218.0 | 22.4 |
| 5 2 6 | 1.6122 | 57.08 | 2 | 126.2 | 1.2 | 229.7 | 24.6 |
| 2 6 0 | 1.6088 | 57.22 | 2 | 27.2 | 0.1 | 162.6 | 12.3 |
| 6 2 0 | 1.6036 | 57.42 | 2 | 77.5 | 0.5 | 197.7 | 18.1 |
| −5 2 2 | 1.5981 | 57.63 | 2 | 90.0 | 0.6 | 207.5 | 19.8 |
| 4 6 3 | 1.5914 | 57.90 | 2 | 156.2 | 1.8 | 127.3 | 7.4 |
| 1 6 6 | 1.5884 | 58.02 | 2 | 51.1 | 0.2 | 196.4 | 17.6 |
| −1 6 3 | 1.5870 | 58.08 | 2 | 140.9 | 1.5 | 83.9 | 3.2 |
| −1 6 2 | 1.5866 | 58.09 | 2 | 65.6 | 0.3 | 195.5 | 17.4 |
| 4 6 4 | 1.5848 | 58.16 | 2 | 50.3 | 0.2 | 192.2 | 16.7 |
| 2 4 −4 | 1.5845 | 58.18 | 2 | 266.5 | 5.3 | 161.8 | 11.9 |
| −1 6 4 | 1.5616 | 59.11 | 2 | 81.9 | 0.5 | 65.1 | 1.9 |
| −1 6 1 | 1.5607 | 59.15 | 2 | 126.1 | 1.1 | 113.1 | 5.6 |
| 0 4 8 | 1.5587 | 59.23 | 2 | 325.2 | 7.6 | 213.9 | 20.2 |
| 4 6 5 | 1.5529 | 59.48 | 2 | 120.9 | 1.0 | 75.5 | 2.5 |
| 1 0 8 | 1.5482 | 59.68 | 2 | 91.8 | 0.6 | 66.3 | 1.9 |
| 6 2 −1 | 1.5453 | 59.80 | 2 | 145.8 | 1.5 | 145.6 | 9.2 |
| −5 2 3 | 1.5384 | 60.09 | 2 | 142.5 | 1.4 | 132.6 | 7.6 |
| 4 −4 0 | 1.5256 | 60.65 | 2 | 332.2 | 7.5 | 228.5 | 22.2 |
| 6 4 4 | 1.5233 | 60.75 | 2 | 346.0 | 8.1 | 236.2 | 23.7 |
| 2 6 −1 | 1.5217 | 60.82 | 2 | 172.7 | 2.0 | 176.0 | 13.1 |
| 4 −2 5 | 1.5008 | 61.76 | 2 | 100.0 | 0.7 | 122.4 | 6.2 |
| 1 6 7 | 1.4990 | 61.84 | 2 | 138.6 | 1.3 | 116.8 | 5.6 |
| 4 0 7 | 1.4963 | 61.97 | 2 | 110.1 | 0.8 | 71.7 | 2.1 |
| 4 2 −5 | 1.4961 | 61.98 | 2 | 163.7 | 1.7 | 184.6 | 14.0 |
| 5 2 7 | 1.4924 | 62.15 | 2 | 96.2 | 0.6 | 105.7 | 4.6 |
| 6 3 −1 | 1.4877 | 62.37 | 2 | 100.6 | 0.6 | 72.3 | 2.1 |
| −3 2 7 | 1.4839 | 62.54 | 2 | 152.2 | 1.5 | 164.9 | 11.1 |
| 1 −2 7 | 1.4815 | 62.66 | 2 | 136.2 | 1.2 | 171.7 | 12.0 |
| 4 0 −6 | 1.4716 | 63.13 | 2 | 91.1 | 0.5 | 76.4 | 2.3 |
| 2 2 9 | 1.4686 | 63.27 | 2 | 119.6 | 0.9 | 145.1 | 8.4 |
| 2 4 −5 | 1.4362 | 64.87 | 2 | 144.0 | 1.2 | 139.3 | 7.5 |
| 6 0 −3 | 1.4215 | 65.62 | 2 | 98.3 | 0.6 | 69.1 | 1.8 |
| 0 4 9 | 1.4139 | 66.02 | 2 | 99.5 | 0.6 | 90.9 | 3.1 |
| 1 0 9 | 1.3772 | 68.02 | 2 | 122.1 | 0.8 | 80.7 | 2.4 |
| 4 0 8 | 1.3638 | 68.78 | 2 | 218.8 | 2.5 | 169.2 | 10.2 |
| 6 0 −4 | 1.3452 | 69.87 | 2 | 240.1 | 2.9 | 168.5 | 9.9 |

### Ordering F2-1

DFT's static cell, in P1, has a = 9.729, b = 10.345 and c = 13.326 Å, with α = 68.0°, β = 78.9° and γ = 74.9°. The thermal strain comes from the learned potential's phonons in twelve strained cells. To first order it is the elastic compliance times Σ E·γ/V, where E is a mode's energy with its zero-point part, γ its Grüneisen tensor and V the volume. At 300 K that gives 1.73%, 1.71% and 0.68% along a, b and c. The cell then has a = 9.897, b = 10.521 and c = 13.417 Å, with α = 67.5°, β = 78.5° and γ = 74.7°, which is 3.6% larger in volume. The fractional coordinates are left as DFT's.

#### Thermal motion

An atom of mass m has U = Σ E·e·e*/(m·ω²), averaged over the mesh's wave vectors and summed over the branches, where E is a mode's energy with its zero-point part and e the atom's part of its eigenvector. These come from the learned potential's harmonic phonons, on a mesh of 8×6×6. A finite mesh misses a little of the longest waves' motion. At 300 K the distinct sites have the following, in Å², with B = 8π²U for the mean.

| Element and Wyckoff letter | x | y | z | Least U | Middle | Greatest | Mean U | B |
| --- | --- | --- | --- | --- | --- | --- | --- | --- |
| Li a | 0.2036 | 0.6872 | 0.3981 | 0.0270 | 0.0305 | 0.0345 | 0.0306 | 2.42 |
| Li a | 0.4313 | 0.9394 | 0.2794 | 0.0272 | 0.0311 | 0.0317 | 0.0300 | 2.37 |
| Li a | 0.0585 | 0.0567 | 0.2309 | 0.0217 | 0.0373 | 0.0407 | 0.0332 | 2.62 |
| Li a | 0.6756 | 0.1824 | 0.1671 | 0.0220 | 0.0331 | 0.0523 | 0.0358 | 2.83 |
| Li a | 0.8117 | 0.3117 | 0.3429 | 0.0236 | 0.0385 | 0.0597 | 0.0406 | 3.21 |
| Li a | 0.3127 | 0.3029 | 0.1112 | 0.0236 | 0.0380 | 0.0461 | 0.0359 | 2.83 |
| Li a | 0.4341 | 0.4342 | 0.2857 | 0.0232 | 0.0322 | 0.0347 | 0.0301 | 2.37 |
| Li a | 0.9153 | 0.4131 | 0.0660 | 0.0221 | 0.0291 | 0.0341 | 0.0284 | 2.24 |
| Li a | 0.0582 | 0.5537 | 0.2337 | 0.0281 | 0.0294 | 0.0361 | 0.0312 | 2.46 |
| Li a | 0.6751 | 0.6807 | 0.1719 | 0.0282 | 0.0294 | 0.0320 | 0.0299 | 2.36 |
| Li a | 0.3128 | 0.8000 | 0.1115 | 0.0290 | 0.0320 | 0.0389 | 0.0333 | 2.63 |
| Li a | 0.5627 | 0.5708 | 0.4576 | 0.0271 | 0.0292 | 0.0417 | 0.0326 | 2.58 |
| Li a | 0.8089 | 0.8148 | 0.3443 | 0.0301 | 0.0313 | 0.0348 | 0.0321 | 2.53 |
| Li a | 0.5686 | 0.0712 | 0.4576 | 0.0234 | 0.0366 | 0.0403 | 0.0334 | 2.64 |
| Li a | 0.9407 | 0.4361 | 0.5176 | 0.0285 | 0.0325 | 0.0356 | 0.0322 | 2.54 |
| Li a | 0.3161 | 0.8306 | 0.5656 | 0.0237 | 0.0326 | 0.0371 | 0.0311 | 2.46 |
| Li a | 0.3191 | 0.3232 | 0.5700 | 0.0231 | 0.0389 | 0.0455 | 0.0358 | 2.83 |
| Li a | 0.9428 | 0.9571 | 0.5166 | 0.0283 | 0.0298 | 0.0348 | 0.0310 | 2.44 |
| Li a | 0.1910 | 0.1935 | 0.3974 | 0.0235 | 0.0353 | 0.0431 | 0.0340 | 2.68 |
| Na a | 0.9301 | 0.9251 | 0.0534 | 0.0169 | 0.0197 | 0.0219 | 0.0195 | 1.54 |
| Na a | 0.5554 | 0.0601 | 0.9745 | 0.0136 | 0.0244 | 0.0309 | 0.0230 | 1.82 |
| Na a | 0.4521 | 0.4438 | 0.7780 | 0.0219 | 0.0231 | 0.0354 | 0.0268 | 2.12 |
| Na a | 0.5601 | 0.5563 | 0.9752 | 0.0134 | 0.0245 | 0.0347 | 0.0242 | 1.91 |
| Na a | 0.0695 | 0.5680 | 0.7120 | 0.0165 | 0.0217 | 0.0256 | 0.0213 | 1.68 |
| Cl a | 0.5123 | 0.6976 | 0.7522 | 0.0175 | 0.0188 | 0.0440 | 0.0268 | 2.11 |
| Cl a | 0.1877 | 0.8825 | 0.9257 | 0.0151 | 0.0194 | 0.0368 | 0.0237 | 1.88 |
| Cl a | 0.0880 | 0.8323 | 0.6839 | 0.0152 | 0.0174 | 0.0307 | 0.0211 | 1.67 |
| Cl a | 0.3056 | 0.5496 | 0.1197 | 0.0148 | 0.0169 | 0.0175 | 0.0164 | 1.30 |
| Cl a | 0.7006 | 0.9852 | 0.6262 | 0.0164 | 0.0213 | 0.0218 | 0.0198 | 1.57 |
| Cl a | 0.4434 | 0.1846 | 0.7708 | 0.0173 | 0.0192 | 0.0398 | 0.0255 | 2.01 |
| Cl a | 0.3291 | 0.0756 | 0.5643 | 0.0170 | 0.0178 | 0.0214 | 0.0188 | 1.48 |
| Cl a | 0.5485 | 0.7994 | 0.9975 | 0.0120 | 0.0183 | 0.0269 | 0.0190 | 1.50 |
| Cl a | 0.9540 | 0.2026 | 0.4989 | 0.0151 | 0.0175 | 0.0207 | 0.0178 | 1.40 |
| Cl a | 0.7040 | 0.4074 | 0.6443 | 0.0171 | 0.0192 | 0.0279 | 0.0214 | 1.69 |
| Cl a | 0.5583 | 0.3272 | 0.4543 | 0.0145 | 0.0161 | 0.0173 | 0.0160 | 1.26 |
| Cl a | 0.8262 | 0.0939 | 0.8591 | 0.0177 | 0.0208 | 0.0281 | 0.0222 | 1.75 |
| Cl a | 0.1893 | 0.4457 | 0.4015 | 0.0153 | 0.0162 | 0.0179 | 0.0164 | 1.30 |
| Cl a | 0.9136 | 0.6945 | 0.5347 | 0.0175 | 0.0220 | 0.0232 | 0.0209 | 1.65 |
| Cl a | 0.8094 | 0.5634 | 0.3486 | 0.0161 | 0.0164 | 0.0179 | 0.0168 | 1.33 |
| Cl a | 0.0811 | 0.3261 | 0.6776 | 0.0145 | 0.0177 | 0.0241 | 0.0188 | 1.48 |
| Cl a | 0.4365 | 0.6860 | 0.2857 | 0.0149 | 0.0154 | 0.0168 | 0.0157 | 1.24 |
| Cl a | 0.1885 | 0.9359 | 0.3998 | 0.0154 | 0.0159 | 0.0185 | 0.0166 | 1.31 |
| Cl a | 0.0622 | 0.7987 | 0.2373 | 0.0150 | 0.0158 | 0.0222 | 0.0176 | 1.39 |
| Cl a | 0.3264 | 0.5706 | 0.5781 | 0.0154 | 0.0198 | 0.0207 | 0.0186 | 1.47 |
| Cl a | 0.6754 | 0.9270 | 0.1755 | 0.0140 | 0.0161 | 0.0171 | 0.0157 | 1.24 |
| Cl a | 0.4354 | 0.1858 | 0.2835 | 0.0157 | 0.0158 | 0.0183 | 0.0166 | 1.31 |
| Cl a | 0.3002 | 0.0513 | 0.1126 | 0.0152 | 0.0174 | 0.0194 | 0.0173 | 1.37 |
| Cl a | 0.5593 | 0.8184 | 0.4582 | 0.0156 | 0.0174 | 0.0185 | 0.0172 | 1.36 |
| Cl a | 0.9177 | 0.1718 | 0.0795 | 0.0139 | 0.0157 | 0.0180 | 0.0158 | 1.25 |
| Cl a | 0.6806 | 0.4302 | 0.1747 | 0.0145 | 0.0158 | 0.0168 | 0.0157 | 1.24 |
| Cl a | 0.5413 | 0.3038 | 0.9924 | 0.0115 | 0.0231 | 0.0276 | 0.0207 | 1.64 |
| Cl a | 0.8086 | 0.0586 | 0.3496 | 0.0159 | 0.0163 | 0.0184 | 0.0169 | 1.33 |
| Cl a | 0.1972 | 0.4739 | 0.9058 | 0.0146 | 0.0241 | 0.0390 | 0.0259 | 2.05 |
| Cl a | 0.9249 | 0.6596 | 0.0608 | 0.0143 | 0.0156 | 0.0192 | 0.0164 | 1.29 |
| Cl a | 0.8407 | 0.4933 | 0.8701 | 0.0150 | 0.0188 | 0.0266 | 0.0201 | 1.59 |
| Cl a | 0.0664 | 0.3113 | 0.2219 | 0.0150 | 0.0163 | 0.0213 | 0.0176 | 1.39 |
| K a | 0.1518 | 0.1939 | 0.9049 | 0.0145 | 0.0222 | 0.0288 | 0.0218 | 1.72 |
| K a | 0.8142 | 0.8088 | 0.8371 | 0.0153 | 0.0212 | 0.0375 | 0.0246 | 1.94 |
| Cu a | 0.8016 | 0.3342 | 0.8099 | 0.0173 | 0.0347 | 0.1443 | 0.0654 | 5.17 |
| Cu a | 0.1651 | 0.6565 | 0.9650 | 0.0165 | 0.0352 | 0.0510 | 0.0343 | 2.70 |
| Cu a | 0.6917 | 0.7285 | 0.6186 | 0.0214 | 0.0328 | 0.1176 | 0.0573 | 4.52 |
| Cu a | 0.6562 | 0.2094 | 0.6323 | 0.0185 | 0.0395 | 0.0686 | 0.0422 | 3.33 |
| Ag a | 0.3981 | 0.9467 | 0.7692 | 0.0208 | 0.0282 | 0.0843 | 0.0444 | 3.51 |
| Ag a | 0.0473 | 0.0743 | 0.7040 | 0.0158 | 0.0270 | 0.0866 | 0.0431 | 3.41 |

| T (K) | Mean U of Li | Mean U of Na | Mean U of Cl | Mean U of K | Mean U of Cu | Mean U of Ag |
| --- | --- | --- | --- | --- | --- | --- |
| 0 | 0.0118 | 0.0053 | 0.0039 | 0.0041 | 0.0048 | 0.0035 |
| 100 | 0.0152 | 0.0091 | 0.0072 | 0.0086 | 0.0171 | 0.0149 |
| 200 | 0.0233 | 0.0158 | 0.0129 | 0.0158 | 0.0334 | 0.0293 |
| 300 | 0.0327 | 0.0229 | 0.0189 | 0.0232 | 0.0498 | 0.0438 |
| 400 | 0.0425 | 0.0303 | 0.0250 | 0.0308 | 0.0663 | 0.0583 |
| 600 | 0.0626 | 0.0450 | 0.0373 | 0.0459 | 0.0993 | 0.0874 |
| 900 | 0.0930 | 0.0673 | 0.0558 | 0.0688 | 0.1488 | 0.1310 |

#### The strongest X-ray line, worked through

For 0 0 1, d = 12.3158 Å, so 2θ = 7.17° and sin θ/λ = 0.0406 per Å. Each element's sum is over its atoms in the calculated cell of 64, and holds their phases and thermal factors.

| Element | f (electrons) | Sum, real part | Imaginary part |
| --- | --- | --- | --- |
| Li | 2.80 | −5.199 | 9.691 |
| Na | 10.71 | 2.848 | −1.935 |
| Cl | 16.67 | −1.443 | 2.287 |
| K | 18.45 | 1.344 | −1.413 |
| Cu | 28.63 | −0.070 | −2.544 |
| Ag | 46.42 | −0.164 | −1.943 |

Adding f times each sum gives |F| = 144.8 electrons. The line's strength is |F|² times the number of equivalent reflections, 2, times the Lorentz and polarisation factor (1 + cos²2θ)/(sin²θ·cos θ) = 508.3. Neutrons have the same form without the factor 1 + cos²2θ.

#### Lines

From 2θ = 3.1° to 70°, 212 distinct reflections reach 1% of the strongest for X-rays or for neutrons. These are the 150 strongest. Reflections that overlap are listed apart.

| h k l | d (Å) | 2θ (°) | Equivalents | X-ray F (electrons) | X-ray strength (strongest = 100) | Neutron F (fm) | Neutron strength (strongest = 100) |
| --- | --- | --- | --- | --- | --- | --- | --- |
| 0 0 1 | 12.3158 | 7.17 | 2 | 144.8 | 100.0 | 41.1 | 40.5 |
| 0 1 0 | 9.5054 | 9.30 | 2 | 52.0 | 7.7 | 2.2 | 0.1 |
| 1 0 0 | 9.4858 | 9.32 | 2 | 16.7 | 0.8 | 14.6 | 3.0 |
| 0 1 1 | 9.2506 | 9.55 | 2 | 72.6 | 14.1 | 6.3 | 0.5 |
| 1 0 1 | 7.9524 | 11.12 | 2 | 33.8 | 2.3 | 13.4 | 1.8 |
| 1 1 1 | 7.8334 | 11.29 | 2 | 74.5 | 10.6 | 19.4 | 3.7 |
| 1 1 0 | 7.5437 | 11.72 | 2 | 46.9 | 3.9 | 10.9 | 1.1 |
| 1 0 −1 | 7.1428 | 12.38 | 2 | 49.4 | 3.9 | 17.1 | 2.4 |
| 0 1 −1 | 6.5046 | 13.60 | 2 | 55.8 | 4.1 | 16.2 | 1.8 |
| 0 1 2 | 6.2635 | 14.13 | 2 | 59.0 | 4.2 | 4.9 | 0.1 |
| 0 0 2 | 6.1579 | 14.37 | 2 | 64.3 | 4.8 | 12.9 | 1.0 |
| 1 1 2 | 5.9542 | 14.87 | 2 | 68.5 | 5.1 | 19.8 | 2.2 |
| −1 1 1 | 5.8419 | 15.15 | 2 | 50.6 | 2.7 | 16.4 | 1.5 |
| 1 1 −1 | 5.5872 | 15.85 | 2 | 47.3 | 2.2 | 4.7 | 0.1 |
| 2 1 1 | 4.8149 | 18.41 | 2 | 58.0 | 2.4 | 22.3 | 1.8 |
| −1 1 2 | 4.7141 | 18.81 | 2 | 49.9 | 1.7 | 14.0 | 0.7 |
| 1 2 0 | 4.6541 | 19.05 | 2 | 111.2 | 8.1 | 23.1 | 1.9 |
| 0 2 2 | 4.6253 | 19.17 | 2 | 90.4 | 5.3 | 17.4 | 1.0 |
| 0 1 −2 | 4.4997 | 19.71 | 2 | 79.9 | 3.9 | 24.2 | 1.9 |
| 0 0 3 | 4.1053 | 21.63 | 2 | 51.9 | 1.4 | 25.4 | 1.7 |
| 1 1 −2 | 4.0934 | 21.69 | 2 | 81.6 | 3.4 | 11.5 | 0.4 |
| 2 0 2 | 3.9762 | 22.34 | 2 | 109.5 | 5.7 | 29.0 | 2.1 |
| 1 2 −1 | 3.8748 | 22.93 | 2 | 153.5 | 10.5 | 26.9 | 1.7 |
| 0 2 3 | 3.8417 | 23.13 | 2 | 154.1 | 10.5 | 32.9 | 2.6 |
| 2 −1 1 | 3.6881 | 24.11 | 2 | 61.3 | 1.5 | 3.0 | 0.0 |
| 2 1 3 | 3.6190 | 24.58 | 2 | 77.5 | 2.3 | 15.3 | 0.5 |
| 1 −2 1 | 3.5082 | 25.37 | 2 | 72.6 | 1.9 | 38.0 | 2.9 |
| 2 2 3 | 3.4834 | 25.55 | 2 | 65.1 | 1.5 | 30.4 | 1.8 |
| 0 1 −3 | 3.3647 | 26.47 | 2 | 79.8 | 2.1 | 31.7 | 1.8 |
| 2 1 −2 | 3.2933 | 27.05 | 2 | 46.0 | 0.7 | 30.8 | 1.7 |
| 2 0 3 | 3.2893 | 27.09 | 2 | 248.9 | 19.6 | 106.0 | 19.8 |
| 0 2 −2 | 3.2523 | 27.40 | 2 | 58.2 | 1.0 | 30.0 | 1.6 |
| 1 3 0 | 3.2125 | 27.75 | 2 | 49.2 | 0.7 | 30.0 | 1.5 |
| 3 1 0 | 3.2065 | 27.80 | 2 | 78.1 | 1.8 | 18.4 | 0.6 |
| 2 3 2 | 3.1725 | 28.10 | 2 | 66.1 | 1.3 | 47.4 | 3.7 |
| 3 0 0 | 3.1619 | 28.20 | 2 | 70.0 | 1.4 | 38.5 | 2.4 |
| 1 2 −2 | 3.1587 | 28.23 | 2 | 118.9 | 4.1 | 230.4 | 86.4 |
| 1 1 −3 | 3.1542 | 28.27 | 2 | 113.5 | 3.7 | 34.5 | 1.9 |
| 0 2 4 | 3.1318 | 28.48 | 2 | 123.4 | 4.3 | 242.2 | 93.9 |
| 0 3 3 | 3.0835 | 28.93 | 2 | 72.4 | 1.4 | 36.8 | 2.1 |
| −2 2 1 | 3.0774 | 28.99 | 2 | 216.9 | 12.8 | 101.7 | 16.0 |
| 3 2 1 | 3.0773 | 28.99 | 2 | 211.0 | 12.2 | 110.2 | 18.8 |
| 2 −2 0 | 3.0548 | 29.21 | 2 | 163.8 | 7.2 | 256.0 | 99.9 |
| 3 2 2 | 3.0465 | 29.29 | 2 | 163.9 | 7.2 | 256.8 | 100.0 |
| 2 3 3 | 3.0068 | 29.69 | 2 | 45.0 | 0.5 | 33.8 | 1.7 |
| 3 0 −1 | 2.9841 | 29.92 | 2 | 202.8 | 10.5 | 93.6 | 12.8 |
| 2 1 4 | 2.9783 | 29.98 | 2 | 106.5 | 2.9 | 30.2 | 1.3 |
| 3 2 0 | 2.9280 | 30.51 | 2 | 79.1 | 1.5 | 37.7 | 2.0 |
| −2 2 2 | 2.9209 | 30.58 | 2 | 97.6 | 2.3 | 43.3 | 2.6 |
| 2 −2 1 | 2.8640 | 31.20 | 2 | 176.5 | 7.3 | 96.9 | 12.6 |
| 3 2 3 | 2.8504 | 31.36 | 2 | 175.0 | 7.1 | 86.2 | 9.9 |
| 0 3 −1 | 2.8384 | 31.49 | 2 | 39.9 | 0.4 | 35.1 | 1.6 |
| 1 0 −4 | 2.8378 | 31.50 | 2 | 171.9 | 6.8 | 79.9 | 8.4 |
| 1 −3 0 | 2.8335 | 31.55 | 2 | 74.3 | 1.3 | 33.6 | 1.5 |
| 3 −1 0 | 2.8294 | 31.60 | 2 | 79.6 | 1.4 | 35.5 | 1.7 |
| 2 2 −2 | 2.7936 | 32.01 | 2 | 81.5 | 1.5 | 42.3 | 2.3 |
| −1 2 4 | 2.7749 | 32.23 | 2 | 70.7 | 1.1 | 38.7 | 1.9 |
| 2 0 4 | 2.7238 | 32.86 | 2 | 531.8 | 59.0 | 274.4 | 92.1 |
| 3 0 −2 | 2.6943 | 33.23 | 2 | 543.8 | 60.3 | 271.4 | 88.2 |
| 1 4 2 | 2.6302 | 34.06 | 2 | 589.5 | 67.1 | 292.6 | 97.9 |
| 1 2 −3 | 2.6079 | 34.36 | 2 | 214.1 | 8.7 | 164.8 | 30.6 |
| 1 −3 1 | 2.6067 | 34.38 | 2 | 105.0 | 2.1 | 43.3 | 2.1 |
| 0 2 5 | 2.5877 | 34.64 | 2 | 207.8 | 8.0 | 149.1 | 24.7 |
| 1 4 3 | 2.5673 | 34.92 | 2 | 125.2 | 2.9 | 34.4 | 1.3 |
| 0 3 −2 | 2.4858 | 36.10 | 2 | 57.3 | 0.6 | 46.6 | 2.2 |
| 3 0 −3 | 2.3809 | 37.75 | 2 | 72.1 | 0.8 | 67.2 | 4.3 |
| 1 −3 2 | 2.3377 | 38.48 | 2 | 105.3 | 1.6 | 36.0 | 1.2 |
| 1 0 −5 | 2.3224 | 38.74 | 2 | 254.2 | 9.4 | 127.8 | 14.8 |
| 2 0 5 | 2.2921 | 39.27 | 2 | 133.7 | 2.5 | 72.2 | 4.6 |
| 1 −4 1 | 2.0618 | 43.88 | 2 | 185.4 | 3.8 | 82.9 | 5.0 |
| 3 4 5 | 2.0467 | 44.22 | 2 | 153.2 | 2.5 | 69.3 | 3.4 |
| 0 5 2 | 2.0273 | 44.66 | 2 | 81.3 | 0.7 | 58.7 | 2.4 |
| −3 2 4 | 1.9906 | 45.53 | 2 | 100.4 | 1.0 | 47.4 | 1.5 |
| 4 4 1 | 1.9754 | 45.90 | 2 | 145.3 | 2.1 | 69.5 | 3.2 |
| −2 4 3 | 1.9710 | 46.01 | 2 | 124.9 | 1.5 | 58.4 | 2.3 |
| 1 0 −6 | 1.9618 | 46.24 | 2 | 335.8 | 11.0 | 188.1 | 23.4 |
| 2 4 −2 | 1.9374 | 46.86 | 2 | 119.9 | 1.4 | 58.3 | 2.2 |
| 0 4 6 | 1.9208 | 47.28 | 2 | 112.1 | 1.2 | 57.8 | 2.1 |
| 2 5 5 | 1.9189 | 47.33 | 2 | 77.1 | 0.6 | 55.0 | 1.9 |
| 1 −4 2 | 1.9000 | 47.84 | 2 | 376.9 | 12.9 | 224.0 | 31.3 |
| 3 5 1 | 1.8945 | 47.98 | 2 | 62.0 | 0.3 | 53.2 | 1.8 |
| 4 4 0 | 1.8859 | 48.21 | 2 | 378.2 | 12.7 | 218.6 | 29.4 |
| 3 4 6 | 1.8843 | 48.26 | 2 | 417.7 | 15.5 | 255.2 | 40.1 |
| −2 4 4 | 1.8783 | 48.42 | 2 | 428.9 | 16.2 | 247.7 | 37.5 |
| 5 0 2 | 1.8723 | 48.59 | 2 | 410.3 | 14.7 | 261.6 | 41.6 |
| 3 3 −3 | 1.8624 | 48.86 | 2 | 80.0 | 0.6 | 53.3 | 1.7 |
| 4 −2 2 | 1.8440 | 49.38 | 2 | 106.2 | 1.0 | 56.4 | 1.9 |
| 5 2 4 | 1.8386 | 49.54 | 2 | 89.8 | 0.7 | 51.2 | 1.5 |
| −3 3 4 | 1.8330 | 49.70 | 2 | 44.8 | 0.2 | 49.9 | 1.5 |
| 4 3 −2 | 1.8273 | 49.87 | 2 | 83.6 | 0.6 | 53.8 | 1.7 |
| −1 5 4 | 1.8125 | 50.30 | 2 | 54.3 | 0.2 | 50.8 | 1.5 |
| 3 5 0 | 1.8031 | 50.58 | 2 | 71.1 | 0.4 | 64.0 | 2.3 |
| 5 3 0 | 1.8010 | 50.65 | 2 | 89.7 | 0.6 | 60.4 | 2.1 |
| 4 4 −1 | 1.7699 | 51.60 | 2 | 95.6 | 0.7 | 97.1 | 5.2 |
| −2 4 5 | 1.7604 | 51.90 | 2 | 43.7 | 0.1 | 60.7 | 2.0 |
| 2 4 −3 | 1.7486 | 52.28 | 2 | 170.2 | 2.1 | 88.1 | 4.2 |
| 1 −4 3 | 1.7356 | 52.70 | 2 | 136.6 | 1.4 | 97.3 | 5.0 |
| 0 4 7 | 1.7333 | 52.77 | 2 | 188.2 | 2.6 | 104.8 | 5.8 |
| 3 4 7 | 1.7206 | 53.19 | 2 | 99.7 | 0.7 | 62.2 | 2.0 |
| 1 0 −7 | 1.6966 | 54.01 | 2 | 172.5 | 2.0 | 131.2 | 8.8 |
| 0 2 −6 | 1.6824 | 54.50 | 2 | 65.9 | 0.3 | 58.6 | 1.7 |
| 1 2 8 | 1.6728 | 54.84 | 2 | 69.4 | 0.3 | 55.9 | 1.6 |
| 1 6 5 | 1.6713 | 54.89 | 2 | 138.0 | 1.3 | 68.6 | 2.3 |
| 3 3 −4 | 1.6712 | 54.89 | 2 | 71.1 | 0.3 | 56.0 | 1.6 |
| 1 −2 6 | 1.6614 | 55.24 | 2 | 111.8 | 0.8 | 165.5 | 13.5 |
| 2 2 8 | 1.6522 | 55.58 | 2 | 127.9 | 1.1 | 187.0 | 17.1 |
| 4 2 −4 | 1.6467 | 55.78 | 2 | 36.0 | 0.1 | 141.5 | 9.7 |
| 0 6 1 | 1.6458 | 55.81 | 2 | 58.6 | 0.2 | 55.9 | 1.5 |
| −3 2 6 | 1.6403 | 56.02 | 2 | 37.0 | 0.1 | 155.7 | 11.7 |
| −5 2 1 | 1.6389 | 56.07 | 2 | 112.5 | 0.8 | 60.7 | 1.8 |
| 4 −2 4 | 1.6181 | 56.86 | 2 | 154.1 | 1.5 | 219.2 | 22.6 |
| 5 2 6 | 1.6120 | 57.09 | 2 | 158.2 | 1.5 | 228.8 | 24.5 |
| 5 5 4 | 1.6066 | 57.30 | 2 | 57.5 | 0.2 | 62.0 | 1.8 |
| 2 6 0 | 1.6063 | 57.31 | 2 | 28.6 | 0.0 | 159.7 | 11.9 |
| 6 2 0 | 1.6032 | 57.43 | 2 | 102.2 | 0.6 | 196.7 | 17.9 |
| −5 2 2 | 1.6021 | 57.48 | 2 | 104.8 | 0.7 | 200.1 | 18.5 |
| 1 6 6 | 1.5956 | 57.73 | 2 | 39.2 | 0.1 | 186.3 | 15.9 |
| −1 6 3 | 1.5918 | 57.88 | 2 | 172.1 | 1.7 | 108.2 | 5.4 |
| 4 6 3 | 1.5917 | 57.89 | 2 | 168.7 | 1.7 | 136.1 | 8.5 |
| −1 6 2 | 1.5898 | 57.96 | 2 | 63.3 | 0.2 | 191.5 | 16.7 |
| 4 6 4 | 1.5862 | 58.11 | 2 | 69.7 | 0.3 | 190.9 | 16.6 |
| 2 4 −4 | 1.5794 | 58.38 | 2 | 231.7 | 3.1 | 136.8 | 8.5 |
| −1 6 4 | 1.5677 | 58.86 | 2 | 95.0 | 0.5 | 61.2 | 1.7 |
| 0 4 8 | 1.5659 | 58.93 | 2 | 294.4 | 4.9 | 186.5 | 15.5 |
| −1 6 1 | 1.5620 | 59.09 | 2 | 135.7 | 1.0 | 117.5 | 6.1 |
| 4 6 5 | 1.5554 | 59.37 | 2 | 130.5 | 0.9 | 92.1 | 3.7 |
| 1 0 8 | 1.5469 | 59.73 | 2 | 122.2 | 0.8 | 78.0 | 2.7 |
| −1 3 8 | 1.5463 | 59.76 | 2 | 82.1 | 0.4 | 60.8 | 1.6 |
| 6 2 −1 | 1.5450 | 59.81 | 2 | 148.8 | 1.2 | 156.1 | 10.6 |
| −5 2 3 | 1.5429 | 59.90 | 2 | 159.5 | 1.4 | 152.9 | 10.2 |
| 4 −4 0 | 1.5274 | 60.57 | 2 | 324.4 | 5.6 | 226.9 | 22.0 |
| 6 4 4 | 1.5232 | 60.76 | 2 | 325.2 | 5.6 | 232.1 | 22.9 |
| 2 6 −1 | 1.5183 | 60.98 | 2 | 172.4 | 1.6 | 181.5 | 13.9 |
| 1 6 7 | 1.5063 | 61.51 | 2 | 160.8 | 1.3 | 147.0 | 9.0 |
| 4 −2 5 | 1.4980 | 61.89 | 2 | 95.8 | 0.5 | 134.9 | 7.5 |
| 4 2 −5 | 1.4946 | 62.05 | 2 | 166.3 | 1.4 | 191.8 | 15.2 |
| 4 0 7 | 1.4943 | 62.06 | 2 | 126.0 | 0.8 | 91.5 | 3.5 |
| 5 2 7 | 1.4921 | 62.16 | 2 | 96.8 | 0.5 | 126.1 | 6.5 |
| 6 0 −2 | 1.4921 | 62.16 | 2 | 56.7 | 0.2 | 63.6 | 1.7 |
| −3 2 7 | 1.4889 | 62.31 | 2 | 164.8 | 1.4 | 183.4 | 13.8 |
| 1 −2 7 | 1.4776 | 62.84 | 2 | 130.7 | 0.8 | 179.8 | 13.1 |
| 4 0 −6 | 1.4734 | 63.04 | 2 | 108.2 | 0.6 | 88.1 | 3.1 |
| 2 2 9 | 1.4702 | 63.20 | 2 | 121.9 | 0.7 | 166.5 | 11.1 |
| 2 4 −5 | 1.4316 | 65.10 | 2 | 161.3 | 1.2 | 144.8 | 8.1 |
| 6 0 −3 | 1.4235 | 65.52 | 2 | 105.2 | 0.5 | 80.1 | 2.4 |
| 0 4 9 | 1.4199 | 65.71 | 2 | 143.7 | 0.9 | 119.7 | 5.4 |
| 1 0 9 | 1.3761 | 68.08 | 2 | 135.6 | 0.8 | 90.5 | 3.0 |
| 4 0 8 | 1.3619 | 68.89 | 2 | 176.7 | 1.3 | 147.6 | 7.7 |
| 6 0 −4 | 1.3471 | 69.75 | 2 | 207.7 | 1.7 | 150.0 | 7.9 |
| 4 0 −7 | 1.3436 | 69.96 | 2 | 124.0 | 0.6 | 80.3 | 2.2 |

### Ordering C

DFT's static cell, in P1, has a = 9.762, b = 10.378 and c = 13.280 Å, with α = 67.9°, β = 78.7° and γ = 74.6°. The thermal strain comes from the learned potential's phonons in twelve strained cells. To first order it is the elastic compliance times Σ E·γ/V, where E is a mode's energy with its zero-point part, γ its Grüneisen tensor and V the volume. At 300 K that gives 1.66%, 1.14% and 1.22% along a, b and c. The cell then has a = 9.924, b = 10.496 and c = 13.442 Å, with α = 67.9°, β = 78.8° and γ = 74.5°, which is 4.0% larger in volume. The fractional coordinates are left as DFT's.

#### Thermal motion

An atom of mass m has U = Σ E·e·e*/(m·ω²), averaged over the mesh's wave vectors and summed over the branches, where E is a mode's energy with its zero-point part and e the atom's part of its eigenvector. These come from the learned potential's harmonic phonons, on a mesh of 6×6×6. A finite mesh misses a little of the longest waves' motion. At 300 K the distinct sites have the following, in Å², with B = 8π²U for the mean.

| Element and Wyckoff letter | x | y | z | Least U | Middle | Greatest | Mean U | B |
| --- | --- | --- | --- | --- | --- | --- | --- | --- |
| Li a | 0.9304 | 0.9400 | 0.0333 | 0.0284 | 0.0329 | 0.0372 | 0.0328 | 2.59 |
| Li a | 0.4310 | 0.9296 | 0.7965 | 0.0253 | 0.0386 | 0.0448 | 0.0362 | 2.86 |
| Li a | 0.5584 | 0.0648 | 0.9670 | 0.0305 | 0.0324 | 0.0352 | 0.0327 | 2.58 |
| Li a | 0.0645 | 0.0403 | 0.7502 | 0.0204 | 0.0299 | 0.0456 | 0.0320 | 2.52 |
| Li a | 0.1838 | 0.1820 | 0.9156 | 0.0222 | 0.0326 | 0.0335 | 0.0294 | 2.32 |
| Li a | 0.8067 | 0.3042 | 0.8603 | 0.0262 | 0.0307 | 0.0395 | 0.0321 | 2.54 |
| Li a | 0.4333 | 0.4248 | 0.8058 | 0.0252 | 0.0315 | 0.0397 | 0.0321 | 2.54 |
| Li a | 0.4347 | 0.9547 | 0.2570 | 0.0271 | 0.0282 | 0.0395 | 0.0316 | 2.49 |
| Li a | 0.0733 | 0.0717 | 0.2066 | 0.0237 | 0.0326 | 0.0395 | 0.0319 | 2.52 |
| Li a | 0.6931 | 0.1971 | 0.1439 | 0.0248 | 0.0321 | 0.0350 | 0.0307 | 2.42 |
| Li a | 0.8351 | 0.3325 | 0.3148 | 0.0204 | 0.0377 | 0.0544 | 0.0375 | 2.96 |
| Li a | 0.3129 | 0.3153 | 0.0889 | 0.0262 | 0.0283 | 0.0399 | 0.0315 | 2.48 |
| Li a | 0.4410 | 0.4453 | 0.2665 | 0.0240 | 0.0358 | 0.0437 | 0.0345 | 2.72 |
| Li a | 0.9343 | 0.4371 | 0.0349 | 0.0241 | 0.0366 | 0.0519 | 0.0375 | 2.96 |
| Li a | 0.0728 | 0.5622 | 0.2166 | 0.0237 | 0.0309 | 0.0685 | 0.0410 | 3.24 |
| Li a | 0.5604 | 0.5607 | 0.9791 | 0.0269 | 0.0318 | 0.0364 | 0.0317 | 2.50 |
| Li a | 0.6878 | 0.6928 | 0.1480 | 0.0242 | 0.0285 | 0.0342 | 0.0290 | 2.29 |
| Li a | 0.3210 | 0.8146 | 0.0901 | 0.0277 | 0.0300 | 0.0392 | 0.0323 | 2.55 |
| Li a | 0.7975 | 0.8047 | 0.8603 | 0.0243 | 0.0278 | 0.0410 | 0.0310 | 2.45 |
| Na a | 0.6852 | 0.1783 | 0.6642 | 0.0159 | 0.0204 | 0.0246 | 0.0203 | 1.60 |
| Na a | 0.3039 | 0.3037 | 0.5968 | 0.0200 | 0.0262 | 0.0348 | 0.0270 | 2.13 |
| Na a | 0.1881 | 0.6907 | 0.3997 | 0.0135 | 0.0227 | 0.0290 | 0.0218 | 1.72 |
| Na a | 0.2016 | 0.1824 | 0.4071 | 0.0137 | 0.0225 | 0.0394 | 0.0252 | 1.99 |
| Na a | 0.1754 | 0.6815 | 0.9186 | 0.0157 | 0.0167 | 0.0199 | 0.0174 | 1.38 |
| Cl a | 0.4321 | 0.6719 | 0.8061 | 0.0147 | 0.0172 | 0.0192 | 0.0170 | 1.35 |
| Cl a | 0.1854 | 0.9385 | 0.9184 | 0.0126 | 0.0158 | 0.0219 | 0.0168 | 1.33 |
| Cl a | 0.0386 | 0.8185 | 0.7377 | 0.0160 | 0.0170 | 0.0192 | 0.0174 | 1.37 |
| Cl a | 0.3137 | 0.5648 | 0.0992 | 0.0148 | 0.0169 | 0.0191 | 0.0169 | 1.34 |
| Cl a | 0.6683 | 0.9165 | 0.6940 | 0.0138 | 0.0163 | 0.0219 | 0.0174 | 1.37 |
| Cl a | 0.4253 | 0.1852 | 0.7932 | 0.0150 | 0.0174 | 0.0193 | 0.0172 | 1.36 |
| Cl a | 0.2977 | 0.0216 | 0.6172 | 0.0159 | 0.0244 | 0.0268 | 0.0223 | 1.76 |
| Cl a | 0.5549 | 0.8143 | 0.9742 | 0.0148 | 0.0164 | 0.0167 | 0.0160 | 1.26 |
| Cl a | 0.9289 | 0.2220 | 0.5172 | 0.0137 | 0.0181 | 0.0405 | 0.0241 | 1.90 |
| Cl a | 0.6759 | 0.4231 | 0.6930 | 0.0142 | 0.0169 | 0.0231 | 0.0181 | 1.43 |
| Cl a | 0.5638 | 0.2816 | 0.4669 | 0.0146 | 0.0250 | 0.0326 | 0.0241 | 1.90 |
| Cl a | 0.8092 | 0.0567 | 0.8583 | 0.0155 | 0.0159 | 0.0186 | 0.0167 | 1.31 |
| Cl a | 0.2154 | 0.4396 | 0.3886 | 0.0119 | 0.0204 | 0.0223 | 0.0182 | 1.44 |
| Cl a | 0.9398 | 0.6236 | 0.5378 | 0.0152 | 0.0203 | 0.0308 | 0.0221 | 1.75 |
| Cl a | 0.8306 | 0.5732 | 0.3103 | 0.0140 | 0.0174 | 0.0209 | 0.0174 | 1.38 |
| Cl a | 0.0559 | 0.2844 | 0.7367 | 0.0160 | 0.0185 | 0.0212 | 0.0186 | 1.47 |
| Cl a | 0.4439 | 0.7025 | 0.2608 | 0.0149 | 0.0167 | 0.0193 | 0.0170 | 1.34 |
| Cl a | 0.2042 | 0.9494 | 0.3752 | 0.0119 | 0.0179 | 0.0263 | 0.0187 | 1.48 |
| Cl a | 0.0440 | 0.8233 | 0.2147 | 0.0163 | 0.0175 | 0.0237 | 0.0192 | 1.51 |
| Cl a | 0.3003 | 0.5952 | 0.6076 | 0.0171 | 0.0209 | 0.0342 | 0.0241 | 1.90 |
| Cl a | 0.6819 | 0.9502 | 0.1440 | 0.0147 | 0.0168 | 0.0183 | 0.0166 | 1.31 |
| Cl a | 0.4463 | 0.1973 | 0.2586 | 0.0142 | 0.0157 | 0.0174 | 0.0157 | 1.24 |
| Cl a | 0.3113 | 0.0653 | 0.0878 | 0.0151 | 0.0152 | 0.0171 | 0.0158 | 1.25 |
| Cl a | 0.6255 | 0.8625 | 0.4361 | 0.0134 | 0.0196 | 0.0480 | 0.0270 | 2.13 |
| Cl a | 0.9377 | 0.1900 | 0.0278 | 0.0155 | 0.0160 | 0.0167 | 0.0161 | 1.27 |
| Cl a | 0.6823 | 0.4462 | 0.1520 | 0.0151 | 0.0156 | 0.0184 | 0.0163 | 1.29 |
| Cl a | 0.5574 | 0.3097 | 0.9756 | 0.0152 | 0.0160 | 0.0170 | 0.0161 | 1.27 |
| Cl a | 0.8298 | 0.1085 | 0.3031 | 0.0148 | 0.0172 | 0.0205 | 0.0175 | 1.38 |
| Cl a | 0.1884 | 0.4214 | 0.9158 | 0.0131 | 0.0172 | 0.0198 | 0.0167 | 1.32 |
| Cl a | 0.9230 | 0.6924 | 0.0339 | 0.0132 | 0.0179 | 0.0209 | 0.0173 | 1.37 |
| Cl a | 0.8025 | 0.5497 | 0.8694 | 0.0163 | 0.0174 | 0.0183 | 0.0174 | 1.37 |
| Cl a | 0.0720 | 0.3259 | 0.2021 | 0.0145 | 0.0157 | 0.0183 | 0.0161 | 1.28 |
| K a | 0.5807 | 0.5712 | 0.4703 | 0.0146 | 0.0223 | 0.0279 | 0.0216 | 1.71 |
| K a | 0.9193 | 0.9260 | 0.5208 | 0.0143 | 0.0182 | 0.0320 | 0.0215 | 1.70 |
| Cu a | 0.9364 | 0.3989 | 0.5682 | 0.0151 | 0.0380 | 0.1597 | 0.0709 | 5.60 |
| Cu a | 0.2986 | 0.7925 | 0.6451 | 0.0178 | 0.0378 | 0.0519 | 0.0358 | 2.83 |
| Cu a | 0.8070 | 0.8090 | 0.3054 | 0.0220 | 0.0322 | 0.0391 | 0.0311 | 2.46 |
| Cu a | 0.5954 | 0.1002 | 0.4039 | 0.0161 | 0.0272 | 0.0406 | 0.0280 | 2.21 |
| Ag a | 0.0406 | 0.5583 | 0.7315 | 0.0219 | 0.0227 | 0.0333 | 0.0260 | 2.05 |
| Ag a | 0.6690 | 0.6935 | 0.6526 | 0.0144 | 0.0234 | 0.0676 | 0.0352 | 2.78 |

| T (K) | Mean U of Li | Mean U of Na | Mean U of Cl | Mean U of K | Mean U of Cu | Mean U of Ag |
| --- | --- | --- | --- | --- | --- | --- |
| 0 | 0.0119 | 0.0053 | 0.0039 | 0.0040 | 0.0045 | 0.0030 |
| 100 | 0.0153 | 0.0089 | 0.0071 | 0.0080 | 0.0144 | 0.0105 |
| 200 | 0.0235 | 0.0154 | 0.0126 | 0.0147 | 0.0278 | 0.0205 |
| 300 | 0.0330 | 0.0223 | 0.0184 | 0.0216 | 0.0415 | 0.0306 |
| 400 | 0.0429 | 0.0294 | 0.0243 | 0.0286 | 0.0551 | 0.0407 |
| 600 | 0.0632 | 0.0438 | 0.0362 | 0.0426 | 0.0826 | 0.0609 |
| 900 | 0.0940 | 0.0655 | 0.0541 | 0.0638 | 0.1238 | 0.0914 |

#### The strongest X-ray line, worked through

For 0 0 1, d = 12.3829 Å, so 2θ = 7.13° and sin θ/λ = 0.0404 per Å. Each element's sum is over its atoms in the calculated cell of 64, and holds their phases and thermal factors.

| Element | f (electrons) | Sum, real part | Imaginary part |
| --- | --- | --- | --- |
| Li | 2.80 | 9.503 | 2.640 |
| Na | 10.71 | −2.097 | −0.777 |
| Cl | 16.68 | 2.441 | 0.613 |
| K | 18.45 | −1.970 | 0.055 |
| Cu | 28.63 | −2.663 | 0.307 |
| Ag | 46.43 | −0.687 | −1.805 |

Adding f times each sum gives |F| = 118.8 electrons. The line's strength is |F|² times the number of equivalent reflections, 2, times the Lorentz and polarisation factor (1 + cos²2θ)/(sin²θ·cos θ) = 513.8. Neutrons have the same form without the factor 1 + cos²2θ.

#### Lines

From 2θ = 3.1° to 70°, 243 distinct reflections reach 1% of the strongest for X-rays or for neutrons. These are the 150 strongest. Reflections that overlap are listed apart.

| h k l | d (Å) | 2θ (°) | Equivalents | X-ray F (electrons) | X-ray strength (strongest = 100) | Neutron F (fm) | Neutron strength (strongest = 100) |
| --- | --- | --- | --- | --- | --- | --- | --- |
| 0 0 1 | 12.3829 | 7.13 | 2 | 118.8 | 100.0 | 35.6 | 29.7 |
| 1 0 0 | 9.5119 | 9.29 | 2 | 56.2 | 13.1 | 9.4 | 1.2 |
| 0 1 0 | 9.5011 | 9.30 | 2 | 80.8 | 27.1 | 12.6 | 2.2 |
| 0 1 1 | 9.2208 | 9.58 | 2 | 94.7 | 35.0 | 13.0 | 2.2 |
| 1 1 1 | 7.8292 | 11.29 | 2 | 70.9 | 14.1 | 23.9 | 5.3 |
| 1 1 0 | 7.5748 | 11.67 | 2 | 67.6 | 12.0 | 16.7 | 2.4 |
| 1 0 −1 | 7.1846 | 12.31 | 2 | 69.2 | 11.3 | 14.1 | 1.6 |
| 0 1 −1 | 6.5320 | 13.54 | 2 | 73.3 | 10.4 | 20.5 | 2.8 |
| 0 1 2 | 6.2636 | 14.13 | 2 | 57.9 | 6.0 | 2.9 | 0.0 |
| 0 0 2 | 6.1914 | 14.29 | 2 | 61.7 | 6.6 | 8.0 | 0.4 |
| 1 −1 0 | 6.1048 | 14.50 | 2 | 37.9 | 2.4 | 19.1 | 2.1 |
| 1 1 2 | 5.9504 | 14.88 | 2 | 40.3 | 2.6 | 20.6 | 2.3 |
| −1 1 1 | 5.8406 | 15.16 | 2 | 45.7 | 3.2 | 20.4 | 2.2 |
| 1 −1 1 | 5.1713 | 17.13 | 2 | 59.1 | 4.2 | 23.3 | 2.2 |
| 2 1 1 | 4.8240 | 18.38 | 2 | 57.2 | 3.4 | 24.4 | 2.1 |
| 2 0 0 | 4.7559 | 18.64 | 2 | 44.9 | 2.0 | 20.5 | 1.5 |
| 0 2 0 | 4.7506 | 18.66 | 2 | 52.2 | 2.7 | 21.3 | 1.6 |
| 2 1 0 | 4.6684 | 18.99 | 2 | 54.0 | 2.8 | 28.6 | 2.8 |
| 1 2 0 | 4.6646 | 19.01 | 2 | 57.6 | 3.2 | 18.6 | 1.2 |
| 0 2 2 | 4.6104 | 19.24 | 2 | 59.2 | 3.3 | 22.9 | 1.7 |
| 2 0 1 | 4.6060 | 19.25 | 2 | 54.0 | 2.8 | 11.8 | 0.5 |
| 0 1 −2 | 4.5249 | 19.60 | 2 | 106.2 | 10.3 | 28.9 | 2.6 |
| 0 1 3 | 4.3744 | 20.28 | 2 | 70.8 | 4.3 | 10.6 | 0.3 |
| 2 1 2 | 4.3395 | 20.45 | 2 | 56.0 | 2.6 | 16.7 | 0.8 |
| 0 0 3 | 4.1276 | 21.51 | 2 | 86.8 | 5.7 | 26.9 | 1.9 |
| 1 1 −2 | 4.1244 | 21.53 | 2 | 117.8 | 10.4 | 24.3 | 1.6 |
| 2 1 −1 | 4.0213 | 22.09 | 2 | 53.1 | 2.0 | 27.4 | 1.9 |
| 2 −1 0 | 3.9316 | 22.60 | 2 | 83.3 | 4.7 | 15.4 | 0.6 |
| 1 −2 0 | 3.9294 | 22.61 | 2 | 56.0 | 2.1 | 8.8 | 0.2 |
| 1 2 −1 | 3.8938 | 22.82 | 2 | 118.2 | 9.3 | 17.0 | 0.7 |
| 0 2 3 | 3.8354 | 23.17 | 2 | 141.8 | 12.9 | 29.2 | 2.0 |
| −2 1 1 | 3.8077 | 23.34 | 2 | 74.4 | 3.5 | 20.3 | 0.9 |
| 2 −1 1 | 3.6897 | 24.10 | 2 | 100.1 | 5.9 | 18.6 | 0.7 |
| 1 −2 1 | 3.5100 | 25.35 | 2 | 95.0 | 4.8 | 28.4 | 1.6 |
| 2 2 3 | 3.4796 | 25.58 | 2 | 61.0 | 1.9 | 17.6 | 0.6 |
| 1 3 1 | 3.4533 | 25.78 | 2 | 95.0 | 4.6 | 14.0 | 0.4 |
| 1 3 2 | 3.4481 | 25.82 | 2 | 81.4 | 3.4 | 20.7 | 0.8 |
| −2 1 2 | 3.4041 | 26.16 | 2 | 65.3 | 2.1 | 14.2 | 0.4 |
| 0 1 −3 | 3.3848 | 26.31 | 2 | 85.6 | 3.6 | 44.4 | 3.5 |
| 3 1 1 | 3.3017 | 26.98 | 2 | 106.8 | 5.3 | 27.6 | 1.3 |
| 2 0 3 | 3.2948 | 27.04 | 2 | 208.7 | 20.3 | 94.8 | 15.3 |
| 3 1 0 | 3.2200 | 27.68 | 2 | 66.5 | 2.0 | 16.4 | 0.4 |
| 1 3 3 | 3.2041 | 27.82 | 2 | 80.2 | 2.8 | 27.7 | 1.2 |
| 1 2 −2 | 3.1783 | 28.05 | 2 | 128.5 | 7.1 | 235.0 | 87.8 |
| 1 1 −3 | 3.1777 | 28.06 | 2 | 101.6 | 4.4 | 28.3 | 1.3 |
| 3 0 0 | 3.1706 | 28.12 | 2 | 118.2 | 6.0 | 57.0 | 5.1 |
| 3 1 2 | 3.1612 | 28.21 | 2 | 77.5 | 2.6 | 26.4 | 1.1 |
| 2 3 1 | 3.1449 | 28.36 | 2 | 80.6 | 2.7 | 45.8 | 3.3 |
| 0 2 4 | 3.1318 | 28.48 | 2 | 148.5 | 9.2 | 254.5 | 100.0 |
| 3 2 1 | 3.0857 | 28.91 | 2 | 179.5 | 13.0 | 103.1 | 16.0 |
| −2 2 1 | 3.0748 | 29.02 | 2 | 154.8 | 9.6 | 79.2 | 9.3 |
| 2 −2 0 | 3.0524 | 29.23 | 2 | 124.7 | 6.1 | 254.7 | 95.3 |
| 3 2 2 | 3.0497 | 29.26 | 2 | 131.6 | 6.8 | 253.4 | 94.2 |
| 1 0 4 | 3.0400 | 29.36 | 2 | 88.0 | 3.0 | 27.0 | 1.1 |
| 2 3 3 | 3.0006 | 29.75 | 2 | 74.1 | 2.1 | 43.8 | 2.7 |
| 3 0 −1 | 2.9962 | 29.79 | 2 | 230.6 | 20.1 | 97.5 | 13.5 |
| 2 1 4 | 2.9815 | 29.95 | 2 | 113.2 | 4.8 | 32.2 | 1.5 |
| 3 2 0 | 2.9415 | 30.36 | 2 | 23.4 | 0.2 | 44.9 | 2.8 |
| −2 2 2 | 2.9203 | 30.59 | 2 | 40.9 | 0.6 | 42.6 | 2.4 |
| 2 −2 1 | 2.8638 | 31.21 | 2 | 178.6 | 10.9 | 93.0 | 11.2 |
| 1 3 −1 | 2.8574 | 31.28 | 2 | 82.0 | 2.3 | 24.0 | 0.7 |
| 1 0 −4 | 2.8561 | 31.29 | 2 | 124.4 | 5.3 | 75.2 | 7.3 |
| 3 2 3 | 2.8507 | 31.35 | 2 | 156.8 | 8.3 | 73.8 | 7.0 |
| 0 3 −1 | 2.8429 | 31.44 | 2 | 63.5 | 1.4 | 45.3 | 2.6 |
| 1 3 4 | 2.8427 | 31.44 | 2 | 93.2 | 2.9 | 29.8 | 1.1 |
| 1 −3 0 | 2.8300 | 31.59 | 2 | 71.2 | 1.7 | 40.0 | 2.0 |
| 2 2 −2 | 2.8133 | 31.78 | 2 | 104.4 | 3.6 | 28.0 | 1.0 |
| −1 2 4 | 2.7777 | 32.20 | 2 | 93.8 | 2.8 | 27.1 | 0.9 |
| 0 3 4 | 2.7319 | 32.76 | 2 | 120.5 | 4.5 | 39.7 | 1.9 |
| 2 0 4 | 2.7301 | 32.78 | 2 | 554.2 | 94.6 | 284.6 | 96.0 |
| 3 0 −2 | 2.7081 | 33.05 | 2 | 545.8 | 90.1 | 274.5 | 88.0 |
| 3 3 2 | 2.7005 | 33.15 | 2 | 91.3 | 2.5 | 27.4 | 0.9 |
| 3 2 −1 | 2.6806 | 33.40 | 2 | 84.3 | 2.1 | 23.4 | 0.6 |
| 0 1 5 | 2.6268 | 34.11 | 2 | 101.7 | 2.9 | 32.6 | 1.2 |
| 3 1 −2 | 2.6261 | 34.11 | 2 | 95.0 | 2.5 | 32.9 | 1.2 |
| 1 2 −3 | 2.6254 | 34.12 | 2 | 185.5 | 9.7 | 156.5 | 26.9 |
| 1 4 2 | 2.6236 | 34.15 | 2 | 584.5 | 96.3 | 289.7 | 92.2 |
| 3 3 3 | 2.6097 | 34.33 | 2 | 85.5 | 2.0 | 26.7 | 0.8 |
| 0 2 5 | 2.5909 | 34.59 | 2 | 163.5 | 7.3 | 130.4 | 18.2 |
| −3 1 2 | 2.5832 | 34.70 | 2 | 89.7 | 2.2 | 17.2 | 0.3 |
| 1 4 3 | 2.5588 | 35.04 | 2 | 87.6 | 2.0 | 25.8 | 0.7 |
| 3 1 4 | 2.5330 | 35.41 | 2 | 103.8 | 2.8 | 30.8 | 1.0 |
| 4 1 2 | 2.4315 | 36.94 | 2 | 75.8 | 1.4 | 45.8 | 2.0 |
| 3 0 −3 | 2.3949 | 37.52 | 2 | 130.7 | 3.9 | 78.6 | 5.7 |
| 1 −3 2 | 2.3416 | 38.41 | 2 | 125.7 | 3.4 | 46.0 | 1.9 |
| 1 0 −5 | 2.3371 | 38.49 | 2 | 214.5 | 10.0 | 111.5 | 11.0 |
| 2 0 5 | 2.2986 | 39.16 | 2 | 95.6 | 1.9 | 61.4 | 3.2 |
| 1 4 −1 | 2.2296 | 40.42 | 2 | 105.6 | 2.2 | 42.7 | 1.5 |
| 0 3 −3 | 2.1773 | 41.44 | 2 | 121.7 | 2.7 | 58.5 | 2.7 |
| 3 0 −4 | 2.1063 | 42.90 | 2 | 122.6 | 2.6 | 55.9 | 2.3 |
| 1 −4 1 | 2.0621 | 43.87 | 2 | 139.7 | 3.2 | 69.9 | 3.4 |
| 3 4 5 | 2.0429 | 44.30 | 2 | 130.0 | 2.7 | 55.3 | 2.1 |
| 0 5 3 | 2.0078 | 45.12 | 2 | 71.4 | 0.8 | 54.4 | 2.0 |
| 4 4 1 | 1.9809 | 45.77 | 2 | 142.8 | 3.0 | 61.9 | 2.5 |
| 1 0 −6 | 1.9740 | 45.94 | 2 | 327.5 | 15.6 | 193.8 | 24.2 |
| −2 4 3 | 1.9668 | 46.11 | 2 | 167.3 | 4.0 | 71.6 | 3.3 |
| 3 5 2 | 1.9507 | 46.52 | 2 | 71.0 | 0.7 | 55.5 | 1.9 |
| 0 4 6 | 1.9177 | 47.37 | 2 | 94.3 | 1.2 | 60.5 | 2.2 |
| 1 −4 2 | 1.9024 | 47.77 | 2 | 392.8 | 20.6 | 230.0 | 32.0 |
| 4 4 0 | 1.8937 | 48.00 | 2 | 383.9 | 19.4 | 222.4 | 29.6 |
| 3 4 6 | 1.8811 | 48.35 | 2 | 422.5 | 23.2 | 257.3 | 39.2 |
| −2 4 4 | 1.8752 | 48.51 | 2 | 431.1 | 23.9 | 256.8 | 38.8 |
| 5 0 2 | 1.8751 | 48.51 | 2 | 456.7 | 26.9 | 280.4 | 46.3 |
| 4 4 −1 | 1.7791 | 51.31 | 2 | 155.4 | 2.7 | 109.7 | 6.4 |
| −2 4 5 | 1.7586 | 51.95 | 2 | 84.4 | 0.8 | 68.8 | 2.5 |
| 2 4 −3 | 1.7585 | 51.96 | 2 | 130.8 | 1.9 | 67.9 | 2.4 |
| 1 −4 3 | 1.7396 | 52.57 | 2 | 125.6 | 1.7 | 100.3 | 5.2 |
| 0 4 7 | 1.7320 | 52.81 | 2 | 164.8 | 2.9 | 93.4 | 4.5 |
| 1 0 −7 | 1.7070 | 53.65 | 2 | 193.0 | 3.8 | 138.7 | 9.6 |
| 1 −2 6 | 1.6694 | 54.96 | 2 | 85.7 | 0.7 | 176.0 | 14.8 |
| 1 6 5 | 1.6654 | 55.10 | 2 | 145.2 | 2.0 | 75.1 | 2.7 |
| 4 2 −4 | 1.6589 | 55.33 | 2 | 63.2 | 0.4 | 159.9 | 12.1 |
| 2 2 8 | 1.6554 | 55.46 | 2 | 116.3 | 1.3 | 206.5 | 20.1 |
| −3 2 6 | 1.6460 | 55.81 | 2 | 82.9 | 0.6 | 181.9 | 15.5 |
| 4 −2 4 | 1.6200 | 56.78 | 2 | 100.8 | 0.9 | 217.9 | 21.6 |
| 5 2 6 | 1.6129 | 57.05 | 2 | 115.2 | 1.2 | 230.8 | 24.1 |
| 6 2 0 | 1.6100 | 57.17 | 2 | 83.8 | 0.6 | 201.6 | 18.3 |
| 2 6 0 | 1.6083 | 57.23 | 2 | 49.3 | 0.2 | 164.7 | 12.2 |
| 5 5 4 | 1.6068 | 57.29 | 2 | 86.2 | 0.7 | 65.6 | 1.9 |
| −5 2 2 | 1.6046 | 57.38 | 2 | 78.6 | 0.5 | 207.1 | 19.2 |
| 4 6 3 | 1.5915 | 57.90 | 2 | 147.6 | 1.9 | 131.4 | 7.6 |
| 1 6 6 | 1.5902 | 57.95 | 2 | 67.1 | 0.4 | 201.7 | 17.9 |
| 2 4 −4 | 1.5892 | 57.99 | 2 | 238.1 | 4.9 | 147.7 | 9.6 |
| −1 6 3 | 1.5870 | 58.08 | 2 | 110.7 | 1.0 | 78.3 | 2.7 |
| −1 6 2 | 1.5857 | 58.13 | 2 | 45.6 | 0.2 | 190.8 | 16.0 |
| 4 6 4 | 1.5846 | 58.17 | 2 | 59.8 | 0.3 | 192.1 | 16.2 |
| 0 4 8 | 1.5659 | 58.93 | 2 | 276.2 | 6.3 | 190.1 | 15.5 |
| −1 6 1 | 1.5592 | 59.21 | 2 | 162.7 | 2.2 | 130.7 | 7.3 |
| 4 6 5 | 1.5528 | 59.48 | 2 | 126.3 | 1.3 | 84.3 | 3.0 |
| 6 2 −1 | 1.5527 | 59.48 | 2 | 106.6 | 0.9 | 141.8 | 8.5 |
| −5 2 3 | 1.5462 | 59.76 | 2 | 103.9 | 0.9 | 130.0 | 7.1 |
| 4 −4 0 | 1.5262 | 60.63 | 2 | 370.8 | 10.7 | 249.9 | 25.7 |
| 6 4 4 | 1.5249 | 60.68 | 2 | 351.4 | 9.6 | 242.0 | 24.1 |
| 2 6 −1 | 1.5219 | 60.81 | 2 | 153.6 | 1.8 | 176.9 | 12.8 |
| 4 2 −5 | 1.5060 | 61.53 | 2 | 128.1 | 1.2 | 183.6 | 13.6 |
| 1 6 7 | 1.5017 | 61.72 | 2 | 123.5 | 1.1 | 123.6 | 6.1 |
| 4 −2 5 | 1.5004 | 61.78 | 2 | 107.3 | 0.9 | 125.4 | 6.3 |
| 6 0 −2 | 1.4981 | 61.89 | 2 | 97.5 | 0.7 | 73.8 | 2.2 |
| 4 0 7 | 1.4973 | 61.92 | 2 | 109.3 | 0.9 | 88.8 | 3.1 |
| −3 2 7 | 1.4947 | 62.04 | 2 | 126.7 | 1.2 | 173.1 | 11.9 |
| 5 2 7 | 1.4932 | 62.11 | 2 | 101.5 | 0.8 | 109.9 | 4.8 |
| 1 −2 7 | 1.4850 | 62.49 | 2 | 133.0 | 1.3 | 178.4 | 12.5 |
| 4 0 −6 | 1.4829 | 62.59 | 2 | 91.0 | 0.6 | 77.3 | 2.3 |
| 2 2 9 | 1.4736 | 63.03 | 2 | 123.5 | 1.1 | 159.1 | 9.8 |
| 2 4 −5 | 1.4409 | 64.63 | 2 | 190.2 | 2.4 | 155.9 | 9.1 |
| 6 0 −3 | 1.4301 | 65.18 | 2 | 131.5 | 1.1 | 80.7 | 2.4 |
| 0 4 9 | 1.4209 | 65.66 | 2 | 148.0 | 1.4 | 122.3 | 5.5 |
| 1 0 9 | 1.3826 | 67.72 | 2 | 106.6 | 0.7 | 82.5 | 2.4 |
| 4 0 8 | 1.3650 | 68.71 | 2 | 217.3 | 2.8 | 174.2 | 10.4 |
| 6 0 −4 | 1.3541 | 69.34 | 2 | 220.0 | 2.8 | 161.2 | 8.8 |

### Limits

As a test, six supercells were drawn from the harmonic phonons' own distribution of displacements, with zero-point motion. This is the rms force that the harmonic constants miss in them, as a share of the whole, at the first of 100, 300 and 600 K where it passes 40%. The test's supercell is smaller than the phonons', and has harmonic constants of its own. A large share need not shift an element's mean frequency much.

| T (K) | All atoms of ordering F2-210 | Na | Cu | Li | Ag | K | Cl |
| --- | --- | --- | --- | --- | --- | --- | --- |
| 100 | 39% | 27% | 44% | 44% | 36% | 19% | 38% |
| 300 | 56% | 43% | 69% | 62% | 51% | 31% | 54% |

| T (K) | All atoms of ordering F2-1 | Li | Na | Cl | K | Cu | Ag |
| --- | --- | --- | --- | --- | --- | --- | --- |
| 100 | 37% | 42% | 26% | 37% | 26% | 35% | 33% |
| 300 | 57% | 58% | 38% | 56% | 34% | 78% | 47% |

| T (K) | All atoms of ordering C | Li | Na | Cl | K | Cu | Ag |
| --- | --- | --- | --- | --- | --- | --- | --- |
| 300 | 58% | 57% | 39% | 56% | 29% | 82% | 53% |

Texture, absorption, anomalous scattering and diffuse scattering are left out. Each ordering is periodic, so lines that come only from its order would be weaker, broader or absent in a disordered sample. In ordering F2-210 56% of the rms force at 300 K isn't harmonic, so its values at that temperature and above are rough. For Cu in ordering F2-210 44% of the rms force isn't harmonic at 100 K, so that element's motion is rough from there. In ordering F2-1 57% of the rms force at 300 K isn't harmonic, so its values at that temperature and above are rough. For Li in ordering F2-1 42% of the rms force isn't harmonic at 100 K, so that element's motion is rough from there. In ordering C 58% of the rms force at 300 K isn't harmonic, so its values at that temperature and above are rough. No separate long-range electric term is added to the phonons, so the splitting of longitudinal from transverse optical modes is missing at Γ and rough near it.

## Local structure and the atoms' vibrations of polymorph F2

The phonons here are calculated in the learned interatomic potential that was used for the structure search.

Total scattering and X-ray absorption fine structure see distances between atoms, blurred by vibration. Neighbours tend to move together, so the blur is less than their separate motions would give. For two atoms joined by the unit vector d, the mean square relative displacement is σ² = d·U₁·d + d·U₂·d − 2⟨(d·u₁)(d·u₂)⟩, where U is an atom's own mean square displacement and the last term is summed over all the phonons with their phases.

Polymorph F2 is an ensemble of orderings. This covers ordering F2-210 (P1, 64 atoms), ordering F2-1 (P1, 64 atoms) and ordering C (P1, 64 atoms), which stand for 75%, 25% and 0% of its weight at 300 K, each for itself and for any uncalculated orderings that are assigned to it.

### Ordering F2-210

The phonons are the learned potential's, from a supercell of 2240 atoms and a mesh of 6×6×6 wave vectors. Distances are those of its static structure, with no thermal expansion.

#### Near contacts

Each row is a set of contacts that symmetry makes equal, in the first shell of its two elements. Two elements are listed if their shortest distance is within 1.25 times the larger of their nearest-neighbour distances. A shell ends at the widest gap in their distances that begins within 1.35 times the shortest. σ² is in Å². The last column is the share of the two atoms' separate motion at 300 K that their moving together removes.

| Pair | Length (Å) | In the primitive cell | σ² at 20 K | σ² at 100 K | σ² at 200 K | σ² at 300 K | σ² at 450 K | σ² at 600 K | Correlation |
| --- | --- | --- | --- | --- | --- | --- | --- | --- | --- |
| Li–Cl | 2.359 | 1 | 0.0094 | 0.0099 | 0.0125 | 0.0161 | 0.0224 | 0.0289 | 58% |
| Li–Cl | 2.392 | 1 | 0.0093 | 0.0099 | 0.0124 | 0.0161 | 0.0223 | 0.0289 | 55% |
| Li–Cl | 2.396 | 1 | 0.0106 | 0.0116 | 0.0154 | 0.0205 | 0.0289 | 0.0377 | 54% |
| Li–Cl | 2.402 | 1 | 0.0095 | 0.0101 | 0.0129 | 0.0167 | 0.0233 | 0.0302 | 58% |
| Li–Cl | 2.410 | 1 | 0.0094 | 0.0103 | 0.0133 | 0.0175 | 0.0244 | 0.0317 | 55% |
| Li–Cl | 2.411 | 1 | 0.0095 | 0.0105 | 0.0137 | 0.0180 | 0.0252 | 0.0327 | 48% |
| Li–Cl | 2.425 | 1 | 0.0100 | 0.0108 | 0.0141 | 0.0186 | 0.0260 | 0.0338 | 54% |
| Li–Cl | 2.426 | 1 | 0.0104 | 0.0112 | 0.0147 | 0.0195 | 0.0273 | 0.0356 | 54% |
| Li–Cl | 2.450 | 1 | 0.0108 | 0.0118 | 0.0157 | 0.0209 | 0.0296 | 0.0385 | 48% |
| Li–Cl | 2.465 | 1 | 0.0134 | 0.0161 | 0.0237 | 0.0329 | 0.0475 | 0.0624 | 46% |
| Li–Cl | 2.470 | 1 | 0.0115 | 0.0127 | 0.0174 | 0.0235 | 0.0333 | 0.0435 | 49% |
| Li–Cl | 2.474 | 1 | 0.0109 | 0.0120 | 0.0162 | 0.0216 | 0.0306 | 0.0399 | 39% |
| Li–Cl | 2.484 | 1 | 0.0109 | 0.0120 | 0.0162 | 0.0217 | 0.0307 | 0.0401 | 37% |
| Li–Cl | 2.485 | 1 | 0.0109 | 0.0119 | 0.0160 | 0.0214 | 0.0302 | 0.0394 | 37% |
| Li–Cl | 2.490 | 1 | 0.0117 | 0.0131 | 0.0182 | 0.0246 | 0.0351 | 0.0459 | 40% |
| Li–Cl | 2.490 | 1 | 0.0129 | 0.0146 | 0.0207 | 0.0284 | 0.0407 | 0.0534 | 43% |
| Li–Cl | 2.494 | 1 | 0.0110 | 0.0126 | 0.0174 | 0.0235 | 0.0334 | 0.0436 | 38% |
| Li–Cl | 2.496 | 1 | 0.0106 | 0.0122 | 0.0168 | 0.0226 | 0.0320 | 0.0418 | 40% |
| Li–Cl | 2.498 | 1 | 0.0130 | 0.0146 | 0.0208 | 0.0285 | 0.0408 | 0.0536 | 46% |
| Li–Cl | 2.502 | 1 | 0.0142 | 0.0165 | 0.0242 | 0.0336 | 0.0486 | 0.0639 | 39% |
| Li–Cl | 2.503 | 1 | 0.0120 | 0.0134 | 0.0185 | 0.0251 | 0.0358 | 0.0468 | 40% |
| Li–Cl | 2.504 | 1 | 0.0127 | 0.0148 | 0.0213 | 0.0293 | 0.0421 | 0.0552 | 39% |
| Li–Cl | 2.506 | 1 | 0.0130 | 0.0146 | 0.0208 | 0.0285 | 0.0408 | 0.0536 | 36% |
| Li–Cl | 2.507 | 1 | 0.0146 | 0.0172 | 0.0256 | 0.0357 | 0.0516 | 0.0679 | 37% |
| Li–Cl | 2.509 | 1 | 0.0131 | 0.0149 | 0.0214 | 0.0293 | 0.0421 | 0.0553 | 37% |
| Li–Cl | 2.509 | 1 | 0.0136 | 0.0155 | 0.0224 | 0.0309 | 0.0445 | 0.0584 | 41% |
| Li–Cl | 2.509 | 1 | 0.0123 | 0.0138 | 0.0194 | 0.0264 | 0.0378 | 0.0495 | 36% |
| Li–Cl | 2.510 | 1 | 0.0120 | 0.0136 | 0.0191 | 0.0260 | 0.0372 | 0.0487 | 41% |
| Li–Cl | 2.510 | 1 | 0.0133 | 0.0151 | 0.0217 | 0.0298 | 0.0428 | 0.0561 | 40% |
| Li–Cl | 2.512 | 1 | 0.0114 | 0.0128 | 0.0177 | 0.0239 | 0.0340 | 0.0445 | 34% |
| Li–Cl | 2.513 | 1 | 0.0135 | 0.0155 | 0.0223 | 0.0308 | 0.0443 | 0.0582 | 35% |
| Li–Cl | 2.513 | 1 | 0.0116 | 0.0142 | 0.0207 | 0.0285 | 0.0409 | 0.0536 | 32% |
| Li–Cl | 2.515 | 1 | 0.0155 | 0.0190 | 0.0291 | 0.0409 | 0.0595 | 0.0784 | 39% |
| Li–Cl | 2.519 | 1 | 0.0131 | 0.0149 | 0.0212 | 0.0292 | 0.0419 | 0.0549 | 34% |
| Li–Cl | 2.519 | 1 | 0.0127 | 0.0145 | 0.0206 | 0.0281 | 0.0403 | 0.0529 | 33% |
| Li–Cl | 2.520 | 1 | 0.0124 | 0.0142 | 0.0202 | 0.0277 | 0.0396 | 0.0520 | 36% |
| Li–Cl | 2.521 | 1 | 0.0148 | 0.0176 | 0.0264 | 0.0368 | 0.0534 | 0.0703 | 39% |
| Li–Cl | 2.523 | 1 | 0.0145 | 0.0170 | 0.0253 | 0.0353 | 0.0510 | 0.0672 | 32% |
| Li–Cl | 2.529 | 1 | 0.0131 | 0.0151 | 0.0218 | 0.0300 | 0.0432 | 0.0567 | 36% |
| Li–Cl | 2.530 | 1 | 0.0136 | 0.0158 | 0.0231 | 0.0319 | 0.0460 | 0.0604 | 36% |
| Li–Cl | 2.530 | 1 | 0.0166 | 0.0209 | 0.0327 | 0.0464 | 0.0676 | 0.0893 | 32% |
| Li–Cl | 2.536 | 1 | 0.0144 | 0.0171 | 0.0254 | 0.0354 | 0.0512 | 0.0673 | 33% |
| Li–Cl | 2.541 | 1 | 0.0126 | 0.0147 | 0.0211 | 0.0290 | 0.0417 | 0.0547 | 28% |
| Li–Cl | 2.541 | 1 | 0.0137 | 0.0157 | 0.0228 | 0.0315 | 0.0453 | 0.0595 | 30% |
| Li–Cl | 2.542 | 1 | 0.0142 | 0.0172 | 0.0257 | 0.0358 | 0.0518 | 0.0681 | 34% |
| Li–Cl | 2.543 | 1 | 0.0125 | 0.0149 | 0.0217 | 0.0299 | 0.0430 | 0.0564 | 30% |
| Li–Cl | 2.543 | 1 | 0.0149 | 0.0177 | 0.0265 | 0.0370 | 0.0537 | 0.0707 | 36% |
| Li–Cl | 2.543 | 1 | 0.0130 | 0.0156 | 0.0228 | 0.0315 | 0.0453 | 0.0596 | 40% |
| Li–Cl | 2.545 | 1 | 0.0126 | 0.0147 | 0.0211 | 0.0290 | 0.0416 | 0.0546 | 33% |
| Li–Cl | 2.547 | 1 | 0.0134 | 0.0157 | 0.0230 | 0.0317 | 0.0457 | 0.0601 | 32% |
| Li–Cl | 2.553 | 1 | 0.0138 | 0.0161 | 0.0237 | 0.0328 | 0.0473 | 0.0622 | 31% |
| Li–Cl | 2.553 | 1 | 0.0151 | 0.0181 | 0.0274 | 0.0383 | 0.0556 | 0.0732 | 29% |
| Li–Cl | 2.554 | 1 | 0.0135 | 0.0160 | 0.0236 | 0.0328 | 0.0473 | 0.0621 | 25% |
| Li–Cl | 2.554 | 1 | 0.0183 | 0.0259 | 0.0428 | 0.0614 | 0.0901 | 0.1193 | 31% |
| Li–Cl | 2.556 | 1 | 0.0193 | 0.0282 | 0.0472 | 0.0681 | 0.1002 | 0.1327 | 26% |
| Li–Cl | 2.556 | 1 | 0.0144 | 0.0169 | 0.0251 | 0.0349 | 0.0505 | 0.0665 | 26% |
| Li–Cl | 2.557 | 1 | 0.0131 | 0.0155 | 0.0227 | 0.0313 | 0.0451 | 0.0592 | 27% |
| Li–Cl | 2.561 | 1 | 0.0152 | 0.0185 | 0.0281 | 0.0395 | 0.0573 | 0.0755 | 37% |
| Li–Cl | 2.563 | 1 | 0.0147 | 0.0174 | 0.0261 | 0.0365 | 0.0528 | 0.0695 | 24% |
| Li–Cl | 2.565 | 1 | 0.0150 | 0.0181 | 0.0275 | 0.0385 | 0.0558 | 0.0736 | 26% |
| Li–Cl | 2.568 | 1 | 0.0146 | 0.0181 | 0.0276 | 0.0387 | 0.0561 | 0.0739 | 32% |
| Li–Cl | 2.568 | 1 | 0.0148 | 0.0176 | 0.0265 | 0.0370 | 0.0536 | 0.0706 | 23% |
| Li–Cl | 2.569 | 1 | 0.0159 | 0.0192 | 0.0296 | 0.0416 | 0.0605 | 0.0798 | 25% |
| Li–Cl | 2.572 | 1 | 0.0159 | 0.0193 | 0.0296 | 0.0417 | 0.0606 | 0.0800 | 22% |
| Li–Cl | 2.573 | 1 | 0.0129 | 0.0159 | 0.0238 | 0.0330 | 0.0477 | 0.0627 | 23% |
| Li–Cl | 2.574 | 1 | 0.0150 | 0.0182 | 0.0276 | 0.0387 | 0.0561 | 0.0740 | 21% |
| Li–Cl | 2.575 | 1 | 0.0134 | 0.0161 | 0.0239 | 0.0331 | 0.0478 | 0.0628 | 27% |
| Li–Cl | 2.580 | 1 | 0.0161 | 0.0197 | 0.0303 | 0.0427 | 0.0622 | 0.0821 | 22% |
| Li–Cl | 2.582 | 1 | 0.0155 | 0.0192 | 0.0296 | 0.0417 | 0.0607 | 0.0800 | 19% |
| Li–Cl | 2.589 | 1 | 0.0144 | 0.0175 | 0.0265 | 0.0370 | 0.0536 | 0.0706 | 22% |
| Li–Cl | 2.590 | 1 | 0.0149 | 0.0181 | 0.0275 | 0.0386 | 0.0560 | 0.0737 | 20% |
| Li–Cl | 2.591 | 1 | 0.0164 | 0.0203 | 0.0316 | 0.0447 | 0.0651 | 0.0859 | 20% |
| Li–Cl | 2.593 | 1 | 0.0152 | 0.0186 | 0.0284 | 0.0399 | 0.0579 | 0.0764 | 22% |
| Li–Cl | 2.593 | 1 | 0.0174 | 0.0222 | 0.0354 | 0.0503 | 0.0735 | 0.0972 | 21% |
| Li–Cl | 2.599 | 1 | 0.0189 | 0.0254 | 0.0416 | 0.0596 | 0.0875 | 0.1157 | 17% |
| Li–Cl | 2.601 | 1 | 0.0151 | 0.0190 | 0.0293 | 0.0412 | 0.0600 | 0.0791 | 16% |
| Li–Cl | 2.605 | 1 | 0.0181 | 0.0235 | 0.0379 | 0.0541 | 0.0792 | 0.1047 | 18% |
| Li–Cl | 2.610 | 1 | 0.0175 | 0.0222 | 0.0353 | 0.0501 | 0.0733 | 0.0968 | 15% |
| Li–Cl | 2.616 | 1 | 0.0152 | 0.0191 | 0.0295 | 0.0414 | 0.0603 | 0.0795 | 20% |
| Li–Cl | 2.623 | 1 | 0.0160 | 0.0201 | 0.0314 | 0.0444 | 0.0647 | 0.0853 | 14% |
| Li–Cl | 2.624 | 1 | 0.0165 | 0.0223 | 0.0357 | 0.0508 | 0.0744 | 0.0983 | 11% |
| Li–Cl | 2.624 | 1 | 0.0180 | 0.0235 | 0.0379 | 0.0541 | 0.0792 | 0.1047 | 10% |
| Li–Cl | 2.625 | 1 | 0.0179 | 0.0232 | 0.0373 | 0.0531 | 0.0778 | 0.1028 | 13% |
| Li–Cl | 2.629 | 1 | 0.0188 | 0.0257 | 0.0423 | 0.0606 | 0.0891 | 0.1179 | 13% |
| Li–Cl | 2.636 | 1 | 0.0161 | 0.0215 | 0.0342 | 0.0485 | 0.0709 | 0.0937 | 7% |
| Li–Cl | 2.638 | 1 | 0.0151 | 0.0189 | 0.0292 | 0.0410 | 0.0597 | 0.0786 | 16% |
| Li–Cl | 2.639 | 1 | 0.0167 | 0.0215 | 0.0339 | 0.0481 | 0.0703 | 0.0929 | 10% |
| Li–Cl | 2.643 | 1 | 0.0156 | 0.0203 | 0.0319 | 0.0451 | 0.0658 | 0.0869 | 14% |
| Li–Cl | 2.650 | 1 | 0.0172 | 0.0253 | 0.0418 | 0.0600 | 0.0882 | 0.1167 | 0% |
| Li–Cl | 2.651 | 1 | 0.0180 | 0.0241 | 0.0391 | 0.0558 | 0.0818 | 0.1082 | 5% |
| Li–Cl | 2.656 | 1 | 0.0158 | 0.0205 | 0.0323 | 0.0458 | 0.0668 | 0.0881 | 12% |
| Li–Cl | 2.656 | 1 | 0.0169 | 0.0218 | 0.0347 | 0.0493 | 0.0721 | 0.0952 | 13% |
| Li–Cl | 2.663 | 1 | 0.0173 | 0.0240 | 0.0391 | 0.0559 | 0.0820 | 0.1084 | 14% |
| Li–Cl | 2.668 | 1 | 0.0181 | 0.0244 | 0.0396 | 0.0566 | 0.0830 | 0.1098 | 7% |
| Li–Cl | 2.669 | 1 | 0.0179 | 0.0235 | 0.0379 | 0.0541 | 0.0793 | 0.1048 | 5% |
| Li–Cl | 2.677 | 1 | 0.0191 | 0.0259 | 0.0426 | 0.0612 | 0.0899 | 0.1189 | 3% |
| Li–Cl | 2.678 | 1 | 0.0192 | 0.0264 | 0.0435 | 0.0624 | 0.0918 | 0.1215 | 3% |
| Li–Cl | 2.679 | 1 | 0.0178 | 0.0240 | 0.0390 | 0.0557 | 0.0817 | 0.1080 | 7% |
| Li–Cl | 2.681 | 1 | 0.0213 | 0.0321 | 0.0550 | 0.0796 | 0.1175 | 0.1558 | −2% |
| Li–Cl | 2.684 | 1 | 0.0163 | 0.0219 | 0.0350 | 0.0497 | 0.0727 | 0.0960 | 13% |
| Li–Cl | 2.692 | 1 | 0.0224 | 0.0362 | 0.0631 | 0.0918 | 0.1358 | 0.1802 | −7% |
| Li–Cl | 2.698 | 1 | 0.0181 | 0.0246 | 0.0401 | 0.0573 | 0.0841 | 0.1113 | 2% |
| Li–Cl | 2.708 | 1 | 0.0186 | 0.0265 | 0.0440 | 0.0633 | 0.0930 | 0.1231 | −5% |
| Li–Cl | 2.717 | 1 | 0.0222 | 0.0350 | 0.0606 | 0.0881 | 0.1303 | 0.1728 | −12% |
| Li–Cl | 2.737 | 1 | 0.0188 | 0.0274 | 0.0457 | 0.0657 | 0.0967 | 0.1280 | −9% |
| Li–Cl | 2.741 | 1 | 0.0210 | 0.0326 | 0.0560 | 0.0812 | 0.1198 | 0.1589 | −5% |
| Li–Cl | 2.752 | 1 | 0.0194 | 0.0288 | 0.0484 | 0.0699 | 0.1029 | 0.1364 | −9% |
| Li–Cl | 2.757 | 1 | 0.0204 | 0.0312 | 0.0533 | 0.0771 | 0.1138 | 0.1508 | −9% |
| Li–Cl | 2.865 | 1 | 0.0296 | 0.0598 | 0.1101 | 0.1624 | 0.2416 | 0.3213 | −38% |
| Li–Cl | 2.869 | 1 | 0.0303 | 0.0665 | 0.1235 | 0.1824 | 0.2718 | 0.3614 | −38% |
| Li–Cl | 2.961 | 1 | 0.0189 | 0.0287 | 0.0483 | 0.0697 | 0.1027 | 0.1361 | −12% |
| Na–Cl | 2.613 | 1 | 0.0050 | 0.0055 | 0.0076 | 0.0103 | 0.0147 | 0.0193 | 66% |
| Na–Cl | 2.627 | 1 | 0.0051 | 0.0058 | 0.0081 | 0.0110 | 0.0157 | 0.0206 | 63% |
| Na–Cl | 2.633 | 1 | 0.0053 | 0.0059 | 0.0084 | 0.0114 | 0.0164 | 0.0215 | 67% |
| Na–Cl | 2.633 | 1 | 0.0052 | 0.0059 | 0.0082 | 0.0112 | 0.0161 | 0.0211 | 63% |
| Na–Cl | 2.637 | 1 | 0.0052 | 0.0060 | 0.0085 | 0.0116 | 0.0166 | 0.0218 | 59% |
| Na–Cl | 2.659 | 1 | 0.0054 | 0.0062 | 0.0090 | 0.0124 | 0.0178 | 0.0233 | 56% |
| Na–Cl | 2.666 | 1 | 0.0056 | 0.0065 | 0.0095 | 0.0131 | 0.0188 | 0.0247 | 61% |
| Na–Cl | 2.673 | 1 | 0.0057 | 0.0067 | 0.0098 | 0.0135 | 0.0195 | 0.0257 | 59% |
| Na–Cl | 2.677 | 1 | 0.0057 | 0.0066 | 0.0097 | 0.0134 | 0.0193 | 0.0253 | 57% |
| Na–Cl | 2.681 | 1 | 0.0058 | 0.0067 | 0.0098 | 0.0136 | 0.0196 | 0.0257 | 56% |
| Na–Cl | 2.697 | 1 | 0.0060 | 0.0070 | 0.0103 | 0.0143 | 0.0207 | 0.0272 | 53% |
| Na–Cl | 2.700 | 1 | 0.0060 | 0.0070 | 0.0103 | 0.0144 | 0.0208 | 0.0273 | 52% |
| Na–Cl | 2.701 | 1 | 0.0061 | 0.0071 | 0.0105 | 0.0146 | 0.0211 | 0.0277 | 52% |
| Na–Cl | 2.708 | 1 | 0.0061 | 0.0072 | 0.0107 | 0.0149 | 0.0215 | 0.0283 | 50% |
| Na–Cl | 2.712 | 1 | 0.0063 | 0.0075 | 0.0112 | 0.0157 | 0.0228 | 0.0300 | 55% |
| Na–Cl | 2.713 | 1 | 0.0062 | 0.0074 | 0.0111 | 0.0155 | 0.0224 | 0.0295 | 53% |
| Na–Cl | 2.728 | 1 | 0.0067 | 0.0083 | 0.0129 | 0.0182 | 0.0265 | 0.0349 | 61% |
| Na–Cl | 2.732 | 1 | 0.0065 | 0.0081 | 0.0124 | 0.0175 | 0.0255 | 0.0336 | 52% |
| Na–Cl | 2.733 | 1 | 0.0067 | 0.0081 | 0.0124 | 0.0175 | 0.0254 | 0.0336 | 54% |
| Na–Cl | 2.759 | 1 | 0.0075 | 0.0101 | 0.0163 | 0.0233 | 0.0342 | 0.0452 | 65% |
| Na–Cl | 2.768 | 1 | 0.0079 | 0.0106 | 0.0172 | 0.0247 | 0.0363 | 0.0480 | 58% |
| Na–Cl | 2.789 | 1 | 0.0078 | 0.0102 | 0.0165 | 0.0237 | 0.0347 | 0.0459 | 49% |
| Na–Cl | 2.800 | 1 | 0.0078 | 0.0106 | 0.0173 | 0.0248 | 0.0365 | 0.0482 | 48% |
| Na–Cl | 2.807 | 1 | 0.0086 | 0.0119 | 0.0199 | 0.0286 | 0.0421 | 0.0558 | 55% |
| Na–Cl | 2.826 | 1 | 0.0085 | 0.0113 | 0.0187 | 0.0269 | 0.0395 | 0.0523 | 43% |
| Na–Cl | 2.847 | 1 | 0.0082 | 0.0113 | 0.0187 | 0.0269 | 0.0395 | 0.0524 | 40% |
| Na–Cl | 2.876 | 1 | 0.0090 | 0.0133 | 0.0226 | 0.0327 | 0.0482 | 0.0639 | 34% |
| Na–Cl | 2.896 | 1 | 0.0105 | 0.0173 | 0.0306 | 0.0446 | 0.0662 | 0.0879 | 36% |
| Na–Cl | 2.989 | 1 | 0.0111 | 0.0197 | 0.0355 | 0.0520 | 0.0772 | 0.1026 | 8% |
| Na–Cl | 3.084 | 1 | 0.0148 | 0.0317 | 0.0592 | 0.0877 | 0.1307 | 0.1739 | −12% |
| K–Cl | 2.910 | 1 | 0.0045 | 0.0052 | 0.0077 | 0.0107 | 0.0155 | 0.0203 | 68% |
| K–Cl | 2.915 | 1 | 0.0045 | 0.0053 | 0.0078 | 0.0109 | 0.0158 | 0.0207 | 70% |
| K–Cl | 2.966 | 1 | 0.0049 | 0.0060 | 0.0092 | 0.0130 | 0.0189 | 0.0249 | 63% |
| K–Cl | 2.984 | 1 | 0.0052 | 0.0065 | 0.0101 | 0.0142 | 0.0208 | 0.0274 | 65% |
| K–Cl | 2.984 | 1 | 0.0049 | 0.0063 | 0.0100 | 0.0141 | 0.0205 | 0.0271 | 56% |
| K–Cl | 2.999 | 1 | 0.0052 | 0.0067 | 0.0105 | 0.0148 | 0.0217 | 0.0286 | 63% |
| K–Cl | 3.019 | 1 | 0.0054 | 0.0068 | 0.0108 | 0.0154 | 0.0225 | 0.0297 | 60% |
| K–Cl | 3.033 | 1 | 0.0055 | 0.0075 | 0.0122 | 0.0175 | 0.0256 | 0.0339 | 55% |
| K–Cl | 3.036 | 1 | 0.0054 | 0.0071 | 0.0113 | 0.0161 | 0.0235 | 0.0311 | 58% |
| K–Cl | 3.042 | 1 | 0.0054 | 0.0072 | 0.0115 | 0.0165 | 0.0241 | 0.0319 | 54% |
| K–Cl | 3.059 | 1 | 0.0058 | 0.0079 | 0.0129 | 0.0185 | 0.0272 | 0.0360 | 54% |
| K–Cl | 3.078 | 1 | 0.0060 | 0.0083 | 0.0138 | 0.0198 | 0.0291 | 0.0385 | 50% |
| Cu–Cl | 2.258 | 1 | 0.0031 | 0.0036 | 0.0051 | 0.0070 | 0.0101 | 0.0132 | 77% |
| Cu–Cl | 2.262 | 1 | 0.0031 | 0.0037 | 0.0054 | 0.0075 | 0.0107 | 0.0141 | 76% |
| Cu–Cl | 2.283 | 1 | 0.0033 | 0.0040 | 0.0059 | 0.0081 | 0.0117 | 0.0153 | 82% |
| Cu–Cl | 2.299 | 1 | 0.0036 | 0.0045 | 0.0068 | 0.0095 | 0.0137 | 0.0181 | 73% |
| Cu–Cl | 2.313 | 1 | 0.0039 | 0.0051 | 0.0081 | 0.0114 | 0.0166 | 0.0219 | 75% |
| Cu–Cl | 2.345 | 1 | 0.0042 | 0.0058 | 0.0094 | 0.0134 | 0.0196 | 0.0259 | 69% |
| Cu–Cl | 2.374 | 1 | 0.0047 | 0.0069 | 0.0115 | 0.0165 | 0.0242 | 0.0321 | 61% |
| Cu–Cl | 2.396 | 1 | 0.0052 | 0.0077 | 0.0130 | 0.0188 | 0.0277 | 0.0367 | 67% |
| Cu–Cl | 2.398 | 1 | 0.0055 | 0.0092 | 0.0160 | 0.0233 | 0.0345 | 0.0458 | 57% |
| Cu–Cl | 2.436 | 1 | 0.0062 | 0.0114 | 0.0205 | 0.0300 | 0.0445 | 0.0591 | 38% |
| Cu–Cl | 2.470 | 1 | 0.0067 | 0.0133 | 0.0241 | 0.0355 | 0.0527 | 0.0701 | 38% |
| Cu–Cl | 2.479 | 1 | 0.0054 | 0.0089 | 0.0155 | 0.0225 | 0.0333 | 0.0441 | 52% |
| Cu–Cl | 2.482 | 1 | 0.0062 | 0.0106 | 0.0187 | 0.0273 | 0.0405 | 0.0538 | 47% |
| Cu–Cl | 2.529 | 1 | 0.0072 | 0.0145 | 0.0265 | 0.0390 | 0.0580 | 0.0771 | 36% |
| Cu–Cl | 2.600 | 1 | 0.0102 | 0.0266 | 0.0508 | 0.0755 | 0.1127 | 0.1501 | 15% |
| Cu–Cl | 2.610 | 1 | 0.0111 | 0.0300 | 0.0574 | 0.0854 | 0.1277 | 0.1700 | 4% |
| Ag–Cl | 2.547 | 1 | 0.0033 | 0.0042 | 0.0065 | 0.0091 | 0.0133 | 0.0175 | 67% |
| Ag–Cl | 2.561 | 1 | 0.0034 | 0.0045 | 0.0071 | 0.0100 | 0.0146 | 0.0192 | 64% |
| Ag–Cl | 2.689 | 1 | 0.0047 | 0.0070 | 0.0120 | 0.0174 | 0.0257 | 0.0340 | 62% |
| Ag–Cl | 2.712 | 1 | 0.0049 | 0.0077 | 0.0133 | 0.0193 | 0.0285 | 0.0378 | 53% |
| Ag–Cl | 2.729 | 1 | 0.0051 | 0.0085 | 0.0149 | 0.0217 | 0.0321 | 0.0426 | 46% |
| Ag–Cl | 2.779 | 1 | 0.0056 | 0.0100 | 0.0179 | 0.0262 | 0.0389 | 0.0516 | 41% |
| Ag–Cl | 2.847 | 1 | 0.0065 | 0.0139 | 0.0258 | 0.0380 | 0.0566 | 0.0753 | 39% |
| Ag–Cl | 2.854 | 1 | 0.0071 | 0.0159 | 0.0297 | 0.0439 | 0.0654 | 0.0870 | 28% |
| Ag–Cl | 2.854 | 1 | 0.0086 | 0.0211 | 0.0400 | 0.0595 | 0.0888 | 0.1182 | 22% |
| Ag–Cl | 2.909 | 1 | 0.0072 | 0.0160 | 0.0300 | 0.0443 | 0.0661 | 0.0879 | 26% |
| Ag–Cl | 2.919 | 1 | 0.0076 | 0.0183 | 0.0346 | 0.0513 | 0.0765 | 0.1018 | 13% |
| Ag–Cl | 2.934 | 1 | 0.0076 | 0.0180 | 0.0338 | 0.0501 | 0.0747 | 0.0994 | 29% |
| K–Cu | 3.619 | 1 | 0.0072 | 0.0142 | 0.0262 | 0.0386 | 0.0574 | 0.0763 | 25% |
| K–Cu | 3.625 | 1 | 0.0076 | 0.0150 | 0.0276 | 0.0408 | 0.0607 | 0.0807 | 32% |
| K–Cu | 3.771 | 1 | 0.0091 | 0.0208 | 0.0393 | 0.0583 | 0.0869 | 0.1157 | 27% |
| K–Cu | 3.834 | 1 | 0.0087 | 0.0193 | 0.0362 | 0.0536 | 0.0799 | 0.1063 | 20% |
| K–Cu | 3.950 | 1 | 0.0079 | 0.0167 | 0.0311 | 0.0460 | 0.0685 | 0.0911 | 23% |
| K–Ag | 3.594 | 1 | 0.0063 | 0.0127 | 0.0235 | 0.0346 | 0.0515 | 0.0685 | 33% |
| K–Ag | 3.662 | 1 | 0.0062 | 0.0128 | 0.0236 | 0.0348 | 0.0519 | 0.0690 | 27% |
| K–Ag | 3.802 | 1 | 0.0069 | 0.0153 | 0.0286 | 0.0423 | 0.0631 | 0.0839 | 19% |
| K–Ag | 4.013 | 1 | 0.0084 | 0.0208 | 0.0395 | 0.0587 | 0.0877 | 0.1168 | 28% |

Where a shell is narrow, a measurement sees its thermal σ² and the static variance of its lengths added together. By kind, and split at any gap of over 0.2 Å, these are:

| Pair | Contacts in the primitive cell | Mean length (Å) | Static variance (Å²) | Thermal σ² at 20 K (Å²) | At 300 K | Range of lengths (Å) | Range of σ² at 300 K |
| --- | --- | --- | --- | --- | --- | --- | --- |
| Li–Cl | 111 | 2.573 | 0.0097 | 0.0151 | 0.0428 | 2.359 to 2.961 | 0.0161 to 0.1824 |
| Na–Cl | 30 | 2.745 | 0.0116 | 0.0071 | 0.0220 | 2.613 to 3.084 | 0.0103 to 0.0877 |
| K–Cl | 12 | 3.002 | 0.0026 | 0.0052 | 0.0151 | 2.910 to 3.078 | 0.0107 to 0.0198 |
| Cu–Cl | 16 | 2.408 | 0.0121 | 0.0056 | 0.0269 | 2.258 to 2.610 | 0.0070 to 0.0854 |
| Ag–Cl | 12 | 2.778 | 0.0161 | 0.0060 | 0.0326 | 2.547 to 2.934 | 0.0091 to 0.0595 |
| K–Cu | 5 | 3.760 | 0.0160 | 0.0081 | 0.0474 | 3.619 to 3.950 | 0.0386 to 0.0583 |
| K–Ag from 3.59 Å | 3 | 3.686 | 0.0075 | 0.0064 | 0.0373 | 3.594 to 3.802 | 0.0346 to 0.0423 |
| K–Ag from 4.01 Å | 1 | 4.013 | 0.0000 | 0.0084 | 0.0587 | 4.013 to 4.013 | 0.0587 to 0.0587 |

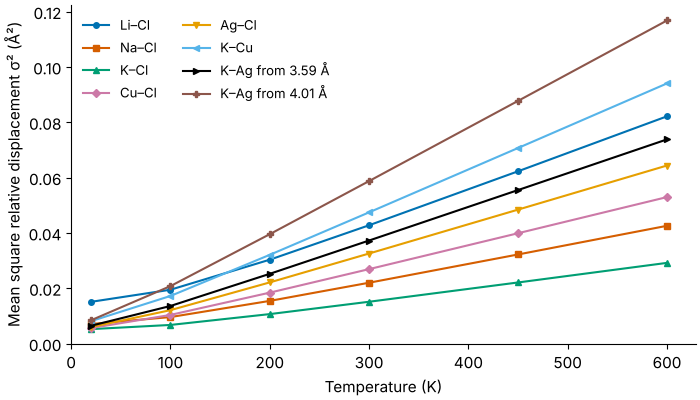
The mean σ² of each kind of near contact in ordering F2-210. A stiff bond has a small value that rises slowly.

#### Pair distribution

Every pair within 13.5 Å adds a Gaussian of variance σ² at its distance. With ρᵢⱼ(r) the pairs of two elements per Å and per atom, each counted from both of its atoms, ρ the atoms per Å³ and w an element's weight, G(r) = Σ wᵢ·wⱼ·ρᵢⱼ(r)/(⟨w⟩²·r) − 4πr·ρ. Here ρ = 1/18.658. For X-rays w is taken as the atomic number, and for neutrons it is the natural element's scattering length in pymatgen's table. That length is negative for Li, whose pairs with the other elements give negative peaks. At 300 K, in 1/Å²:

| r (Å) | X-rays | neutrons |
| --- | --- | --- |
| 1.20 | −0.81 | −0.81 |
| 1.30 | −0.88 | −0.88 |
| 1.40 | −0.94 | −0.94 |
| 1.50 | −1.01 | −1.01 |
| 1.60 | −1.08 | −1.08 |
| 1.70 | −1.14 | −1.15 |
| 1.80 | −1.21 | −1.21 |
| 1.90 | −1.27 | −1.28 |
| 2.00 | −1.29 | −1.35 |
| 2.10 | −1.13 | −1.31 |
| 2.20 | −0.47 | −0.98 |
| 2.30 | 0.17 | −1.01 |
| 2.40 | 0.32 | −1.69 |
| 2.50 | 0.65 | −1.87 |
| 2.60 | 0.97 | −1.39 |
| 2.70 | 0.79 | −1.01 |
| 2.80 | 0.31 | −0.98 |
| 2.90 | −0.10 | −1.03 |
| 3.00 | −0.51 | −1.16 |
| 3.10 | −0.98 | −1.39 |
| 3.20 | −1.24 | −1.36 |
| 3.30 | −0.86 | −0.37 |
| 3.40 | 0.36 | 2.09 |
| 3.50 | 2.04 | 5.33 |
| 3.60 | 3.20 | 7.36 |
| 3.70 | 3.18 | 6.94 |
| 3.80 | 2.27 | 4.83 |
| 3.90 | 1.12 | 2.46 |
| 4.00 | 0.12 | 0.59 |
| 4.10 | −0.54 | −0.64 |
| 4.20 | −0.84 | −1.34 |
| 4.30 | −0.87 | −1.69 |
| 4.40 | −0.76 | −1.85 |
| 4.50 | −0.71 | −1.95 |
| 4.60 | −0.82 | −2.01 |
| 4.70 | −1.04 | −1.95 |
| 4.80 | −1.23 | −1.72 |
| 4.90 | −1.28 | −1.31 |
| 5.00 | −1.17 | −0.84 |
| 5.10 | −0.99 | −0.53 |
| 5.20 | −0.90 | −0.54 |
| 5.30 | −0.94 | −0.90 |
| 5.40 | −0.96 | −1.50 |
| 5.50 | −0.78 | −2.09 |
| 5.60 | −0.32 | −2.43 |
| 5.70 | 0.34 | −2.34 |
| 5.80 | 1.06 | −1.73 |
| 5.90 | 1.70 | −0.63 |
| 6.00 | 2.20 | 0.85 |
| 6.10 | 2.62 | 2.58 |
| 6.20 | 2.93 | 4.25 |
| 6.30 | 2.95 | 5.23 |
| 6.40 | 2.41 | 4.94 |
| 6.50 | 1.34 | 3.43 |
| 6.60 | 0.06 | 1.43 |
| 6.70 | −1.06 | −0.24 |
| 6.80 | −1.84 | −1.20 |
| 6.90 | −2.24 | −1.48 |
| 7.00 | −2.35 | −1.30 |
| 7.10 | −2.24 | −0.91 |
| 7.20 | −1.99 | −0.54 |
| 7.30 | −1.70 | −0.39 |
| 7.40 | −1.41 | −0.62 |
| 7.50 | −1.12 | −1.15 |
| 7.60 | −0.71 | −1.63 |
| 7.70 | −0.13 | −1.69 |
| 7.80 | 0.50 | −1.22 |
| 7.90 | 1.05 | −0.31 |
| 8.00 | 1.45 | 0.79 |

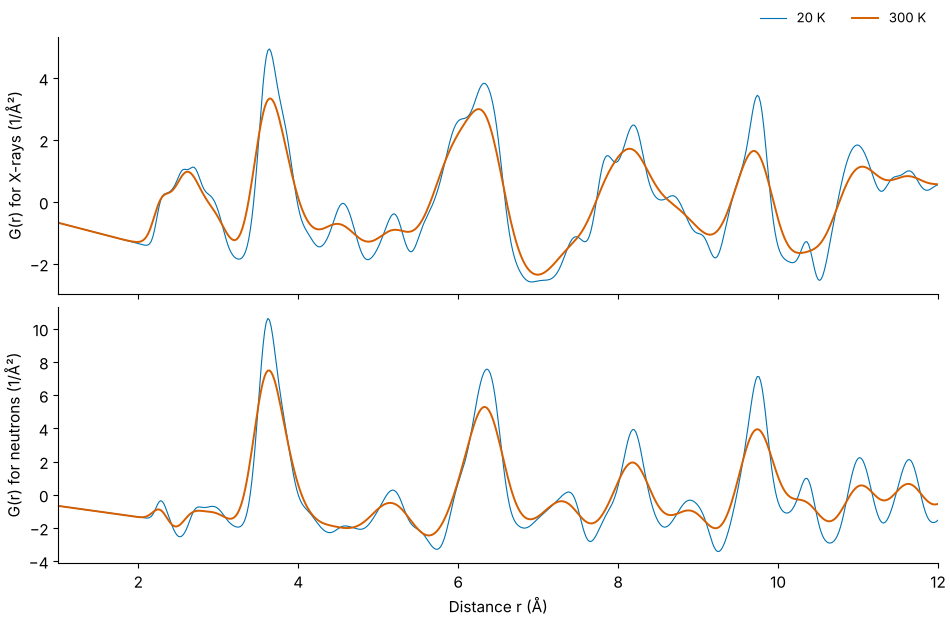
The reduced pair distribution function of ordering F2-210 at 20 and 300 K, weighted for X-rays and for neutrons. The peaks' widths come from harmonic vibration alone, with no instrument's blur.

#### Kinetic energies and isotopes

An atom's kinetic energy K is half of its share of every mode's energy, and its mean force constant is its mass times its mean square angular frequency. K exceeds the classical 3kT/2 by an amount that, when hot, goes as the force constant over the mass, so among one element's sites the stiffest draws the heavy isotopes most. Modes too soft to count elsewhere are given their classical energy here. For a nominal isotope one unit heavier than the element's mean mass m, whether or not it has one, ln β = (K/kT − 3/2)/(m + 1), to first order in the mass. For the first site below at 300 K that is (43.322/25.852 − 1.5)/(6.94 + 1) = 22.14×10⁻³. Between two phases at equilibrium the difference of their 1000 ln β is the vibrational part of the fractionation, per thousand. In the heaviest elements the nucleus's size matters more.

| Element | Atoms | Nearest neighbour (Å) | K at 20 K (meV) | K at 300 K | K at 600 K | Force constant (N/m) | 1000 ln β at 300 K | At 600 K |
| --- | --- | --- | --- | --- | --- | --- | --- | --- |
| Li | 1 | 2.450 | 22.401 | 43.322 | 79.879 | 26 | 22.14 | 5.66 |
| Li | 1 | 2.509 | 21.628 | 42.973 | 79.697 | 24 | 20.44 | 5.21 |
| Li | 1 | 2.425 | 22.171 | 43.374 | 79.913 | 26 | 22.39 | 5.74 |
| Li | 1 | 2.396 | 24.769 | 44.454 | 80.478 | 32 | 27.65 | 7.12 |
| Li | 1 | 2.498 | 19.969 | 42.473 | 79.442 | 21 | 18.00 | 4.59 |
| Li | 1 | 2.426 | 21.123 | 42.959 | 79.694 | 24 | 20.37 | 5.21 |
| Li | 1 | 2.470 | 22.271 | 43.249 | 79.841 | 25 | 21.78 | 5.57 |
| Li | 1 | 2.519 | 20.644 | 42.725 | 79.572 | 22 | 19.23 | 4.91 |
| Li | 1 | 2.507 | 20.922 | 42.783 | 79.601 | 23 | 19.51 | 4.98 |
| Li | 1 | 2.509 | 20.830 | 42.738 | 79.578 | 22 | 19.29 | 4.92 |
| Li | 1 | 2.392 | 21.642 | 43.294 | 79.874 | 26 | 22.00 | 5.65 |
| Li | 1 | 2.490 | 21.004 | 42.865 | 79.645 | 23 | 19.91 | 5.09 |
| Li | 1 | 2.484 | 21.838 | 43.197 | 79.818 | 25 | 21.53 | 5.51 |
| Li | 1 | 2.510 | 21.562 | 43.023 | 79.726 | 24 | 20.68 | 5.29 |
| Li | 1 | 2.402 | 22.474 | 43.539 | 80.001 | 27 | 23.20 | 5.96 |
| Li | 1 | 2.359 | 22.864 | 43.633 | 80.046 | 28 | 23.65 | 6.06 |
| Li | 1 | 2.490 | 19.576 | 42.344 | 79.373 | 20 | 17.37 | 4.43 |
| Li | 1 | 2.506 | 20.834 | 42.779 | 79.599 | 23 | 19.49 | 4.98 |
| Li | 1 | 2.474 | 21.686 | 43.073 | 79.751 | 24 | 20.93 | 5.35 |
| Na | 1 | 2.633 | 16.013 | 41.227 | 78.797 | 45 | 3.95 | 1.00 |
| Na | 1 | 2.637 | 15.385 | 41.053 | 78.709 | 42 | 3.67 | 0.93 |
| Na | 1 | 2.613 | 13.996 | 40.799 | 78.581 | 38 | 3.26 | 0.83 |
| Na | 1 | 2.697 | 16.297 | 41.255 | 78.811 | 46 | 3.99 | 1.01 |
| Na | 1 | 2.627 | 18.115 | 41.864 | 79.124 | 57 | 4.98 | 1.26 |
| Cl | 1 | 2.359 | 13.757 | 40.666 | 78.513 | 54 | 2.00 | 0.51 |
| Cl | 1 | 2.485 | 13.863 | 40.596 | 78.475 | 52 | 1.93 | 0.49 |
| Cl | 1 | 2.479 | 14.718 | 40.888 | 78.624 | 60 | 2.24 | 0.57 |
| Cl | 1 | 2.396 | 14.017 | 40.710 | 78.535 | 55 | 2.05 | 0.52 |
| Cl | 1 | 2.509 | 13.421 | 40.533 | 78.443 | 50 | 1.86 | 0.47 |
| Cl | 1 | 2.506 | 13.511 | 40.504 | 78.428 | 49 | 1.83 | 0.46 |
| Cl | 1 | 2.543 | 13.850 | 40.738 | 78.549 | 56 | 2.08 | 0.53 |
| Cl | 1 | 2.519 | 13.285 | 40.421 | 78.385 | 47 | 1.74 | 0.44 |
| Cl | 1 | 2.262 | 14.385 | 40.962 | 78.666 | 63 | 2.32 | 0.59 |
| Cl | 1 | 2.392 | 14.963 | 40.993 | 78.679 | 63 | 2.35 | 0.60 |
| Cl | 1 | 2.345 | 13.759 | 40.757 | 78.558 | 57 | 2.10 | 0.53 |
| Cl | 1 | 2.529 | 13.222 | 40.426 | 78.388 | 47 | 1.75 | 0.44 |
| Cl | 1 | 2.515 | 13.528 | 40.573 | 78.463 | 51 | 1.90 | 0.48 |
| Cl | 1 | 2.258 | 14.633 | 40.990 | 78.679 | 63 | 2.35 | 0.60 |
| Cl | 1 | 2.426 | 14.487 | 40.859 | 78.610 | 59 | 2.21 | 0.56 |
| Cl | 1 | 2.474 | 13.870 | 40.596 | 78.474 | 52 | 1.93 | 0.49 |
| Cl | 1 | 2.396 | 14.402 | 40.777 | 78.567 | 57 | 2.12 | 0.54 |
| Cl | 1 | 2.283 | 14.701 | 41.087 | 78.729 | 66 | 2.45 | 0.62 |
| Cl | 1 | 2.547 | 12.639 | 40.313 | 78.330 | 44 | 1.63 | 0.41 |
| Cl | 1 | 2.561 | 13.713 | 40.729 | 78.545 | 56 | 2.07 | 0.52 |
| Cl | 1 | 2.313 | 13.587 | 40.611 | 78.483 | 52 | 1.94 | 0.49 |
| Cl | 1 | 2.411 | 13.963 | 40.650 | 78.503 | 53 | 1.99 | 0.50 |
| Cl | 1 | 2.482 | 13.715 | 40.545 | 78.449 | 50 | 1.88 | 0.47 |
| Cl | 1 | 2.299 | 14.533 | 40.876 | 78.618 | 60 | 2.23 | 0.56 |
| Cl | 1 | 2.465 | 13.356 | 40.475 | 78.413 | 48 | 1.80 | 0.45 |
| Cl | 1 | 2.470 | 14.142 | 40.704 | 78.530 | 55 | 2.04 | 0.52 |
| Cl | 1 | 2.494 | 13.441 | 40.476 | 78.413 | 48 | 1.80 | 0.45 |
| Cl | 1 | 2.374 | 13.806 | 40.677 | 78.517 | 54 | 2.02 | 0.51 |
| Cl | 1 | 2.484 | 13.786 | 40.595 | 78.474 | 52 | 1.93 | 0.49 |
| Cl | 1 | 2.520 | 13.540 | 40.528 | 78.440 | 50 | 1.86 | 0.47 |
| Cl | 1 | 2.504 | 13.276 | 40.448 | 78.399 | 48 | 1.77 | 0.45 |
| Cl | 1 | 2.425 | 13.896 | 40.646 | 78.501 | 53 | 1.98 | 0.50 |
| K | 1 | 2.966 | 12.782 | 40.388 | 78.369 | 51 | 1.55 | 0.39 |
| K | 1 | 2.910 | 12.990 | 40.460 | 78.406 | 53 | 1.62 | 0.41 |
| Cu | 1 | 2.283 | 8.084 | 39.686 | 78.017 | 47 | 0.54 | 0.14 |
| Cu | 1 | 2.374 | 7.712 | 39.451 | 77.895 | 34 | 0.40 | 0.10 |
| Cu | 1 | 2.299 | 8.109 | 39.599 | 77.971 | 42 | 0.49 | 0.12 |
| Cu | 1 | 2.258 | 9.130 | 39.897 | 78.125 | 58 | 0.67 | 0.17 |
| Ag | 1 | 2.689 | 6.116 | 39.170 | 77.753 | 34 | 0.14 | 0.04 |
| Ag | 1 | 2.547 | 6.368 | 39.290 | 77.814 | 44 | 0.18 | 0.05 |

### Ordering F2-1

The phonons are the learned potential's, from a supercell of 2240 atoms and a mesh of 8×6×6 wave vectors. Distances are those of its static structure, with no thermal expansion.

#### Near contacts

Each row is a set of contacts that symmetry makes equal, in the first shell of its two elements. Two elements are listed if their shortest distance is within 1.25 times the larger of their nearest-neighbour distances. A shell ends at the widest gap in their distances that begins within 1.35 times the shortest. σ² is in Å². The last column is the share of the two atoms' separate motion at 300 K that their moving together removes.

| Pair | Length (Å) | In the primitive cell | σ² at 20 K | σ² at 100 K | σ² at 200 K | σ² at 300 K | σ² at 450 K | σ² at 600 K | Correlation |
| --- | --- | --- | --- | --- | --- | --- | --- | --- | --- |
| Li–Cl | 2.393 | 1 | 0.0093 | 0.0099 | 0.0124 | 0.0160 | 0.0222 | 0.0287 | 60% |
| Li–Cl | 2.408 | 1 | 0.0098 | 0.0103 | 0.0131 | 0.0171 | 0.0238 | 0.0309 | 55% |
| Li–Cl | 2.421 | 1 | 0.0102 | 0.0109 | 0.0141 | 0.0186 | 0.0260 | 0.0338 | 56% |
| Li–Cl | 2.430 | 1 | 0.0105 | 0.0112 | 0.0147 | 0.0194 | 0.0272 | 0.0354 | 47% |
| Li–Cl | 2.437 | 1 | 0.0118 | 0.0130 | 0.0178 | 0.0240 | 0.0341 | 0.0445 | 51% |
| Li–Cl | 2.443 | 1 | 0.0103 | 0.0112 | 0.0147 | 0.0194 | 0.0273 | 0.0355 | 54% |
| Li–Cl | 2.443 | 1 | 0.0110 | 0.0126 | 0.0173 | 0.0233 | 0.0331 | 0.0433 | 53% |
| Li–Cl | 2.443 | 1 | 0.0117 | 0.0129 | 0.0176 | 0.0237 | 0.0336 | 0.0440 | 47% |
| Li–Cl | 2.449 | 1 | 0.0109 | 0.0126 | 0.0175 | 0.0236 | 0.0335 | 0.0438 | 49% |
| Li–Cl | 2.451 | 1 | 0.0124 | 0.0138 | 0.0192 | 0.0261 | 0.0373 | 0.0488 | 47% |
| Li–Cl | 2.457 | 1 | 0.0108 | 0.0118 | 0.0158 | 0.0211 | 0.0298 | 0.0389 | 49% |
| Li–Cl | 2.466 | 1 | 0.0136 | 0.0161 | 0.0238 | 0.0329 | 0.0475 | 0.0625 | 47% |
| Li–Cl | 2.472 | 1 | 0.0109 | 0.0120 | 0.0161 | 0.0215 | 0.0304 | 0.0397 | 44% |
| Li–Cl | 2.473 | 1 | 0.0126 | 0.0141 | 0.0197 | 0.0269 | 0.0384 | 0.0503 | 48% |
| Li–Cl | 2.478 | 1 | 0.0111 | 0.0123 | 0.0167 | 0.0224 | 0.0318 | 0.0415 | 47% |
| Li–Cl | 2.482 | 1 | 0.0124 | 0.0138 | 0.0193 | 0.0262 | 0.0374 | 0.0490 | 43% |
| Li–Cl | 2.490 | 1 | 0.0140 | 0.0165 | 0.0244 | 0.0339 | 0.0489 | 0.0644 | 45% |
| Li–Cl | 2.490 | 1 | 0.0132 | 0.0152 | 0.0218 | 0.0300 | 0.0431 | 0.0566 | 40% |
| Li–Cl | 2.491 | 1 | 0.0111 | 0.0125 | 0.0170 | 0.0229 | 0.0325 | 0.0425 | 40% |
| Li–Cl | 2.492 | 1 | 0.0122 | 0.0135 | 0.0186 | 0.0253 | 0.0360 | 0.0471 | 39% |
| Li–Cl | 2.492 | 1 | 0.0115 | 0.0130 | 0.0180 | 0.0244 | 0.0348 | 0.0455 | 39% |
| Li–Cl | 2.492 | 1 | 0.0130 | 0.0147 | 0.0209 | 0.0287 | 0.0412 | 0.0540 | 40% |
| Li–Cl | 2.500 | 1 | 0.0128 | 0.0144 | 0.0204 | 0.0279 | 0.0399 | 0.0524 | 42% |
| Li–Cl | 2.500 | 1 | 0.0112 | 0.0129 | 0.0179 | 0.0242 | 0.0345 | 0.0451 | 40% |
| Li–Cl | 2.500 | 1 | 0.0125 | 0.0142 | 0.0200 | 0.0273 | 0.0391 | 0.0512 | 47% |
| Li–Cl | 2.505 | 1 | 0.0130 | 0.0149 | 0.0214 | 0.0294 | 0.0423 | 0.0555 | 39% |
| Li–Cl | 2.505 | 1 | 0.0116 | 0.0134 | 0.0188 | 0.0255 | 0.0364 | 0.0477 | 37% |
| Li–Cl | 2.509 | 1 | 0.0146 | 0.0171 | 0.0255 | 0.0355 | 0.0514 | 0.0677 | 39% |
| Li–Cl | 2.514 | 1 | 0.0130 | 0.0149 | 0.0213 | 0.0293 | 0.0421 | 0.0553 | 37% |
| Li–Cl | 2.517 | 1 | 0.0138 | 0.0164 | 0.0241 | 0.0335 | 0.0484 | 0.0636 | 43% |
| Li–Cl | 2.517 | 1 | 0.0118 | 0.0137 | 0.0195 | 0.0266 | 0.0380 | 0.0498 | 34% |
| Li–Cl | 2.519 | 1 | 0.0109 | 0.0126 | 0.0175 | 0.0236 | 0.0336 | 0.0439 | 37% |
| Li–Cl | 2.524 | 1 | 0.0127 | 0.0144 | 0.0205 | 0.0280 | 0.0401 | 0.0526 | 34% |
| Li–Cl | 2.524 | 1 | 0.0134 | 0.0153 | 0.0220 | 0.0303 | 0.0436 | 0.0573 | 37% |
| Li–Cl | 2.527 | 1 | 0.0132 | 0.0152 | 0.0219 | 0.0301 | 0.0433 | 0.0569 | 30% |
| Li–Cl | 2.531 | 1 | 0.0129 | 0.0147 | 0.0211 | 0.0289 | 0.0415 | 0.0544 | 37% |
| Li–Cl | 2.531 | 1 | 0.0126 | 0.0146 | 0.0209 | 0.0286 | 0.0411 | 0.0539 | 40% |
| Li–Cl | 2.532 | 1 | 0.0125 | 0.0153 | 0.0226 | 0.0312 | 0.0449 | 0.0590 | 30% |
| Li–Cl | 2.535 | 1 | 0.0130 | 0.0152 | 0.0220 | 0.0303 | 0.0436 | 0.0573 | 34% |
| Li–Cl | 2.540 | 1 | 0.0120 | 0.0139 | 0.0197 | 0.0268 | 0.0384 | 0.0503 | 29% |
| Li–Cl | 2.540 | 1 | 0.0130 | 0.0150 | 0.0216 | 0.0297 | 0.0426 | 0.0559 | 32% |
| Li–Cl | 2.542 | 1 | 0.0133 | 0.0155 | 0.0226 | 0.0312 | 0.0450 | 0.0590 | 29% |
| Li–Cl | 2.544 | 1 | 0.0136 | 0.0156 | 0.0227 | 0.0313 | 0.0451 | 0.0592 | 28% |
| Li–Cl | 2.545 | 1 | 0.0136 | 0.0159 | 0.0232 | 0.0321 | 0.0463 | 0.0608 | 29% |
| Li–Cl | 2.546 | 1 | 0.0120 | 0.0144 | 0.0208 | 0.0285 | 0.0409 | 0.0537 | 29% |
| Li–Cl | 2.547 | 1 | 0.0136 | 0.0160 | 0.0235 | 0.0325 | 0.0469 | 0.0616 | 26% |
| Li–Cl | 2.547 | 1 | 0.0146 | 0.0172 | 0.0256 | 0.0356 | 0.0516 | 0.0679 | 34% |
| Li–Cl | 2.550 | 1 | 0.0143 | 0.0168 | 0.0248 | 0.0345 | 0.0499 | 0.0657 | 26% |
| Li–Cl | 2.550 | 1 | 0.0142 | 0.0172 | 0.0258 | 0.0359 | 0.0520 | 0.0684 | 38% |
| Li–Cl | 2.552 | 1 | 0.0141 | 0.0163 | 0.0239 | 0.0331 | 0.0478 | 0.0628 | 29% |
| Li–Cl | 2.553 | 1 | 0.0119 | 0.0141 | 0.0202 | 0.0277 | 0.0397 | 0.0521 | 29% |
| Li–Cl | 2.554 | 1 | 0.0151 | 0.0178 | 0.0268 | 0.0374 | 0.0542 | 0.0714 | 29% |
| Li–Cl | 2.556 | 1 | 0.0156 | 0.0188 | 0.0287 | 0.0403 | 0.0585 | 0.0771 | 28% |
| Li–Cl | 2.559 | 1 | 0.0142 | 0.0169 | 0.0252 | 0.0351 | 0.0508 | 0.0668 | 26% |
| Li–Cl | 2.561 | 1 | 0.0146 | 0.0179 | 0.0271 | 0.0379 | 0.0550 | 0.0724 | 22% |
| Li–Cl | 2.562 | 1 | 0.0145 | 0.0174 | 0.0261 | 0.0364 | 0.0528 | 0.0695 | 30% |
| Li–Cl | 2.563 | 1 | 0.0154 | 0.0188 | 0.0288 | 0.0405 | 0.0589 | 0.0776 | 24% |
| Li–Cl | 2.564 | 1 | 0.0140 | 0.0164 | 0.0241 | 0.0335 | 0.0483 | 0.0636 | 24% |
| Li–Cl | 2.565 | 1 | 0.0141 | 0.0167 | 0.0247 | 0.0344 | 0.0497 | 0.0653 | 26% |
| Li–Cl | 2.567 | 1 | 0.0151 | 0.0180 | 0.0271 | 0.0379 | 0.0550 | 0.0724 | 28% |
| Li–Cl | 2.569 | 1 | 0.0144 | 0.0170 | 0.0253 | 0.0353 | 0.0510 | 0.0671 | 22% |
| Li–Cl | 2.570 | 1 | 0.0137 | 0.0164 | 0.0243 | 0.0338 | 0.0488 | 0.0642 | 30% |
| Li–Cl | 2.571 | 1 | 0.0160 | 0.0197 | 0.0304 | 0.0428 | 0.0623 | 0.0822 | 24% |
| Li–Cl | 2.571 | 1 | 0.0136 | 0.0158 | 0.0231 | 0.0319 | 0.0460 | 0.0605 | 27% |
| Li–Cl | 2.574 | 1 | 0.0148 | 0.0175 | 0.0262 | 0.0366 | 0.0530 | 0.0698 | 22% |
| Li–Cl | 2.577 | 1 | 0.0145 | 0.0171 | 0.0255 | 0.0355 | 0.0513 | 0.0675 | 21% |
| Li–Cl | 2.577 | 1 | 0.0145 | 0.0174 | 0.0260 | 0.0363 | 0.0525 | 0.0692 | 35% |
| Li–Cl | 2.582 | 1 | 0.0147 | 0.0174 | 0.0261 | 0.0365 | 0.0528 | 0.0695 | 22% |
| Li–Cl | 2.582 | 1 | 0.0148 | 0.0177 | 0.0266 | 0.0372 | 0.0539 | 0.0709 | 21% |
| Li–Cl | 2.584 | 1 | 0.0146 | 0.0174 | 0.0261 | 0.0364 | 0.0527 | 0.0694 | 31% |
| Li–Cl | 2.586 | 1 | 0.0162 | 0.0204 | 0.0319 | 0.0451 | 0.0658 | 0.0868 | 19% |
| Li–Cl | 2.587 | 1 | 0.0150 | 0.0181 | 0.0275 | 0.0385 | 0.0558 | 0.0735 | 21% |
| Li–Cl | 2.587 | 1 | 0.0148 | 0.0191 | 0.0297 | 0.0418 | 0.0608 | 0.0802 | 29% |
| Li–Cl | 2.589 | 1 | 0.0154 | 0.0186 | 0.0284 | 0.0399 | 0.0580 | 0.0764 | 19% |
| Li–Cl | 2.591 | 1 | 0.0154 | 0.0193 | 0.0298 | 0.0419 | 0.0610 | 0.0804 | 19% |
| Li–Cl | 2.592 | 1 | 0.0158 | 0.0192 | 0.0294 | 0.0414 | 0.0602 | 0.0794 | 18% |
| Li–Cl | 2.594 | 1 | 0.0166 | 0.0206 | 0.0322 | 0.0455 | 0.0663 | 0.0875 | 17% |
| Li–Cl | 2.594 | 1 | 0.0163 | 0.0204 | 0.0317 | 0.0448 | 0.0653 | 0.0862 | 20% |
| Li–Cl | 2.594 | 1 | 0.0142 | 0.0178 | 0.0270 | 0.0378 | 0.0549 | 0.0723 | 19% |
| Li–Cl | 2.596 | 1 | 0.0158 | 0.0190 | 0.0292 | 0.0410 | 0.0596 | 0.0786 | 18% |
| Li–Cl | 2.599 | 1 | 0.0141 | 0.0171 | 0.0256 | 0.0357 | 0.0517 | 0.0680 | 20% |
| Li–Cl | 2.604 | 1 | 0.0146 | 0.0182 | 0.0278 | 0.0389 | 0.0565 | 0.0745 | 31% |
| Li–Cl | 2.604 | 1 | 0.0152 | 0.0190 | 0.0292 | 0.0410 | 0.0596 | 0.0786 | 24% |
| Li–Cl | 2.605 | 1 | 0.0167 | 0.0216 | 0.0342 | 0.0485 | 0.0709 | 0.0937 | 14% |
| Li–Cl | 2.607 | 1 | 0.0197 | 0.0280 | 0.0466 | 0.0672 | 0.0988 | 0.1309 | 13% |
| Li–Cl | 2.614 | 1 | 0.0157 | 0.0192 | 0.0296 | 0.0416 | 0.0606 | 0.0798 | 15% |
| Li–Cl | 2.614 | 1 | 0.0196 | 0.0268 | 0.0444 | 0.0638 | 0.0938 | 0.1241 | 17% |
| Li–Cl | 2.618 | 1 | 0.0170 | 0.0213 | 0.0336 | 0.0477 | 0.0696 | 0.0919 | 13% |
| Li–Cl | 2.620 | 1 | 0.0152 | 0.0192 | 0.0298 | 0.0419 | 0.0610 | 0.0804 | 18% |
| Li–Cl | 2.620 | 1 | 0.0171 | 0.0215 | 0.0340 | 0.0482 | 0.0704 | 0.0930 | 13% |
| Li–Cl | 2.624 | 1 | 0.0145 | 0.0178 | 0.0271 | 0.0379 | 0.0550 | 0.0724 | 21% |
| Li–Cl | 2.624 | 1 | 0.0163 | 0.0206 | 0.0323 | 0.0457 | 0.0667 | 0.0880 | 14% |
| Li–Cl | 2.624 | 1 | 0.0159 | 0.0197 | 0.0306 | 0.0431 | 0.0627 | 0.0828 | 17% |
| Li–Cl | 2.626 | 1 | 0.0173 | 0.0218 | 0.0345 | 0.0490 | 0.0716 | 0.0946 | 13% |
| Li–Cl | 2.628 | 1 | 0.0179 | 0.0230 | 0.0368 | 0.0524 | 0.0767 | 0.1014 | 12% |
| Li–Cl | 2.629 | 1 | 0.0151 | 0.0188 | 0.0288 | 0.0405 | 0.0589 | 0.0777 | 17% |
| Li–Cl | 2.635 | 1 | 0.0148 | 0.0183 | 0.0278 | 0.0390 | 0.0567 | 0.0747 | 21% |
| Li–Cl | 2.643 | 1 | 0.0169 | 0.0219 | 0.0349 | 0.0495 | 0.0724 | 0.0956 | 8% |
| Li–Cl | 2.644 | 1 | 0.0177 | 0.0237 | 0.0384 | 0.0548 | 0.0803 | 0.1061 | 7% |
| Li–Cl | 2.648 | 1 | 0.0183 | 0.0239 | 0.0386 | 0.0551 | 0.0808 | 0.1068 | 8% |
| Li–Cl | 2.650 | 1 | 0.0176 | 0.0231 | 0.0371 | 0.0529 | 0.0775 | 0.1025 | 9% |
| Li–Cl | 2.659 | 1 | 0.0183 | 0.0249 | 0.0406 | 0.0582 | 0.0854 | 0.1129 | 1% |
| Li–Cl | 2.673 | 1 | 0.0167 | 0.0228 | 0.0369 | 0.0526 | 0.0770 | 0.1017 | 5% |
| Li–Cl | 2.693 | 1 | 0.0200 | 0.0280 | 0.0467 | 0.0672 | 0.0989 | 0.1309 | 4% |
| Li–Cl | 2.703 | 1 | 0.0191 | 0.0289 | 0.0487 | 0.0702 | 0.1035 | 0.1371 | 6% |
| Li–Cl | 2.714 | 1 | 0.0172 | 0.0243 | 0.0398 | 0.0569 | 0.0835 | 0.1104 | −3% |
| Li–Cl | 2.740 | 1 | 0.0230 | 0.0358 | 0.0621 | 0.0904 | 0.1337 | 0.1774 | −12% |
| Li–Cl | 2.745 | 1 | 0.0178 | 0.0252 | 0.0414 | 0.0594 | 0.0871 | 0.1153 | −2% |
| Li–Cl | 2.859 | 1 | 0.0190 | 0.0293 | 0.0496 | 0.0717 | 0.1056 | 0.1399 | −4% |
| Li–Cl | 3.009 | 1 | 0.0225 | 0.0410 | 0.0729 | 0.1066 | 0.1580 | 0.2098 | −28% |
| Li–Cl | 3.013 | 1 | 0.0221 | 0.0387 | 0.0683 | 0.0997 | 0.1476 | 0.1960 | −24% |
| Li–Cl | 3.018 | 1 | 0.0170 | 0.0255 | 0.0422 | 0.0606 | 0.0891 | 0.1179 | −9% |
| Na–Cl | 2.586 | 1 | 0.0047 | 0.0052 | 0.0070 | 0.0094 | 0.0134 | 0.0175 | 63% |
| Na–Cl | 2.587 | 1 | 0.0047 | 0.0052 | 0.0070 | 0.0094 | 0.0133 | 0.0174 | 63% |
| Na–Cl | 2.615 | 1 | 0.0049 | 0.0055 | 0.0076 | 0.0103 | 0.0146 | 0.0191 | 60% |
| Na–Cl | 2.618 | 1 | 0.0050 | 0.0055 | 0.0076 | 0.0103 | 0.0147 | 0.0193 | 61% |
| Na–Cl | 2.676 | 1 | 0.0056 | 0.0067 | 0.0098 | 0.0136 | 0.0197 | 0.0259 | 58% |
| Na–Cl | 2.678 | 1 | 0.0058 | 0.0067 | 0.0098 | 0.0136 | 0.0197 | 0.0258 | 56% |
| Na–Cl | 2.687 | 1 | 0.0057 | 0.0068 | 0.0100 | 0.0139 | 0.0200 | 0.0263 | 56% |
| Na–Cl | 2.701 | 1 | 0.0062 | 0.0074 | 0.0111 | 0.0155 | 0.0224 | 0.0295 | 59% |
| Na–Cl | 2.708 | 1 | 0.0063 | 0.0074 | 0.0111 | 0.0156 | 0.0226 | 0.0297 | 54% |
| Na–Cl | 2.713 | 1 | 0.0066 | 0.0082 | 0.0126 | 0.0178 | 0.0259 | 0.0342 | 63% |
| Na–Cl | 2.721 | 1 | 0.0063 | 0.0077 | 0.0117 | 0.0164 | 0.0238 | 0.0314 | 63% |
| Na–Cl | 2.726 | 1 | 0.0063 | 0.0075 | 0.0113 | 0.0158 | 0.0228 | 0.0301 | 50% |
| Na–Cl | 2.735 | 1 | 0.0065 | 0.0079 | 0.0122 | 0.0171 | 0.0249 | 0.0328 | 61% |
| Na–Cl | 2.759 | 1 | 0.0068 | 0.0089 | 0.0140 | 0.0198 | 0.0290 | 0.0383 | 54% |
| Na–Cl | 2.767 | 1 | 0.0069 | 0.0088 | 0.0138 | 0.0196 | 0.0285 | 0.0377 | 51% |
| Na–Cl | 2.769 | 1 | 0.0072 | 0.0092 | 0.0146 | 0.0207 | 0.0302 | 0.0399 | 52% |
| Na–Cl | 2.772 | 1 | 0.0072 | 0.0091 | 0.0143 | 0.0203 | 0.0296 | 0.0391 | 47% |
| Na–Cl | 2.787 | 1 | 0.0075 | 0.0097 | 0.0155 | 0.0221 | 0.0324 | 0.0428 | 45% |
| Na–Cl | 2.789 | 1 | 0.0069 | 0.0089 | 0.0140 | 0.0198 | 0.0290 | 0.0383 | 49% |
| Na–Cl | 2.808 | 1 | 0.0082 | 0.0117 | 0.0194 | 0.0280 | 0.0412 | 0.0545 | 49% |
| Na–Cl | 2.821 | 1 | 0.0089 | 0.0125 | 0.0210 | 0.0303 | 0.0446 | 0.0591 | 56% |
| Na–Cl | 2.823 | 1 | 0.0077 | 0.0102 | 0.0165 | 0.0236 | 0.0346 | 0.0458 | 41% |
| Na–Cl | 2.827 | 1 | 0.0083 | 0.0116 | 0.0193 | 0.0278 | 0.0409 | 0.0542 | 42% |
| Na–Cl | 2.830 | 1 | 0.0080 | 0.0109 | 0.0178 | 0.0255 | 0.0375 | 0.0497 | 47% |
| Na–Cl | 2.831 | 1 | 0.0082 | 0.0111 | 0.0182 | 0.0261 | 0.0384 | 0.0509 | 40% |
| Na–Cl | 2.832 | 1 | 0.0082 | 0.0112 | 0.0184 | 0.0265 | 0.0389 | 0.0515 | 54% |
| Na–Cl | 2.843 | 1 | 0.0085 | 0.0120 | 0.0200 | 0.0288 | 0.0424 | 0.0562 | 40% |
| Na–Cl | 2.857 | 1 | 0.0087 | 0.0122 | 0.0204 | 0.0294 | 0.0433 | 0.0574 | 40% |
| Na–Cl | 2.858 | 1 | 0.0095 | 0.0139 | 0.0238 | 0.0345 | 0.0510 | 0.0677 | 38% |
| Na–Cl | 2.950 | 1 | 0.0110 | 0.0178 | 0.0316 | 0.0462 | 0.0686 | 0.0910 | 24% |
| K–Cl | 2.919 | 1 | 0.0045 | 0.0053 | 0.0078 | 0.0108 | 0.0156 | 0.0205 | 67% |
| K–Cl | 2.980 | 1 | 0.0052 | 0.0064 | 0.0100 | 0.0141 | 0.0206 | 0.0272 | 69% |
| K–Cl | 2.982 | 1 | 0.0051 | 0.0062 | 0.0095 | 0.0134 | 0.0195 | 0.0257 | 64% |
| K–Cl | 3.014 | 1 | 0.0053 | 0.0067 | 0.0105 | 0.0149 | 0.0218 | 0.0287 | 62% |
| K–Cl | 3.021 | 1 | 0.0053 | 0.0070 | 0.0112 | 0.0159 | 0.0233 | 0.0307 | 62% |
| K–Cl | 3.023 | 1 | 0.0054 | 0.0071 | 0.0113 | 0.0161 | 0.0236 | 0.0311 | 59% |
| K–Cl | 3.040 | 1 | 0.0054 | 0.0074 | 0.0121 | 0.0172 | 0.0253 | 0.0334 | 54% |
| K–Cl | 3.045 | 1 | 0.0056 | 0.0075 | 0.0121 | 0.0173 | 0.0254 | 0.0336 | 56% |
| K–Cl | 3.054 | 1 | 0.0055 | 0.0074 | 0.0120 | 0.0171 | 0.0250 | 0.0331 | 55% |
| K–Cl | 3.064 | 1 | 0.0059 | 0.0080 | 0.0132 | 0.0189 | 0.0277 | 0.0366 | 53% |
| K–Cl | 3.082 | 1 | 0.0059 | 0.0085 | 0.0140 | 0.0202 | 0.0297 | 0.0393 | 54% |
| K–Cl | 3.082 | 1 | 0.0061 | 0.0086 | 0.0143 | 0.0206 | 0.0302 | 0.0400 | 54% |
| Cu–Cl | 2.244 | 1 | 0.0030 | 0.0035 | 0.0049 | 0.0067 | 0.0095 | 0.0124 | 80% |
| Cu–Cl | 2.246 | 1 | 0.0029 | 0.0032 | 0.0044 | 0.0059 | 0.0084 | 0.0110 | 82% |
| Cu–Cl | 2.257 | 1 | 0.0031 | 0.0036 | 0.0052 | 0.0071 | 0.0102 | 0.0134 | 84% |
| Cu–Cl | 2.267 | 1 | 0.0033 | 0.0040 | 0.0060 | 0.0083 | 0.0119 | 0.0157 | 81% |
| Cu–Cl | 2.268 | 1 | 0.0033 | 0.0040 | 0.0060 | 0.0083 | 0.0120 | 0.0157 | 77% |
| Cu–Cl | 2.296 | 1 | 0.0037 | 0.0049 | 0.0077 | 0.0108 | 0.0157 | 0.0207 | 71% |
| Cu–Cl | 2.306 | 1 | 0.0037 | 0.0048 | 0.0073 | 0.0103 | 0.0150 | 0.0198 | 74% |
| Cu–Cl | 2.306 | 1 | 0.0038 | 0.0051 | 0.0079 | 0.0112 | 0.0163 | 0.0215 | 78% |
| Cu–Cl | 2.391 | 1 | 0.0053 | 0.0085 | 0.0146 | 0.0211 | 0.0312 | 0.0414 | 73% |
| Cu–Cl | 2.477 | 1 | 0.0060 | 0.0100 | 0.0176 | 0.0256 | 0.0380 | 0.0504 | 49% |
| Cu–Cl | 2.487 | 1 | 0.0072 | 0.0151 | 0.0277 | 0.0408 | 0.0607 | 0.0808 | 45% |
| Cu–Cl | 2.507 | 1 | 0.0064 | 0.0117 | 0.0210 | 0.0307 | 0.0456 | 0.0606 | 44% |
| Cu–Cl | 2.514 | 1 | 0.0071 | 0.0137 | 0.0249 | 0.0366 | 0.0545 | 0.0724 | 38% |
| Cu–Cl | 2.530 | 1 | 0.0073 | 0.0148 | 0.0272 | 0.0401 | 0.0597 | 0.0794 | 33% |
| Cu–Cl | 2.728 | 1 | 0.0140 | 0.0446 | 0.0869 | 0.1296 | 0.1939 | 0.2583 | 1% |
| Ag–Cl | 2.538 | 1 | 0.0032 | 0.0039 | 0.0060 | 0.0084 | 0.0122 | 0.0161 | 74% |
| Ag–Cl | 2.585 | 1 | 0.0036 | 0.0047 | 0.0075 | 0.0107 | 0.0156 | 0.0206 | 74% |
| Ag–Cl | 2.588 | 1 | 0.0036 | 0.0050 | 0.0080 | 0.0114 | 0.0166 | 0.0220 | 65% |
| Ag–Cl | 2.617 | 1 | 0.0041 | 0.0060 | 0.0101 | 0.0145 | 0.0214 | 0.0283 | 70% |
| Ag–Cl | 2.658 | 1 | 0.0047 | 0.0078 | 0.0136 | 0.0198 | 0.0293 | 0.0389 | 66% |
| Ag–Cl | 2.659 | 1 | 0.0049 | 0.0088 | 0.0156 | 0.0228 | 0.0338 | 0.0449 | 67% |
| Ag–Cl | 2.675 | 1 | 0.0048 | 0.0080 | 0.0139 | 0.0202 | 0.0298 | 0.0396 | 64% |
| Ag–Cl | 2.723 | 1 | 0.0054 | 0.0110 | 0.0201 | 0.0295 | 0.0438 | 0.0582 | 59% |
| Ag–Cl | 3.050 | 1 | 0.0082 | 0.0215 | 0.0408 | 0.0606 | 0.0905 | 0.1204 | 12% |
| Ag–Cl | 3.198 | 1 | 0.0098 | 0.0275 | 0.0529 | 0.0787 | 0.1177 | 0.1567 | −5% |
| Ag–Cl | 3.355 | 1 | 0.0126 | 0.0382 | 0.0743 | 0.1108 | 0.1658 | 0.2208 | −15% |
| Ag–Cl | 3.412 | 1 | 0.0114 | 0.0339 | 0.0657 | 0.0979 | 0.1465 | 0.1951 | −15% |
| K–Cu | 3.604 | 1 | 0.0081 | 0.0172 | 0.0320 | 0.0473 | 0.0704 | 0.0937 | 31% |
| K–Cu | 3.806 | 1 | 0.0095 | 0.0230 | 0.0437 | 0.0649 | 0.0969 | 0.1289 | 15% |
| K–Cu | 3.825 | 1 | 0.0086 | 0.0182 | 0.0341 | 0.0505 | 0.0753 | 0.1001 | 29% |
| K–Cu | 4.091 | 1 | 0.0079 | 0.0169 | 0.0314 | 0.0464 | 0.0692 | 0.0920 | 20% |

Where a shell is narrow, a measurement sees its thermal σ² and the static variance of its lengths added together. By kind, and split at any gap of over 0.2 Å, these are:

| Pair | Contacts in the primitive cell | Mean length (Å) | Static variance (Å²) | Thermal σ² at 20 K (Å²) | At 300 K | Range of lengths (Å) | Range of σ² at 300 K |
| --- | --- | --- | --- | --- | --- | --- | --- |
| Li–Cl | 112 | 2.572 | 0.0109 | 0.0145 | 0.0384 | 2.393 to 3.018 | 0.0160 to 0.1066 |
| Na–Cl | 30 | 2.756 | 0.0075 | 0.0071 | 0.0209 | 2.586 to 2.950 | 0.0094 to 0.0462 |
| K–Cl | 12 | 3.025 | 0.0021 | 0.0054 | 0.0164 | 2.919 to 3.082 | 0.0108 to 0.0206 |
| Cu–Cl | 15 | 2.388 | 0.0195 | 0.0053 | 0.0262 | 2.244 to 2.728 | 0.0059 to 0.1296 |
| Ag–Cl from 2.54 Å | 8 | 2.630 | 0.0031 | 0.0043 | 0.0172 | 2.538 to 2.723 | 0.0084 to 0.0295 |
| Ag–Cl from 3.05 Å | 4 | 3.254 | 0.0200 | 0.0105 | 0.0870 | 3.050 to 3.412 | 0.0606 to 0.1108 |
| K–Cu from 3.60 Å | 1 | 3.604 | 0.0000 | 0.0081 | 0.0473 | 3.604 to 3.604 | 0.0473 to 0.0473 |
| K–Cu from 3.81 Å | 2 | 3.816 | 0.0001 | 0.0091 | 0.0577 | 3.806 to 3.825 | 0.0505 to 0.0649 |
| K–Cu from 4.09 Å | 1 | 4.091 | 0.0000 | 0.0079 | 0.0464 | 4.091 to 4.091 | 0.0464 to 0.0464 |

#### Pair distribution

Every pair within 13.5 Å adds a Gaussian of variance σ² at its distance. With ρᵢⱼ(r) the pairs of two elements per Å and per atom, each counted from both of its atoms, ρ the atoms per Å³ and w an element's weight, G(r) = Σ wᵢ·wⱼ·ρᵢⱼ(r)/(⟨w⟩²·r) − 4πr·ρ. Here ρ = 1/18.721. For X-rays w is taken as the atomic number, and for neutrons it is the natural element's scattering length in pymatgen's table. That length is negative for Li, whose pairs with the other elements give negative peaks. At 300 K, in 1/Å²:

| r (Å) | X-rays | neutrons |
| --- | --- | --- |
| 1.20 | −0.81 | −0.81 |
| 1.30 | −0.87 | −0.87 |
| 1.40 | −0.94 | −0.94 |
| 1.50 | −1.01 | −1.01 |
| 1.60 | −1.07 | −1.07 |
| 1.70 | −1.14 | −1.14 |
| 1.80 | −1.20 | −1.21 |
| 1.90 | −1.26 | −1.27 |
| 2.00 | −1.29 | −1.33 |
| 2.10 | −1.07 | −1.22 |
| 2.20 | −0.24 | −0.71 |
| 2.30 | 0.24 | −0.92 |
| 2.40 | 0.18 | −1.92 |
| 2.50 | 0.68 | −2.08 |
| 2.60 | 1.06 | −1.55 |
| 2.70 | 0.64 | −1.20 |
| 2.80 | −0.03 | −1.10 |
| 2.90 | −0.44 | −1.10 |
| 3.00 | −0.68 | −1.17 |
| 3.10 | −0.95 | −1.35 |
| 3.20 | −1.08 | −1.31 |
| 3.30 | −0.67 | −0.35 |
| 3.40 | 0.56 | 2.16 |
| 3.50 | 2.30 | 5.60 |
| 3.60 | 3.51 | 7.81 |
| 3.70 | 3.41 | 7.20 |
| 3.80 | 2.32 | 4.60 |
| 3.90 | 1.11 | 2.05 |
| 4.00 | 0.26 | 0.46 |
| 4.10 | −0.24 | −0.43 |
| 4.20 | −0.51 | −1.03 |
| 4.30 | −0.64 | −1.49 |
| 4.40 | −0.72 | −1.84 |
| 4.50 | −0.87 | −2.09 |
| 4.60 | −1.10 | −2.18 |
| 4.70 | −1.35 | −2.08 |
| 4.80 | −1.47 | −1.74 |
| 4.90 | −1.38 | −1.20 |
| 5.00 | −1.14 | −0.62 |
| 5.10 | −0.92 | −0.30 |
| 5.20 | −0.85 | −0.47 |
| 5.30 | −0.89 | −1.04 |
| 5.40 | −0.84 | −1.72 |
| 5.50 | −0.59 | −2.30 |
| 5.60 | −0.15 | −2.64 |
| 5.70 | 0.37 | −2.57 |
| 5.80 | 0.89 | −1.90 |
| 5.90 | 1.38 | −0.62 |
| 6.00 | 1.88 | 1.12 |
| 6.10 | 2.40 | 3.04 |
| 6.20 | 2.81 | 4.68 |
| 6.30 | 2.81 | 5.36 |
| 6.40 | 2.18 | 4.66 |
| 6.50 | 1.09 | 2.91 |
| 6.60 | −0.07 | 1.01 |
| 6.70 | −1.01 | −0.42 |
| 6.80 | −1.65 | −1.23 |
| 6.90 | −2.02 | −1.48 |
| 7.00 | −2.08 | −1.21 |
| 7.10 | −1.90 | −0.60 |
| 7.20 | −1.63 | −0.09 |
| 7.30 | −1.43 | −0.10 |
| 7.40 | −1.31 | −0.63 |
| 7.50 | −1.12 | −1.33 |
| 7.60 | −0.77 | −1.77 |
| 7.70 | −0.27 | −1.70 |
| 7.80 | 0.26 | −1.10 |
| 7.90 | 0.75 | −0.07 |
| 8.00 | 1.18 | 1.09 |

#### Kinetic energies and isotopes

An atom's kinetic energy K is half of its share of every mode's energy, and its mean force constant is its mass times its mean square angular frequency. K exceeds the classical 3kT/2 by an amount that, when hot, goes as the force constant over the mass, so among one element's sites the stiffest draws the heavy isotopes most. Modes too soft to count elsewhere are given their classical energy here. For a nominal isotope one unit heavier than the element's mean mass m, whether or not it has one, ln β = (K/kT − 3/2)/(m + 1), to first order in the mass. For the first site below at 300 K that is (43.264/25.852 − 1.5)/(6.94 + 1) = 21.85×10⁻³. Between two phases at equilibrium the difference of their 1000 ln β is the vibrational part of the fractionation, per thousand. In the heaviest elements the nucleus's size matters more.

| Element | Atoms | Nearest neighbour (Å) | K at 20 K (meV) | K at 300 K | K at 600 K | Force constant (N/m) | 1000 ln β at 300 K | At 600 K |
| --- | --- | --- | --- | --- | --- | --- | --- | --- |
| Li | 1 | 2.451 | 22.233 | 43.264 | 79.850 | 25 | 21.85 | 5.59 |
| Li | 1 | 2.492 | 21.964 | 43.146 | 79.789 | 25 | 21.28 | 5.44 |
| Li | 1 | 2.393 | 22.308 | 43.487 | 79.974 | 27 | 22.94 | 5.89 |
| Li | 1 | 2.408 | 21.360 | 43.090 | 79.765 | 25 | 21.01 | 5.38 |
| Li | 1 | 2.443 | 20.636 | 42.894 | 79.665 | 23 | 20.05 | 5.14 |
| Li | 1 | 2.443 | 21.740 | 43.151 | 79.793 | 25 | 21.31 | 5.45 |
| Li | 1 | 2.472 | 22.339 | 43.354 | 79.899 | 26 | 22.29 | 5.71 |
| Li | 1 | 2.430 | 23.777 | 43.820 | 80.137 | 29 | 24.56 | 6.29 |
| Li | 1 | 2.531 | 21.437 | 42.946 | 79.685 | 24 | 20.30 | 5.19 |
| Li | 1 | 2.517 | 21.762 | 43.034 | 79.729 | 24 | 20.73 | 5.29 |
| Li | 1 | 2.473 | 21.012 | 42.775 | 79.595 | 23 | 19.47 | 4.97 |
| Li | 1 | 2.509 | 21.340 | 42.923 | 79.673 | 23 | 20.20 | 5.16 |
| Li | 1 | 2.524 | 20.715 | 42.682 | 79.548 | 22 | 19.02 | 4.85 |
| Li | 1 | 2.478 | 21.761 | 43.122 | 79.778 | 25 | 21.16 | 5.41 |
| Li | 1 | 2.492 | 21.598 | 42.964 | 79.692 | 24 | 20.40 | 5.20 |
| Li | 1 | 2.437 | 22.850 | 43.498 | 79.971 | 27 | 23.00 | 5.88 |
| Li | 1 | 2.449 | 21.978 | 43.220 | 79.828 | 25 | 21.64 | 5.53 |
| Li | 1 | 2.490 | 22.111 | 43.153 | 79.790 | 25 | 21.32 | 5.44 |
| Li | 1 | 2.421 | 21.840 | 43.235 | 79.840 | 25 | 21.71 | 5.56 |
| Na | 1 | 2.678 | 16.569 | 41.333 | 78.851 | 47 | 4.12 | 1.04 |
| Na | 1 | 2.586 | 15.821 | 41.245 | 78.809 | 46 | 3.98 | 1.01 |
| Na | 1 | 2.713 | 14.358 | 40.745 | 78.550 | 36 | 3.17 | 0.80 |
| Na | 1 | 2.587 | 15.399 | 41.166 | 78.770 | 44 | 3.85 | 0.98 |
| Na | 1 | 2.676 | 15.524 | 41.033 | 78.697 | 42 | 3.64 | 0.92 |
| Cl | 1 | 2.257 | 14.960 | 41.099 | 78.733 | 67 | 2.46 | 0.62 |
| Cl | 1 | 2.268 | 14.599 | 40.981 | 78.674 | 63 | 2.34 | 0.59 |
| Cl | 1 | 2.457 | 14.216 | 40.828 | 78.595 | 59 | 2.18 | 0.55 |
| Cl | 1 | 2.472 | 14.129 | 40.658 | 78.506 | 54 | 2.00 | 0.50 |
| Cl | 1 | 2.296 | 14.788 | 40.953 | 78.658 | 62 | 2.31 | 0.58 |
| Cl | 1 | 2.487 | 13.409 | 40.560 | 78.456 | 51 | 1.89 | 0.48 |
| Cl | 1 | 2.478 | 13.864 | 40.592 | 78.472 | 52 | 1.93 | 0.49 |
| Cl | 1 | 2.473 | 14.379 | 40.841 | 78.601 | 59 | 2.19 | 0.55 |
| Cl | 1 | 2.421 | 14.601 | 40.844 | 78.602 | 59 | 2.19 | 0.56 |
| Cl | 1 | 2.306 | 15.020 | 40.970 | 78.666 | 63 | 2.33 | 0.59 |
| Cl | 1 | 2.491 | 13.941 | 40.606 | 78.479 | 52 | 1.94 | 0.49 |
| Cl | 1 | 2.306 | 14.652 | 40.880 | 78.620 | 60 | 2.23 | 0.56 |
| Cl | 1 | 2.466 | 13.724 | 40.559 | 78.456 | 51 | 1.89 | 0.48 |
| Cl | 1 | 2.267 | 13.902 | 40.739 | 78.550 | 56 | 2.08 | 0.53 |
| Cl | 1 | 2.535 | 13.001 | 40.354 | 78.351 | 45 | 1.67 | 0.42 |
| Cl | 1 | 2.449 | 14.753 | 40.900 | 78.630 | 61 | 2.25 | 0.57 |
| Cl | 1 | 2.451 | 14.071 | 40.641 | 78.498 | 53 | 1.98 | 0.50 |
| Cl | 1 | 2.437 | 13.557 | 40.526 | 78.439 | 50 | 1.85 | 0.47 |
| Cl | 1 | 2.482 | 13.314 | 40.481 | 78.417 | 49 | 1.81 | 0.46 |
| Cl | 1 | 2.524 | 12.666 | 40.295 | 78.321 | 43 | 1.61 | 0.41 |
| Cl | 1 | 2.492 | 13.954 | 40.605 | 78.479 | 52 | 1.94 | 0.49 |
| Cl | 1 | 2.490 | 13.560 | 40.496 | 78.424 | 49 | 1.82 | 0.46 |
| Cl | 1 | 2.500 | 13.374 | 40.464 | 78.407 | 48 | 1.79 | 0.45 |
| Cl | 1 | 2.477 | 13.586 | 40.523 | 78.437 | 50 | 1.85 | 0.47 |
| Cl | 1 | 2.393 | 15.566 | 41.161 | 78.766 | 68 | 2.53 | 0.64 |
| Cl | 1 | 2.443 | 13.913 | 40.597 | 78.475 | 52 | 1.93 | 0.49 |
| Cl | 1 | 2.443 | 13.787 | 40.752 | 78.558 | 57 | 2.09 | 0.53 |
| Cl | 1 | 2.492 | 13.387 | 40.472 | 78.412 | 48 | 1.80 | 0.45 |
| Cl | 1 | 2.244 | 14.182 | 40.968 | 78.669 | 63 | 2.32 | 0.59 |
| Cl | 1 | 2.514 | 13.989 | 40.606 | 78.479 | 52 | 1.94 | 0.49 |
| Cl | 1 | 2.246 | 14.787 | 40.994 | 78.680 | 63 | 2.35 | 0.60 |
| Cl | 1 | 2.505 | 13.239 | 40.442 | 78.396 | 47 | 1.77 | 0.45 |
| K | 1 | 2.919 | 12.795 | 40.394 | 78.372 | 51 | 1.56 | 0.39 |
| K | 1 | 2.980 | 11.989 | 40.191 | 78.269 | 44 | 1.36 | 0.34 |
| Cu | 1 | 2.246 | 8.506 | 39.780 | 78.065 | 52 | 0.60 | 0.15 |
| Cu | 1 | 2.244 | 8.863 | 39.860 | 78.106 | 56 | 0.65 | 0.16 |
| Cu | 1 | 2.257 | 8.517 | 39.849 | 78.101 | 55 | 0.64 | 0.16 |
| Cu | 1 | 2.296 | 8.210 | 39.679 | 78.013 | 46 | 0.54 | 0.14 |
| Ag | 1 | 2.585 | 6.294 | 39.250 | 77.794 | 41 | 0.17 | 0.04 |
| Ag | 1 | 2.538 | 6.581 | 39.320 | 77.829 | 47 | 0.19 | 0.05 |

### Ordering C

The phonons are the learned potential's, from a supercell of 2240 atoms and a mesh of 6×6×6 wave vectors. Distances are those of its static structure, with no thermal expansion.

#### Near contacts

Each row is a set of contacts that symmetry makes equal, in the first shell of its two elements. Two elements are listed if their shortest distance is within 1.25 times the larger of their nearest-neighbour distances. A shell ends at the widest gap in their distances that begins within 1.35 times the shortest. σ² is in Å². The last column is the share of the two atoms' separate motion at 300 K that their moving together removes.

| Pair | Length (Å) | In the primitive cell | σ² at 20 K | σ² at 100 K | σ² at 200 K | σ² at 300 K | σ² at 450 K | σ² at 600 K | Correlation |
| --- | --- | --- | --- | --- | --- | --- | --- | --- | --- |
| Li–Cl | 2.400 | 1 | 0.0095 | 0.0104 | 0.0135 | 0.0177 | 0.0248 | 0.0322 | 57% |
| Li–Cl | 2.430 | 1 | 0.0114 | 0.0125 | 0.0169 | 0.0226 | 0.0321 | 0.0419 | 51% |
| Li–Cl | 2.432 | 1 | 0.0103 | 0.0111 | 0.0144 | 0.0190 | 0.0267 | 0.0347 | 53% |
| Li–Cl | 2.433 | 1 | 0.0107 | 0.0115 | 0.0150 | 0.0199 | 0.0280 | 0.0364 | 53% |
| Li–Cl | 2.442 | 1 | 0.0101 | 0.0112 | 0.0148 | 0.0196 | 0.0275 | 0.0358 | 47% |
| Li–Cl | 2.449 | 1 | 0.0110 | 0.0122 | 0.0165 | 0.0222 | 0.0314 | 0.0410 | 51% |
| Li–Cl | 2.451 | 1 | 0.0100 | 0.0113 | 0.0153 | 0.0204 | 0.0287 | 0.0374 | 43% |
| Li–Cl | 2.453 | 1 | 0.0103 | 0.0116 | 0.0156 | 0.0208 | 0.0293 | 0.0382 | 44% |
| Li–Cl | 2.453 | 1 | 0.0124 | 0.0139 | 0.0195 | 0.0266 | 0.0380 | 0.0498 | 48% |
| Li–Cl | 2.458 | 1 | 0.0128 | 0.0148 | 0.0212 | 0.0291 | 0.0417 | 0.0547 | 47% |
| Li–Cl | 2.461 | 1 | 0.0110 | 0.0121 | 0.0162 | 0.0217 | 0.0307 | 0.0400 | 49% |
| Li–Cl | 2.465 | 1 | 0.0110 | 0.0120 | 0.0160 | 0.0214 | 0.0302 | 0.0394 | 45% |
| Li–Cl | 2.470 | 1 | 0.0134 | 0.0155 | 0.0225 | 0.0311 | 0.0447 | 0.0588 | 42% |
| Li–Cl | 2.471 | 1 | 0.0112 | 0.0123 | 0.0167 | 0.0224 | 0.0317 | 0.0414 | 47% |
| Li–Cl | 2.476 | 1 | 0.0135 | 0.0157 | 0.0228 | 0.0314 | 0.0453 | 0.0595 | 43% |
| Li–Cl | 2.476 | 1 | 0.0137 | 0.0157 | 0.0228 | 0.0315 | 0.0453 | 0.0595 | 42% |
| Li–Cl | 2.477 | 1 | 0.0120 | 0.0133 | 0.0184 | 0.0249 | 0.0355 | 0.0464 | 45% |
| Li–Cl | 2.480 | 1 | 0.0114 | 0.0127 | 0.0174 | 0.0234 | 0.0333 | 0.0435 | 49% |
| Li–Cl | 2.481 | 1 | 0.0115 | 0.0127 | 0.0174 | 0.0235 | 0.0334 | 0.0436 | 37% |
| Li–Cl | 2.494 | 1 | 0.0113 | 0.0124 | 0.0169 | 0.0227 | 0.0321 | 0.0420 | 36% |
| Li–Cl | 2.496 | 1 | 0.0123 | 0.0138 | 0.0193 | 0.0262 | 0.0374 | 0.0490 | 41% |
| Li–Cl | 2.502 | 1 | 0.0113 | 0.0125 | 0.0171 | 0.0229 | 0.0326 | 0.0425 | 34% |
| Li–Cl | 2.506 | 1 | 0.0121 | 0.0138 | 0.0194 | 0.0265 | 0.0379 | 0.0496 | 38% |
| Li–Cl | 2.509 | 1 | 0.0128 | 0.0147 | 0.0211 | 0.0289 | 0.0415 | 0.0544 | 42% |
| Li–Cl | 2.513 | 1 | 0.0137 | 0.0159 | 0.0232 | 0.0320 | 0.0462 | 0.0607 | 46% |
| Li–Cl | 2.517 | 1 | 0.0134 | 0.0153 | 0.0220 | 0.0303 | 0.0436 | 0.0572 | 37% |
| Li–Cl | 2.518 | 1 | 0.0132 | 0.0166 | 0.0249 | 0.0347 | 0.0502 | 0.0661 | 27% |
| Li–Cl | 2.519 | 1 | 0.0124 | 0.0148 | 0.0216 | 0.0297 | 0.0427 | 0.0561 | 34% |
| Li–Cl | 2.520 | 1 | 0.0120 | 0.0138 | 0.0195 | 0.0265 | 0.0380 | 0.0497 | 39% |
| Li–Cl | 2.520 | 1 | 0.0129 | 0.0146 | 0.0207 | 0.0284 | 0.0407 | 0.0534 | 34% |
| Li–Cl | 2.523 | 1 | 0.0129 | 0.0147 | 0.0210 | 0.0288 | 0.0413 | 0.0542 | 35% |
| Li–Cl | 2.524 | 1 | 0.0128 | 0.0148 | 0.0212 | 0.0291 | 0.0418 | 0.0548 | 34% |
| Li–Cl | 2.526 | 1 | 0.0138 | 0.0159 | 0.0231 | 0.0320 | 0.0461 | 0.0606 | 31% |
| Li–Cl | 2.527 | 1 | 0.0124 | 0.0141 | 0.0199 | 0.0271 | 0.0388 | 0.0509 | 34% |
| Li–Cl | 2.527 | 1 | 0.0121 | 0.0141 | 0.0202 | 0.0276 | 0.0396 | 0.0519 | 34% |
| Li–Cl | 2.533 | 1 | 0.0136 | 0.0157 | 0.0228 | 0.0314 | 0.0453 | 0.0595 | 35% |
| Li–Cl | 2.540 | 1 | 0.0129 | 0.0150 | 0.0216 | 0.0297 | 0.0427 | 0.0560 | 33% |
| Li–Cl | 2.541 | 1 | 0.0132 | 0.0158 | 0.0233 | 0.0323 | 0.0465 | 0.0612 | 28% |
| Li–Cl | 2.541 | 1 | 0.0122 | 0.0141 | 0.0201 | 0.0275 | 0.0395 | 0.0517 | 32% |
| Li–Cl | 2.543 | 1 | 0.0146 | 0.0171 | 0.0254 | 0.0353 | 0.0511 | 0.0672 | 28% |
| Li–Cl | 2.544 | 1 | 0.0125 | 0.0150 | 0.0220 | 0.0303 | 0.0436 | 0.0573 | 26% |
| Li–Cl | 2.544 | 1 | 0.0124 | 0.0142 | 0.0202 | 0.0276 | 0.0396 | 0.0519 | 30% |
| Li–Cl | 2.545 | 1 | 0.0131 | 0.0153 | 0.0222 | 0.0305 | 0.0440 | 0.0577 | 32% |
| Li–Cl | 2.547 | 1 | 0.0131 | 0.0152 | 0.0219 | 0.0302 | 0.0434 | 0.0569 | 29% |
| Li–Cl | 2.548 | 1 | 0.0136 | 0.0156 | 0.0227 | 0.0314 | 0.0452 | 0.0594 | 32% |
| Li–Cl | 2.554 | 1 | 0.0144 | 0.0175 | 0.0264 | 0.0368 | 0.0534 | 0.0703 | 22% |
| Li–Cl | 2.554 | 1 | 0.0126 | 0.0150 | 0.0219 | 0.0301 | 0.0434 | 0.0569 | 26% |
| Li–Cl | 2.558 | 1 | 0.0145 | 0.0171 | 0.0255 | 0.0355 | 0.0514 | 0.0677 | 29% |
| Li–Cl | 2.559 | 1 | 0.0139 | 0.0163 | 0.0240 | 0.0332 | 0.0479 | 0.0630 | 27% |
| Li–Cl | 2.559 | 1 | 0.0127 | 0.0154 | 0.0228 | 0.0315 | 0.0454 | 0.0597 | 24% |
| Li–Cl | 2.561 | 1 | 0.0137 | 0.0163 | 0.0241 | 0.0334 | 0.0482 | 0.0634 | 27% |
| Li–Cl | 2.562 | 1 | 0.0144 | 0.0170 | 0.0253 | 0.0352 | 0.0509 | 0.0670 | 24% |
| Li–Cl | 2.564 | 1 | 0.0143 | 0.0168 | 0.0249 | 0.0346 | 0.0501 | 0.0659 | 24% |
| Li–Cl | 2.565 | 1 | 0.0155 | 0.0186 | 0.0283 | 0.0398 | 0.0578 | 0.0761 | 26% |
| Li–Cl | 2.565 | 1 | 0.0165 | 0.0204 | 0.0317 | 0.0449 | 0.0654 | 0.0863 | 37% |
| Li–Cl | 2.565 | 1 | 0.0139 | 0.0164 | 0.0242 | 0.0336 | 0.0486 | 0.0639 | 24% |
| Li–Cl | 2.567 | 1 | 0.0136 | 0.0160 | 0.0236 | 0.0326 | 0.0471 | 0.0619 | 29% |
| Li–Cl | 2.569 | 1 | 0.0147 | 0.0177 | 0.0267 | 0.0373 | 0.0541 | 0.0712 | 22% |
| Li–Cl | 2.572 | 1 | 0.0166 | 0.0207 | 0.0323 | 0.0457 | 0.0666 | 0.0879 | 25% |
| Li–Cl | 2.573 | 1 | 0.0159 | 0.0195 | 0.0301 | 0.0424 | 0.0617 | 0.0814 | 21% |
| Li–Cl | 2.574 | 1 | 0.0147 | 0.0176 | 0.0266 | 0.0371 | 0.0538 | 0.0709 | 23% |
| Li–Cl | 2.575 | 1 | 0.0151 | 0.0181 | 0.0273 | 0.0383 | 0.0555 | 0.0731 | 22% |
| Li–Cl | 2.576 | 1 | 0.0148 | 0.0175 | 0.0263 | 0.0367 | 0.0531 | 0.0699 | 24% |
| Li–Cl | 2.576 | 1 | 0.0149 | 0.0179 | 0.0270 | 0.0378 | 0.0548 | 0.0722 | 21% |
| Li–Cl | 2.578 | 1 | 0.0152 | 0.0181 | 0.0274 | 0.0383 | 0.0556 | 0.0733 | 22% |
| Li–Cl | 2.578 | 1 | 0.0137 | 0.0166 | 0.0248 | 0.0344 | 0.0498 | 0.0655 | 23% |
| Li–Cl | 2.578 | 1 | 0.0134 | 0.0158 | 0.0231 | 0.0320 | 0.0461 | 0.0605 | 27% |
| Li–Cl | 2.579 | 1 | 0.0179 | 0.0236 | 0.0380 | 0.0543 | 0.0795 | 0.1051 | 20% |
| Li–Cl | 2.581 | 1 | 0.0144 | 0.0174 | 0.0261 | 0.0364 | 0.0528 | 0.0695 | 25% |
| Li–Cl | 2.581 | 1 | 0.0146 | 0.0173 | 0.0259 | 0.0362 | 0.0524 | 0.0689 | 24% |
| Li–Cl | 2.585 | 1 | 0.0158 | 0.0194 | 0.0299 | 0.0421 | 0.0613 | 0.0808 | 18% |
| Li–Cl | 2.585 | 1 | 0.0157 | 0.0191 | 0.0293 | 0.0412 | 0.0599 | 0.0790 | 21% |
| Li–Cl | 2.585 | 1 | 0.0138 | 0.0165 | 0.0246 | 0.0342 | 0.0494 | 0.0650 | 25% |
| Li–Cl | 2.587 | 1 | 0.0154 | 0.0186 | 0.0284 | 0.0399 | 0.0579 | 0.0763 | 20% |
| Li–Cl | 2.587 | 1 | 0.0154 | 0.0192 | 0.0297 | 0.0418 | 0.0607 | 0.0801 | 17% |
| Li–Cl | 2.587 | 1 | 0.0162 | 0.0198 | 0.0307 | 0.0433 | 0.0631 | 0.0833 | 19% |
| Li–Cl | 2.589 | 1 | 0.0171 | 0.0216 | 0.0340 | 0.0483 | 0.0705 | 0.0931 | 19% |
| Li–Cl | 2.593 | 1 | 0.0164 | 0.0204 | 0.0319 | 0.0450 | 0.0656 | 0.0866 | 19% |
| Li–Cl | 2.593 | 1 | 0.0167 | 0.0206 | 0.0322 | 0.0456 | 0.0665 | 0.0877 | 18% |
| Li–Cl | 2.595 | 1 | 0.0155 | 0.0189 | 0.0289 | 0.0406 | 0.0591 | 0.0779 | 18% |
| Li–Cl | 2.595 | 1 | 0.0162 | 0.0199 | 0.0308 | 0.0434 | 0.0632 | 0.0834 | 18% |
| Li–Cl | 2.600 | 1 | 0.0157 | 0.0191 | 0.0293 | 0.0413 | 0.0600 | 0.0791 | 18% |
| Li–Cl | 2.605 | 1 | 0.0213 | 0.0317 | 0.0540 | 0.0782 | 0.1154 | 0.1530 | 13% |
| Li–Cl | 2.611 | 1 | 0.0167 | 0.0214 | 0.0337 | 0.0478 | 0.0698 | 0.0922 | 16% |
| Li–Cl | 2.613 | 1 | 0.0170 | 0.0214 | 0.0337 | 0.0478 | 0.0699 | 0.0923 | 15% |
| Li–Cl | 2.615 | 1 | 0.0166 | 0.0207 | 0.0325 | 0.0460 | 0.0670 | 0.0885 | 14% |
| Li–Cl | 2.619 | 1 | 0.0150 | 0.0188 | 0.0288 | 0.0404 | 0.0588 | 0.0774 | 23% |
| Li–Cl | 2.622 | 1 | 0.0173 | 0.0223 | 0.0355 | 0.0505 | 0.0739 | 0.0976 | 14% |
| Li–Cl | 2.624 | 1 | 0.0172 | 0.0219 | 0.0348 | 0.0494 | 0.0722 | 0.0954 | 10% |
| Li–Cl | 2.625 | 1 | 0.0144 | 0.0189 | 0.0294 | 0.0414 | 0.0602 | 0.0794 | 12% |
| Li–Cl | 2.626 | 1 | 0.0172 | 0.0220 | 0.0349 | 0.0496 | 0.0726 | 0.0959 | 13% |
| Li–Cl | 2.630 | 1 | 0.0174 | 0.0229 | 0.0367 | 0.0522 | 0.0764 | 0.1010 | 9% |
| Li–Cl | 2.630 | 1 | 0.0164 | 0.0205 | 0.0321 | 0.0453 | 0.0661 | 0.0873 | 13% |
| Li–Cl | 2.631 | 1 | 0.0156 | 0.0197 | 0.0307 | 0.0433 | 0.0631 | 0.0833 | 12% |
| Li–Cl | 2.633 | 1 | 0.0184 | 0.0249 | 0.0406 | 0.0582 | 0.0853 | 0.1129 | 8% |
| Li–Cl | 2.634 | 1 | 0.0193 | 0.0261 | 0.0430 | 0.0617 | 0.0907 | 0.1200 | 10% |
| Li–Cl | 2.636 | 1 | 0.0152 | 0.0191 | 0.0296 | 0.0416 | 0.0605 | 0.0798 | 15% |
| Li–Cl | 2.636 | 1 | 0.0171 | 0.0217 | 0.0343 | 0.0487 | 0.0711 | 0.0939 | 12% |
| Li–Cl | 2.637 | 1 | 0.0156 | 0.0197 | 0.0307 | 0.0433 | 0.0631 | 0.0833 | 12% |
| Li–Cl | 2.658 | 1 | 0.0165 | 0.0211 | 0.0332 | 0.0471 | 0.0688 | 0.0908 | 9% |
| Li–Cl | 2.659 | 1 | 0.0182 | 0.0240 | 0.0388 | 0.0554 | 0.0812 | 0.1073 | 4% |
| Li–Cl | 2.661 | 1 | 0.0174 | 0.0227 | 0.0363 | 0.0517 | 0.0757 | 0.1000 | 13% |
| Li–Cl | 2.680 | 1 | 0.0180 | 0.0243 | 0.0396 | 0.0567 | 0.0831 | 0.1099 | 3% |
| Li–Cl | 2.684 | 1 | 0.0193 | 0.0268 | 0.0444 | 0.0637 | 0.0937 | 0.1241 | −2% |
| Li–Cl | 2.693 | 1 | 0.0195 | 0.0278 | 0.0464 | 0.0668 | 0.0983 | 0.1302 | 4% |
| Li–Cl | 2.710 | 1 | 0.0208 | 0.0299 | 0.0505 | 0.0729 | 0.1075 | 0.1425 | −3% |
| Li–Cl | 2.714 | 1 | 0.0229 | 0.0370 | 0.0645 | 0.0940 | 0.1391 | 0.1846 | −2% |
| Li–Cl | 2.820 | 1 | 0.0246 | 0.0401 | 0.0708 | 0.1033 | 0.1531 | 0.2032 | −16% |
| Li–Cl | 2.871 | 1 | 0.0193 | 0.0291 | 0.0492 | 0.0710 | 0.1046 | 0.1386 | −15% |
| Li–Cl | 2.912 | 1 | 0.0194 | 0.0309 | 0.0530 | 0.0767 | 0.1132 | 0.1501 | −17% |
| Li–Cl | 2.930 | 1 | 0.0210 | 0.0345 | 0.0599 | 0.0872 | 0.1288 | 0.1709 | −19% |
| Li–Cl | 3.099 | 1 | 0.0217 | 0.0397 | 0.0704 | 0.1029 | 0.1525 | 0.2024 | −26% |
| Li–Cl | 3.115 | 1 | 0.0204 | 0.0333 | 0.0575 | 0.0835 | 0.1234 | 0.1637 | −20% |
| Na–Cl | 2.600 | 1 | 0.0049 | 0.0053 | 0.0073 | 0.0098 | 0.0139 | 0.0182 | 62% |
| Na–Cl | 2.608 | 1 | 0.0049 | 0.0055 | 0.0076 | 0.0102 | 0.0146 | 0.0191 | 60% |
| Na–Cl | 2.623 | 1 | 0.0050 | 0.0056 | 0.0078 | 0.0106 | 0.0152 | 0.0199 | 59% |
| Na–Cl | 2.626 | 1 | 0.0051 | 0.0057 | 0.0079 | 0.0108 | 0.0154 | 0.0202 | 59% |
| Na–Cl | 2.641 | 1 | 0.0054 | 0.0061 | 0.0086 | 0.0118 | 0.0169 | 0.0222 | 61% |
| Na–Cl | 2.642 | 1 | 0.0053 | 0.0061 | 0.0087 | 0.0119 | 0.0171 | 0.0224 | 60% |
| Na–Cl | 2.666 | 1 | 0.0056 | 0.0065 | 0.0094 | 0.0130 | 0.0187 | 0.0246 | 59% |
| Na–Cl | 2.682 | 1 | 0.0057 | 0.0067 | 0.0098 | 0.0135 | 0.0195 | 0.0256 | 56% |
| Na–Cl | 2.688 | 1 | 0.0059 | 0.0068 | 0.0099 | 0.0137 | 0.0197 | 0.0259 | 54% |
| Na–Cl | 2.688 | 1 | 0.0059 | 0.0069 | 0.0103 | 0.0142 | 0.0206 | 0.0271 | 58% |
| Na–Cl | 2.699 | 1 | 0.0060 | 0.0069 | 0.0102 | 0.0142 | 0.0205 | 0.0270 | 51% |
| Na–Cl | 2.705 | 1 | 0.0061 | 0.0073 | 0.0110 | 0.0153 | 0.0222 | 0.0292 | 58% |
| Na–Cl | 2.759 | 1 | 0.0070 | 0.0088 | 0.0137 | 0.0195 | 0.0284 | 0.0375 | 53% |
| Na–Cl | 2.761 | 1 | 0.0073 | 0.0097 | 0.0156 | 0.0222 | 0.0325 | 0.0430 | 56% |
| Na–Cl | 2.773 | 1 | 0.0071 | 0.0089 | 0.0140 | 0.0199 | 0.0291 | 0.0384 | 45% |
| Na–Cl | 2.775 | 1 | 0.0073 | 0.0093 | 0.0147 | 0.0209 | 0.0305 | 0.0403 | 47% |
| Na–Cl | 2.787 | 1 | 0.0078 | 0.0101 | 0.0163 | 0.0233 | 0.0341 | 0.0451 | 49% |
| Na–Cl | 2.788 | 1 | 0.0076 | 0.0099 | 0.0159 | 0.0226 | 0.0331 | 0.0438 | 46% |
| Na–Cl | 2.788 | 1 | 0.0074 | 0.0094 | 0.0150 | 0.0213 | 0.0311 | 0.0411 | 50% |
| Na–Cl | 2.791 | 1 | 0.0074 | 0.0095 | 0.0151 | 0.0215 | 0.0314 | 0.0415 | 44% |
| Na–Cl | 2.797 | 1 | 0.0076 | 0.0098 | 0.0158 | 0.0225 | 0.0330 | 0.0437 | 41% |
| Na–Cl | 2.805 | 1 | 0.0075 | 0.0097 | 0.0156 | 0.0222 | 0.0325 | 0.0430 | 43% |
| Na–Cl | 2.807 | 1 | 0.0081 | 0.0111 | 0.0184 | 0.0264 | 0.0388 | 0.0514 | 48% |
| Na–Cl | 2.814 | 1 | 0.0077 | 0.0101 | 0.0163 | 0.0233 | 0.0342 | 0.0452 | 46% |
| Na–Cl | 2.832 | 1 | 0.0083 | 0.0112 | 0.0186 | 0.0267 | 0.0392 | 0.0520 | 41% |
| Na–Cl | 2.835 | 1 | 0.0087 | 0.0126 | 0.0213 | 0.0308 | 0.0454 | 0.0602 | 38% |
| Na–Cl | 2.880 | 1 | 0.0100 | 0.0148 | 0.0256 | 0.0373 | 0.0551 | 0.0731 | 39% |
| Na–Cl | 2.898 | 1 | 0.0099 | 0.0151 | 0.0263 | 0.0383 | 0.0566 | 0.0751 | 35% |
| Na–Cl | 2.943 | 1 | 0.0106 | 0.0171 | 0.0301 | 0.0440 | 0.0652 | 0.0866 | 22% |
| Na–Cl | 3.033 | 1 | 0.0109 | 0.0190 | 0.0341 | 0.0499 | 0.0741 | 0.0985 | 7% |
| K–Cl | 2.908 | 1 | 0.0045 | 0.0053 | 0.0078 | 0.0109 | 0.0157 | 0.0207 | 69% |
| K–Cl | 2.961 | 1 | 0.0049 | 0.0060 | 0.0091 | 0.0128 | 0.0186 | 0.0245 | 66% |
| K–Cl | 2.980 | 1 | 0.0050 | 0.0063 | 0.0098 | 0.0138 | 0.0201 | 0.0265 | 65% |
| K–Cl | 2.994 | 1 | 0.0051 | 0.0064 | 0.0099 | 0.0139 | 0.0203 | 0.0268 | 61% |
| K–Cl | 3.001 | 1 | 0.0051 | 0.0067 | 0.0107 | 0.0152 | 0.0223 | 0.0294 | 62% |
| K–Cl | 3.005 | 1 | 0.0050 | 0.0065 | 0.0103 | 0.0147 | 0.0214 | 0.0283 | 56% |
| K–Cl | 3.009 | 1 | 0.0053 | 0.0068 | 0.0108 | 0.0153 | 0.0224 | 0.0295 | 59% |
| K–Cl | 3.020 | 1 | 0.0054 | 0.0068 | 0.0107 | 0.0152 | 0.0221 | 0.0292 | 57% |
| K–Cl | 3.022 | 1 | 0.0054 | 0.0071 | 0.0114 | 0.0163 | 0.0238 | 0.0315 | 60% |
| K–Cl | 3.042 | 1 | 0.0055 | 0.0074 | 0.0121 | 0.0172 | 0.0253 | 0.0334 | 57% |
| K–Cl | 3.047 | 1 | 0.0054 | 0.0073 | 0.0119 | 0.0170 | 0.0249 | 0.0329 | 49% |
| K–Cl | 3.071 | 1 | 0.0059 | 0.0079 | 0.0129 | 0.0185 | 0.0272 | 0.0360 | 53% |
| Cu–Cl | 2.226 | 1 | 0.0029 | 0.0034 | 0.0048 | 0.0065 | 0.0093 | 0.0122 | 79% |
| Cu–Cl | 2.246 | 1 | 0.0031 | 0.0041 | 0.0062 | 0.0086 | 0.0124 | 0.0163 | 77% |
| Cu–Cl | 2.272 | 1 | 0.0032 | 0.0037 | 0.0054 | 0.0074 | 0.0106 | 0.0139 | 77% |
| Cu–Cl | 2.287 | 1 | 0.0035 | 0.0044 | 0.0067 | 0.0094 | 0.0136 | 0.0179 | 73% |
| Cu–Cl | 2.292 | 1 | 0.0034 | 0.0042 | 0.0062 | 0.0086 | 0.0124 | 0.0163 | 73% |
| Cu–Cl | 2.296 | 1 | 0.0037 | 0.0047 | 0.0073 | 0.0102 | 0.0148 | 0.0195 | 73% |
| Cu–Cl | 2.361 | 1 | 0.0043 | 0.0056 | 0.0090 | 0.0127 | 0.0186 | 0.0246 | 71% |
| Cu–Cl | 2.417 | 1 | 0.0057 | 0.0091 | 0.0158 | 0.0230 | 0.0341 | 0.0452 | 53% |
| Cu–Cl | 2.437 | 1 | 0.0056 | 0.0090 | 0.0157 | 0.0228 | 0.0338 | 0.0448 | 50% |
| Cu–Cl | 2.452 | 1 | 0.0055 | 0.0088 | 0.0152 | 0.0220 | 0.0326 | 0.0432 | 52% |
| Cu–Cl | 2.470 | 1 | 0.0060 | 0.0103 | 0.0182 | 0.0266 | 0.0395 | 0.0524 | 48% |
| Cu–Cl | 2.491 | 1 | 0.0059 | 0.0099 | 0.0175 | 0.0255 | 0.0377 | 0.0501 | 48% |
| Cu–Cl | 2.506 | 1 | 0.0074 | 0.0153 | 0.0282 | 0.0416 | 0.0618 | 0.0822 | 45% |
| Cu–Cl | 2.519 | 1 | 0.0072 | 0.0138 | 0.0252 | 0.0371 | 0.0552 | 0.0734 | 37% |
| Cu–Cl | 2.591 | 1 | 0.0082 | 0.0173 | 0.0322 | 0.0475 | 0.0708 | 0.0941 | 23% |
| Cu–Cl | 2.783 | 1 | 0.0193 | 0.0670 | 0.1315 | 0.1965 | 0.2943 | 0.3922 | −20% |
| Ag–Cl | 2.563 | 1 | 0.0033 | 0.0041 | 0.0064 | 0.0090 | 0.0131 | 0.0172 | 69% |
| Ag–Cl | 2.625 | 1 | 0.0039 | 0.0056 | 0.0091 | 0.0131 | 0.0192 | 0.0255 | 56% |
| Ag–Cl | 2.673 | 1 | 0.0043 | 0.0065 | 0.0110 | 0.0160 | 0.0235 | 0.0312 | 61% |
| Ag–Cl | 2.713 | 1 | 0.0050 | 0.0078 | 0.0135 | 0.0196 | 0.0290 | 0.0384 | 66% |
| Ag–Cl | 2.741 | 1 | 0.0049 | 0.0080 | 0.0138 | 0.0202 | 0.0298 | 0.0396 | 50% |
| Ag–Cl | 2.755 | 1 | 0.0053 | 0.0094 | 0.0167 | 0.0244 | 0.0362 | 0.0481 | 49% |
| Ag–Cl | 2.771 | 1 | 0.0051 | 0.0086 | 0.0151 | 0.0221 | 0.0327 | 0.0434 | 50% |
| Ag–Cl | 2.782 | 1 | 0.0052 | 0.0087 | 0.0154 | 0.0225 | 0.0333 | 0.0442 | 44% |
| Ag–Cl | 2.785 | 1 | 0.0051 | 0.0090 | 0.0159 | 0.0233 | 0.0345 | 0.0458 | 45% |
| Ag–Cl | 2.802 | 1 | 0.0058 | 0.0107 | 0.0193 | 0.0283 | 0.0420 | 0.0558 | 45% |
| Ag–Cl | 2.819 | 1 | 0.0071 | 0.0155 | 0.0289 | 0.0428 | 0.0637 | 0.0848 | 43% |
| Ag–Cl | 3.001 | 1 | 0.0082 | 0.0211 | 0.0402 | 0.0596 | 0.0890 | 0.1185 | 22% |
| K–Cu | 3.531 | 1 | 0.0074 | 0.0140 | 0.0257 | 0.0379 | 0.0564 | 0.0750 | 33% |
| K–Cu | 3.601 | 1 | 0.0070 | 0.0136 | 0.0249 | 0.0367 | 0.0546 | 0.0726 | 25% |
| K–Cu | 3.684 | 1 | 0.0086 | 0.0191 | 0.0359 | 0.0531 | 0.0792 | 0.1054 | 27% |
| K–Cu | 3.924 | 1 | 0.0085 | 0.0187 | 0.0350 | 0.0518 | 0.0773 | 0.1028 | 14% |
| K–Cu | 3.985 | 1 | 0.0089 | 0.0193 | 0.0362 | 0.0536 | 0.0799 | 0.1064 | 22% |
| K–Cu | 4.086 | 1 | 0.0075 | 0.0157 | 0.0291 | 0.0430 | 0.0640 | 0.0851 | 25% |
| K–Ag | 3.540 | 1 | 0.0062 | 0.0129 | 0.0239 | 0.0352 | 0.0524 | 0.0697 | 39% |
| K–Ag | 3.631 | 1 | 0.0061 | 0.0123 | 0.0226 | 0.0333 | 0.0496 | 0.0659 | 22% |
| K–Ag | 3.900 | 1 | 0.0065 | 0.0142 | 0.0265 | 0.0392 | 0.0584 | 0.0777 | 15% |

Where a shell is narrow, a measurement sees its thermal σ² and the static variance of its lengths added together. By kind, and split at any gap of over 0.2 Å, these are:

| Pair | Contacts in the primitive cell | Mean length (Å) | Static variance (Å²) | Thermal σ² at 20 K (Å²) | At 300 K | Range of lengths (Å) | Range of σ² at 300 K |
| --- | --- | --- | --- | --- | --- | --- | --- |
| Li–Cl | 113 | 2.579 | 0.0128 | 0.0148 | 0.0400 | 2.400 to 3.115 | 0.0177 to 0.1033 |
| Na–Cl | 30 | 2.758 | 0.0103 | 0.0071 | 0.0214 | 2.600 to 3.033 | 0.0098 to 0.0499 |
| K–Cl | 12 | 3.005 | 0.0017 | 0.0052 | 0.0151 | 2.908 to 3.071 | 0.0109 to 0.0185 |
| Cu–Cl | 16 | 2.415 | 0.0206 | 0.0059 | 0.0316 | 2.226 to 2.783 | 0.0065 to 0.1965 |
| Ag–Cl | 12 | 2.752 | 0.0109 | 0.0053 | 0.0251 | 2.563 to 3.001 | 0.0090 to 0.0596 |
| K–Cu from 3.53 Å | 3 | 3.605 | 0.0039 | 0.0077 | 0.0426 | 3.531 to 3.684 | 0.0367 to 0.0531 |
| K–Cu from 3.92 Å | 3 | 3.998 | 0.0045 | 0.0083 | 0.0495 | 3.924 to 4.086 | 0.0430 to 0.0536 |
| K–Ag from 3.54 Å | 2 | 3.585 | 0.0021 | 0.0062 | 0.0343 | 3.540 to 3.631 | 0.0333 to 0.0352 |
| K–Ag from 3.90 Å | 1 | 3.900 | 0.0000 | 0.0065 | 0.0392 | 3.900 to 3.900 | 0.0392 to 0.0392 |

#### Pair distribution

Every pair within 13.5 Å adds a Gaussian of variance σ² at its distance. With ρᵢⱼ(r) the pairs of two elements per Å and per atom, each counted from both of its atoms, ρ the atoms per Å³ and w an element's weight, G(r) = Σ wᵢ·wⱼ·ρᵢⱼ(r)/(⟨w⟩²·r) − 4πr·ρ. Here ρ = 1/18.710. For X-rays w is taken as the atomic number, and for neutrons it is the natural element's scattering length in pymatgen's table. That length is negative for Li, whose pairs with the other elements give negative peaks. At 300 K, in 1/Å²:

| r (Å) | X-rays | neutrons |
| --- | --- | --- |
| 1.20 | −0.81 | −0.81 |
| 1.30 | −0.87 | −0.87 |
| 1.40 | −0.94 | −0.94 |
| 1.50 | −1.01 | −1.01 |
| 1.60 | −1.07 | −1.07 |
| 1.70 | −1.14 | −1.14 |
| 1.80 | −1.20 | −1.21 |
| 1.90 | −1.26 | −1.27 |
| 2.00 | −1.29 | −1.34 |
| 2.10 | −1.10 | −1.25 |
| 2.20 | −0.40 | −0.87 |
| 2.30 | 0.11 | −1.02 |
| 2.40 | 0.16 | −1.84 |
| 2.50 | 0.54 | −2.04 |
| 2.60 | 1.04 | −1.50 |
| 2.70 | 0.99 | −1.02 |
| 2.80 | 0.48 | −0.89 |
| 2.90 | −0.05 | −0.93 |
| 3.00 | −0.55 | −1.11 |
| 3.10 | −1.04 | −1.39 |
| 3.20 | −1.25 | −1.39 |
| 3.30 | −0.79 | −0.42 |
| 3.40 | 0.52 | 2.05 |
| 3.50 | 2.29 | 5.41 |
| 3.60 | 3.49 | 7.60 |
| 3.70 | 3.32 | 7.07 |
| 3.80 | 2.11 | 4.58 |
| 3.90 | 0.80 | 2.00 |
| 4.00 | −0.08 | 0.30 |
| 4.10 | −0.47 | −0.58 |
| 4.20 | −0.53 | −1.04 |
| 4.30 | −0.45 | −1.33 |
| 4.40 | −0.40 | −1.57 |
| 4.50 | −0.52 | −1.80 |
| 4.60 | −0.80 | −1.96 |
| 4.70 | −1.15 | −1.97 |
| 4.80 | −1.42 | −1.78 |
| 4.90 | −1.50 | −1.37 |
| 5.00 | −1.39 | −0.87 |
| 5.10 | −1.22 | −0.54 |
| 5.20 | −1.15 | −0.60 |
| 5.30 | −1.16 | −1.04 |
| 5.40 | −1.07 | −1.61 |
| 5.50 | −0.69 | −2.11 |
| 5.60 | −0.07 | −2.42 |
| 5.70 | 0.63 | −2.40 |
| 5.80 | 1.22 | −1.92 |
| 5.90 | 1.63 | −0.91 |
| 6.00 | 1.96 | 0.66 |
| 6.10 | 2.38 | 2.67 |
| 6.20 | 2.80 | 4.61 |
| 6.30 | 2.86 | 5.59 |
| 6.40 | 2.26 | 5.05 |
| 6.50 | 1.12 | 3.27 |
| 6.60 | −0.18 | 1.15 |
| 6.70 | −1.25 | −0.51 |
| 6.80 | −1.96 | −1.42 |
| 6.90 | −2.31 | −1.63 |
| 7.00 | −2.34 | −1.29 |
| 7.10 | −2.12 | −0.62 |
| 7.20 | −1.78 | −0.04 |
| 7.30 | −1.50 | 0.03 |
| 7.40 | −1.31 | −0.49 |
| 7.50 | −1.09 | −1.27 |
| 7.60 | −0.70 | −1.85 |
| 7.70 | −0.12 | −1.88 |
| 7.80 | 0.50 | −1.29 |
| 7.90 | 1.03 | −0.21 |
| 8.00 | 1.38 | 1.08 |

#### Kinetic energies and isotopes

An atom's kinetic energy K is half of its share of every mode's energy, and its mean force constant is its mass times its mean square angular frequency. K exceeds the classical 3kT/2 by an amount that, when hot, goes as the force constant over the mass, so among one element's sites the stiffest draws the heavy isotopes most. Modes too soft to count elsewhere are given their classical energy here. For a nominal isotope one unit heavier than the element's mean mass m, whether or not it has one, ln β = (K/kT − 3/2)/(m + 1), to first order in the mass. For the first site below at 300 K that is (42.674/25.852 − 1.5)/(6.94 + 1) = 18.98×10⁻³. Between two phases at equilibrium the difference of their 1000 ln β is the vibrational part of the fractionation, per thousand. In the heaviest elements the nucleus's size matters more.

| Element | Atoms | Nearest neighbour (Å) | K at 20 K (meV) | K at 300 K | K at 600 K | Force constant (N/m) | 1000 ln β at 300 K | At 600 K |
| --- | --- | --- | --- | --- | --- | --- | --- | --- |
| Li | 1 | 2.523 | 20.629 | 42.674 | 79.544 | 22 | 18.98 | 4.84 |
| Li | 1 | 2.433 | 20.542 | 42.697 | 79.557 | 22 | 19.09 | 4.87 |
| Li | 1 | 2.548 | 20.512 | 42.640 | 79.528 | 22 | 18.82 | 4.80 |
| Li | 1 | 2.430 | 23.612 | 43.884 | 80.175 | 29 | 24.88 | 6.38 |
| Li | 1 | 2.494 | 22.327 | 43.291 | 79.864 | 26 | 21.99 | 5.62 |
| Li | 1 | 2.506 | 21.460 | 42.968 | 79.696 | 24 | 20.41 | 5.21 |
| Li | 1 | 2.476 | 21.647 | 42.996 | 79.708 | 24 | 20.55 | 5.24 |
| Li | 1 | 2.458 | 22.133 | 43.185 | 79.807 | 25 | 21.47 | 5.48 |
| Li | 1 | 2.465 | 21.732 | 43.092 | 79.761 | 24 | 21.02 | 5.37 |
| Li | 1 | 2.461 | 21.907 | 43.156 | 79.795 | 25 | 21.33 | 5.45 |
| Li | 1 | 2.400 | 22.568 | 43.623 | 80.045 | 28 | 23.60 | 6.06 |
| Li | 1 | 2.520 | 21.396 | 42.968 | 79.697 | 24 | 20.41 | 5.22 |
| Li | 1 | 2.449 | 21.742 | 43.151 | 79.792 | 25 | 21.30 | 5.45 |
| Li | 1 | 2.471 | 20.508 | 42.763 | 79.594 | 23 | 19.41 | 4.97 |
| Li | 1 | 2.432 | 20.868 | 42.912 | 79.671 | 23 | 20.14 | 5.15 |
| Li | 1 | 2.517 | 21.201 | 42.877 | 79.649 | 23 | 19.97 | 5.10 |
| Li | 1 | 2.481 | 22.527 | 43.358 | 79.898 | 26 | 22.31 | 5.71 |
| Li | 1 | 2.476 | 21.516 | 43.008 | 79.718 | 24 | 20.61 | 5.27 |
| Li | 1 | 2.480 | 22.184 | 43.251 | 79.843 | 25 | 21.79 | 5.57 |
| Na | 1 | 2.642 | 15.804 | 41.133 | 78.749 | 44 | 3.80 | 0.96 |
| Na | 1 | 2.759 | 13.327 | 40.472 | 78.411 | 31 | 2.73 | 0.69 |
| Na | 1 | 2.608 | 15.700 | 41.190 | 78.780 | 45 | 3.89 | 0.99 |
| Na | 1 | 2.600 | 15.049 | 41.084 | 78.727 | 43 | 3.72 | 0.94 |
| Na | 1 | 2.641 | 17.807 | 41.753 | 79.067 | 55 | 4.80 | 1.22 |
| Cl | 1 | 2.519 | 14.131 | 40.681 | 78.518 | 54 | 2.02 | 0.51 |
| Cl | 1 | 2.430 | 13.772 | 40.608 | 78.481 | 52 | 1.94 | 0.49 |
| Cl | 1 | 2.453 | 14.280 | 40.719 | 78.537 | 55 | 2.06 | 0.52 |
| Cl | 1 | 2.453 | 13.584 | 40.557 | 78.455 | 51 | 1.89 | 0.48 |
| Cl | 1 | 2.433 | 15.091 | 41.037 | 78.701 | 65 | 2.40 | 0.61 |
| Cl | 1 | 2.576 | 13.039 | 40.372 | 78.360 | 45 | 1.69 | 0.43 |
| Cl | 1 | 2.287 | 13.238 | 40.605 | 78.482 | 52 | 1.94 | 0.49 |
| Cl | 1 | 2.476 | 13.620 | 40.521 | 78.436 | 50 | 1.85 | 0.47 |
| Cl | 1 | 2.226 | 14.273 | 40.995 | 78.683 | 64 | 2.35 | 0.60 |
| Cl | 1 | 2.518 | 14.412 | 40.788 | 78.573 | 57 | 2.13 | 0.54 |
| Cl | 1 | 2.272 | 13.736 | 40.779 | 78.571 | 57 | 2.12 | 0.54 |
| Cl | 1 | 2.523 | 13.283 | 40.436 | 78.393 | 47 | 1.76 | 0.44 |
| Cl | 1 | 2.449 | 13.919 | 40.721 | 78.541 | 56 | 2.06 | 0.52 |
| Cl | 1 | 2.246 | 15.323 | 41.156 | 78.763 | 68 | 2.52 | 0.64 |
| Cl | 1 | 2.432 | 14.908 | 40.959 | 78.661 | 62 | 2.31 | 0.59 |
| Cl | 1 | 2.442 | 13.754 | 40.577 | 78.465 | 51 | 1.91 | 0.48 |
| Cl | 1 | 2.496 | 13.511 | 40.507 | 78.429 | 49 | 1.84 | 0.46 |
| Cl | 1 | 2.477 | 14.028 | 40.770 | 78.566 | 57 | 2.11 | 0.54 |
| Cl | 1 | 2.417 | 13.088 | 40.426 | 78.388 | 47 | 1.75 | 0.44 |
| Cl | 1 | 2.296 | 13.540 | 40.650 | 78.503 | 53 | 1.99 | 0.50 |
| Cl | 1 | 2.470 | 13.686 | 40.546 | 78.449 | 50 | 1.88 | 0.47 |
| Cl | 1 | 2.452 | 14.180 | 40.664 | 78.509 | 54 | 2.00 | 0.51 |
| Cl | 1 | 2.458 | 13.663 | 40.538 | 78.445 | 50 | 1.87 | 0.47 |
| Cl | 1 | 2.292 | 14.792 | 41.059 | 78.714 | 65 | 2.42 | 0.61 |
| Cl | 1 | 2.506 | 13.321 | 40.435 | 78.392 | 47 | 1.76 | 0.44 |
| Cl | 1 | 2.524 | 13.418 | 40.467 | 78.409 | 48 | 1.79 | 0.45 |
| Cl | 1 | 2.476 | 13.507 | 40.493 | 78.422 | 49 | 1.82 | 0.46 |
| Cl | 1 | 2.400 | 15.053 | 40.996 | 78.680 | 63 | 2.35 | 0.60 |
| Cl | 1 | 2.494 | 13.834 | 40.604 | 78.479 | 52 | 1.94 | 0.49 |
| Cl | 1 | 2.481 | 13.705 | 40.609 | 78.482 | 52 | 1.94 | 0.49 |
| Cl | 1 | 2.471 | 13.752 | 40.576 | 78.464 | 51 | 1.91 | 0.48 |
| Cl | 1 | 2.470 | 13.572 | 40.516 | 78.434 | 50 | 1.84 | 0.47 |
| K | 1 | 2.908 | 13.154 | 40.490 | 78.421 | 54 | 1.65 | 0.42 |
| K | 1 | 2.961 | 12.467 | 40.298 | 78.323 | 48 | 1.47 | 0.37 |
| Cu | 1 | 2.226 | 8.715 | 39.947 | 78.153 | 61 | 0.70 | 0.18 |
| Cu | 1 | 2.287 | 8.408 | 39.727 | 78.037 | 49 | 0.57 | 0.14 |
| Cu | 1 | 2.361 | 7.748 | 39.462 | 77.901 | 35 | 0.41 | 0.10 |
| Cu | 1 | 2.272 | 9.122 | 39.820 | 78.084 | 53 | 0.62 | 0.16 |
| Ag | 1 | 2.673 | 6.511 | 39.235 | 77.786 | 39 | 0.16 | 0.04 |
| Ag | 1 | 2.563 | 6.567 | 39.282 | 77.810 | 44 | 0.18 | 0.05 |

### Limits

As a test, six supercells were drawn from the harmonic phonons' own distribution of displacements, with zero-point motion. This is the rms force that the harmonic constants miss in them, as a share of the whole, at the first of 100, 300 and 600 K where it passes 40%. The test's supercell is smaller than the phonons', and has harmonic constants of its own. A large share need not shift an element's mean frequency much.

| T (K) | All atoms of ordering F2-210 | Na | Cu | Li | Ag | K | Cl |
| --- | --- | --- | --- | --- | --- | --- | --- |
| 100 | 39% | 27% | 44% | 44% | 36% | 19% | 38% |
| 300 | 56% | 43% | 69% | 62% | 51% | 31% | 54% |

| T (K) | All atoms of ordering F2-1 | Li | Na | Cl | K | Cu | Ag |
| --- | --- | --- | --- | --- | --- | --- | --- |
| 100 | 37% | 42% | 26% | 37% | 26% | 35% | 33% |
| 300 | 57% | 58% | 38% | 56% | 34% | 78% | 47% |

| T (K) | All atoms of ordering C | Li | Na | Cl | K | Cu | Ag |
| --- | --- | --- | --- | --- | --- | --- | --- |
| 300 | 58% | 57% | 39% | 56% | 29% | 82% | 53% |

The motion is harmonic, so the peaks are symmetric. These values have no error bar of their own. In ordering F2-210 56% of the rms force at 300 K isn't harmonic, so its values at that temperature and above are rough. For Cu in ordering F2-210 44% of the rms force isn't harmonic at 100 K, so that element's motion is rough from there. In ordering F2-1 57% of the rms force at 300 K isn't harmonic, so its values at that temperature and above are rough. For Li in ordering F2-1 42% of the rms force isn't harmonic at 100 K, so that element's motion is rough from there. In ordering C 58% of the rms force at 300 K isn't harmonic, so its values at that temperature and above are rough. No separate long-range electric term is added to the phonons, so the splitting of longitudinal from transverse optical modes is missing at Γ and rough near it. The Li–Cl shell has no clear end, as the next distance after 2.961 Å is 3.187 Å.

## Optical properties of K2Na5Li19Cu4Ag2Cl32 in polymorph F2

Values are weighted means over 2 orderings of this polymorph, ordering F2-210 (P1) (75%) and ordering F2-1 (P1) (25%), which together stand for 100% of its weight at 300 K. Each one's share includes the orderings that it stands for, which have no DFT of their own.

### Ordering F2-210 (P1)

#### Set-up

The cell has 64 atoms, and these vectors in Å, which fix the axes x, y and z and all fractional coordinates: a₁ = (9.7710, 0.0066, 0.0211); a₂ = (2.7346, 10.0054, 0.0007); a₃ = (2.6438, 4.4418, 12.1762). The ground state is that of r²SCAN+rVV10 in VASP, at 600 eV on a 2×2×2 mesh, with 416 valence electrons.

```
       N       E                     dE             d eps       ncg     rms          rms(c)
DAV:   1    -0.489449941753E+03   -0.48945E+03   -0.12218E+01  5320   0.133E+01    0.708E+00
DAV:   2    -0.489389212948E+03    0.60729E-01   -0.25025E+00  6264   0.108E+01    0.447E+00
DAV:   3    -0.489399827977E+03   -0.10615E-01   -0.54366E-01  7088   0.386E+00    0.297E+00
DAV:   4    -0.489402263824E+03   -0.24358E-02   -0.97754E-02  6904   0.173E+00    0.592E-01
DAV:   5    -0.489404673414E+03   -0.24096E-02   -0.56788E-02  6992   0.986E-01    0.463E-01
DAV:   6    -0.489404058001E+03    0.61541E-03   -0.71777E-03  7496   0.352E-01    0.324E-01
DAV:   7    -0.489403415938E+03    0.64206E-03   -0.18153E-03  6824   0.154E-01    0.217E-01
DAV:   8    -0.489402973948E+03    0.44199E-03   -0.13153E-03  6528   0.146E-01    0.839E-02
DAV:   9    -0.489402878653E+03    0.95295E-04   -0.30710E-04  5632   0.941E-02    0.792E-02
DAV:  10    -0.489402846793E+03    0.31860E-04   -0.13463E-04  5600   0.399E-02    0.556E-02
DAV:  11    -0.489402836280E+03    0.10514E-04   -0.31525E-05  3600   0.422E-02
   1 F= -.48940284E+03 E0= -.48940284E+03  d E =-.721644E-15
```

Its density was then held while many empty bands were found on other meshes. ε₂ is the sum of the squared dipoles of all the vertical transitions at each energy, broadened by Gaussians of 0.1 eV, since tetrahedra need too much memory in so large a cell. This treats electrons and holes as independent, so it has no excitons, no local fields and no transitions that need a phonon. These are the optical run's main settings.

```
ENCUT = 600
NBANDS = 537
ISMEAR = 0
SIGMA = 0.1
METAGGA = R2SCAN
LUSE_VDW = True
BPARAM = 11.95
CPARAM = 0.0093
ICHARG = 11
LOPTICS = True
OMEGAMAX = 120
NEDOS = 12001
CSHIFT = 1e-06
```

#### Convergence

Both meshes are moved off Γ by half a step, along each axis that has more than one point. A point that lies right on a light band's edge gives that edge too much weight, and here the edge is at Γ.

On the 2×2×1 mesh VASP's real part begins with the static tensor:

```
  frequency dependent      REAL DIELECTRIC FUNCTION (independent particle, no local field effects) density-density
     E(ev)        X           Y           Z
    0.000000    3.162098    3.220943    3.196300
```

On the 3×3×2 mesh VASP's real part begins with the static tensor:

```
  frequency dependent      REAL DIELECTRIC FUNCTION (independent particle, no local field effects) density-density
     E(ev)        X           Y           Z
    0.000000    3.162827    3.220197    3.183415
```

| Mesh | Distinct points | Bands | Complete to (eV) | Least direct gap (eV) | ε₁(0) along x | Along y | Along z | Mean |
| --- | --- | --- | --- | --- | --- | --- | --- | --- |
| 2×2×1 | 2 | 544 | 21.71 | 2.775 | 3.162 | 3.221 | 3.196 | 3.193 |
| 3×3×2 | 9 | 544 | 21.68 | 2.634 | 3.163 | 3.220 | 3.183 | 3.189 |

A run is complete up to its top band's lowest level, measured from the valence top. VASP rounds the number of bands up to suit its processors, so two meshes can have unlike numbers. The finer mesh is the one used from here on. As a check, the static limit was also summed directly from the dipoles at the mesh's points, as ε = 1 + (8π e²/V) Σ w r²/ΔE, where r² is the squared dipole as a mean over x, y and z, with e² = 14.400 eV Å, V = 1189.82 Å³ and w each point's weight with its spins. That gives 3.189, against 3.189 from VASP. Up to 19 eV, where both runs are complete, this sum is 3.089 on the coarser mesh and 3.085 on the finer. The table shows how this sum and the oscillator strengths build up with the transitions' energy.

| Up to (eV) | ε₁(0) so far | Electrons' worth of strength |
| --- | --- | --- |
| 3 | 1.005 | 0.03 |
| 4 | 1.030 | 0.28 |
| 5 | 1.062 | 0.87 |
| 6 | 1.150 | 3.22 |
| 7 | 1.281 | 8.04 |
| 8 | 1.436 | 15.66 |
| 9 | 1.718 | 33.34 |
| 10 | 2.024 | 57.17 |
| 12 | 2.585 | 115.62 |
| 14 | 2.886 | 158.48 |
| 16 | 2.994 | 179.06 |
| 18 | 3.058 | 195.09 |
| 20 | 3.110 | 211.37 |
| 22 | 3.149 | 226.03 |
| 24 | 3.169 | 235.12 |
| 26 | 3.179 | 240.14 |
| 28 | 3.181 | 241.25 |
| 30 | 3.181 | 241.90 |
| all | 3.189 | 256.82 |

A complete set of bands would give about the cell's 416 electrons, so 159 are missing, all in transitions above 21.68 eV. One electron's strength at the energy ΔE adds (4π e² ħ²/mV)/ΔE² = 1.16 eV²/ΔE² to the static permittivity. So the permittivity here is too low, by at most 159 × 1.16/21.68² = 0.39, and by less as far as those transitions lie higher.

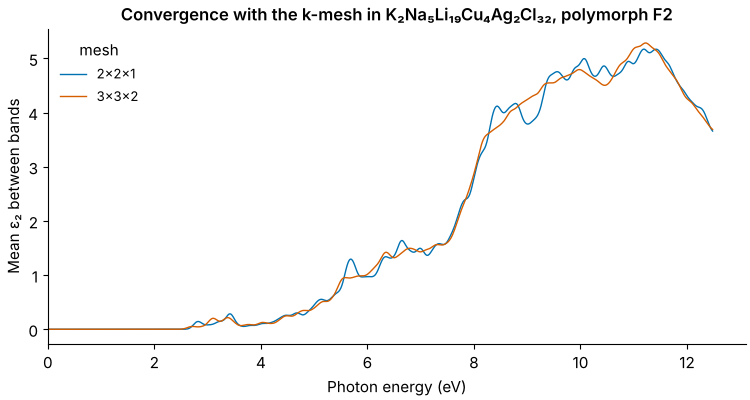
Ordering F2-210 (P1). The mean ε₂ of transitions between bands on each k-mesh, as calculated, with no shift and no further smoothing.

#### The gap

The band edges were sought on the finer mesh and in a further run at the held density, at Γ and at the band edges' own points. These are VASP's levels in eV round the gap, where the edges and the least direct gap lie.

```
 k-point     2 :       0.0000    0.0000    0.0000
  band No.  band energies     occupation
    207       3.0839      2.00000
    208       3.1121      2.00000
    209       5.6117      0.00000
    210       6.5312      0.00000
```

So r²SCAN+rVV10 has the valence top at Γ and the conduction bottom at Γ, and its gap is 5.6117 − 3.1121 = 2.500 eV. The least direct gap is 2.500 eV, at Γ.

A semilocal functional tends to make gaps too narrow, so the levels were calculated again in the hybrid HSE06. A gap needs fewer k-points than a spectrum does. It was run at 500 eV on a 2×2×2 mesh, with the band edges' own points added at no weight where the mesh lacks them. r²SCAN was run first with the same settings and no rVV10, to give the starting orbitals and a gap to compare with.

```
 k-point     1 :       0.0000    0.0000    0.0000
  band No.  band energies     occupation
    207       3.1134      2.00000
    208       3.1406      2.00000
    209       5.6672      0.00000
    210       6.5739      0.00000
```

Its gap is 5.6672 − 3.1406 = 2.527 eV, and its least direct gap among these few points 2.527 eV. The hybrid then took these settings and cycles.

```
ENCUT = 500
NBANDS = 224
GGA = PE
LHFCALC = True
HFSCREEN = 0.20787
PRECFOCK = Fast
```

```
       N       E                     dE             d eps       ncg     rms          rms(c)
DAV:   1    -0.288691287473E+03   -0.28869E+03   -0.53067E+00  5584   0.138E+01    0.436E+00
DAV:   2    -0.288764450084E+03   -0.73163E-01   -0.91422E-01  5216   0.502E+00    0.467E+00
DAV:   3    -0.288766059055E+03   -0.16090E-02   -0.10960E-01  5760   0.143E+00    0.376E+00
DAV:   4    -0.288763111457E+03    0.29476E-02   -0.12752E-02  4176   0.630E-01    0.286E+00
DAV:   5    -0.288761758167E+03    0.13533E-02   -0.31400E-03  3088   0.365E-01    0.217E+00
DAV:   6    -0.288761174483E+03    0.58368E-03   -0.22041E-03  2752   0.217E-01    0.163E+00
DAV:   7    -0.288760877517E+03    0.29697E-03   -0.70323E-04  2176   0.141E-01
   1 F= -.28876088E+03 E0= -.28876088E+03  d E =-.110579E-33
```

These are its levels at every point that was run.

```
 k-point     1 :       0.0000    0.0000    0.0000
  band No.  band energies     occupation
    207       1.8955      2.00000
    208       1.9449      2.00000
    209       5.8819      0.00000
    210       6.8626      0.00000
 k-point     2 :       0.5000    0.0000    0.0000
  band No.  band energies     occupation
    207       1.8873      2.00000
    208       1.9354      2.00000
    209       6.2449      0.00000
    210       6.6995      0.00000
 k-point     3 :       0.0000    0.5000    0.0000
  band No.  band energies     occupation
    207       1.8707      2.00000
    208       1.9065      2.00000
    209       6.4278      0.00000
    210       6.7053      0.00000
 k-point     4 :       0.5000    0.5000    0.0000
  band No.  band energies     occupation
    207       1.8801      2.00000
    208       1.8937      2.00000
    209       6.5624      0.00000
    210       6.8264      0.00000
 k-point     5 :       0.0000    0.0000    0.5000
  band No.  band energies     occupation
    207       1.8993      2.00000
    208       1.9454      2.00000
    209       6.0264      0.00000
    210       6.8264      0.00000
 k-point     6 :       0.5000    0.0000    0.5000
  band No.  band energies     occupation
    207       1.8907      2.00000
    208       1.9335      2.00000
    209       6.2753      0.00000
    210       6.7817      0.00000
 k-point     7 :       0.0000    0.5000    0.5000
  band No.  band energies     occupation
    207       1.8707      2.00000
    208       1.9080      2.00000
    209       6.4445      0.00000
    210       6.7209      0.00000
 k-point     8 :       0.5000    0.5000    0.5000
  band No.  band energies     occupation
    207       1.8815      2.00000
    208       1.8929      2.00000
    209       6.5530      0.00000
    210       6.8260      0.00000
```

The valence top lies at (0, 0, 0.5) and the conduction bottom at Γ, so the gap is 5.8819 − 1.9454 = 3.936 eV. Among these points the least direct gap is 3.937 eV, at Γ. At the same settings the hybrid thus changes the gap by +1.410 eV. Those settings, with no rVV10, a lower cutoff and fewer points, take the gap from r²SCAN+rVV10's 2.500 to 2.527 eV, which no error bar here covers. Against the gap of the spectrum's own bands, HSE06's lies 3.9365 − 2.4996 = 1.4369 eV higher. Moving all their empty levels up by that puts their least direct gap at 2.500 + 1.437 = 3.94 eV.

For an error bar both were run again on a 2×2×1 mesh. First r²SCAN, then HSE06:

```
 k-point     1 :       0.0000    0.0000    0.0000
  band No.  band energies     occupation
    207       3.1128      2.00000
    208       3.1398      2.00000
    209       5.6664      0.00000
    210       6.5733      0.00000
```

```
 k-point     1 :       0.0000    0.0000    0.0000
  band No.  band energies     occupation
    207       1.8967      2.00000
    208       1.9457      2.00000
    209       5.8827      0.00000
    210       6.8630      0.00000
```

Here the gaps are 5.6664 − 3.1398 = 2.527 eV and 5.8827 − 1.9457 = 3.937 eV, so the hybrid's change is +1.410 eV. HSE06's gaps on the two meshes differ by |3.9365 − 3.9370| = 0.0005 eV.

Spin–orbit coupling was left out, since no p, d or f shell of arsenic or a heavier element makes up 5% of either band edge.

#### Which transitions are allowed

A transition's oscillator strength along an axis is f = ΔE |r|² / (ħ²/2m), with r the dipole between its two states, read from VASP's file WAVEDER. It is added up over degenerate levels, for one spin. ħ²/2m is 3.810 eV Å². Here and below, physical constants are CODATA's. V1 is the highest filled band and C1 the lowest empty one. Here a transition counts as allowed if f reaches 0.05 along some axis, as forbidden if it stays under 0.001, and as weak in between. These are the lowest at the points of the further run, among those from at most the 11 highest filled bands to at most the 7 lowest empty ones, with r²SCAN+rVV10's own energies.

At (0.167, 0.167, 0.25):

| ΔE (eV) | From | To | r² along x, y, z (Å²) | f along x | f along y | f along z | Kind |
| --- | --- | --- | --- | --- | --- | --- | --- |
| 2.634 | V1 (Cu d 88%) | C1 (Ag s 26%, Cl s 24%, Cu s 18% and Cl p 17%) | 0.0302, 0.0223, 0.0041 | 0.0209 | 0.0154 | 0.0028 | weak |
| 2.660 | V2 (Cu d 89%) | C1 (Ag s 26%, Cl s 24%, Cu s 18% and Cl p 17%) | 0.0057, 0.0088, 0.0006 | 0.0040 | 0.0062 | 0.0004 | weak |
| 2.744 | V3 (Cu d 91%) | C1 (Ag s 26%, Cl s 24%, Cu s 18% and Cl p 17%) | 0.0040, 0.0134, 0.0037 | 0.0029 | 0.0096 | 0.0026 | weak |
| 2.879 | V4 (Cu d 88%) | C1 (Ag s 26%, Cl s 24%, Cu s 18% and Cl p 17%) | 0.0085, 0.0104, 0.0074 | 0.0064 | 0.0079 | 0.0056 | weak |
| 2.986 | V5 (Cu d 93%) | C1 (Ag s 26%, Cl s 24%, Cu s 18% and Cl p 17%) | 0.0007, 0.0196, 0.0012 | 0.0006 | 0.0154 | 0.0010 | weak |
| 3.021 | V6 (Cu d 93%) | C1 (Ag s 26%, Cl s 24%, Cu s 18% and Cl p 17%) | 0.0034, 0.0022, 0.0255 | 0.0027 | 0.0017 | 0.0202 | weak |
| 3.060 | V7 (Cu d 94%) | C1 (Ag s 26%, Cl s 24%, Cu s 18% and Cl p 17%) | 0.0106, 0.0114, 0.0046 | 0.0085 | 0.0091 | 0.0037 | weak |
| 3.105 | V8 (Cu d 94%) | C1 (Ag s 26%, Cl s 24%, Cu s 18% and Cl p 17%) | 0.0081, 0.0413, 0.0003 | 0.0066 | 0.0336 | 0.0003 | weak |
| 3.186 | V9 (Cu d 94%) | C1 (Ag s 26%, Cl s 24%, Cu s 18% and Cl p 17%) | 0.0007, 0.0015, 0.0057 | 0.0006 | 0.0012 | 0.0047 | weak |
| 3.229 | V10 (Cu d 94%) | C1 (Ag s 26%, Cl s 24%, Cu s 18% and Cl p 17%) | 0.0054, 0.0009, 0.0009 | 0.0046 | 0.0007 | 0.0008 | weak |
| 3.255 | V11 (Cu d 96%) | C1 (Ag s 26%, Cl s 24%, Cu s 18% and Cl p 17%) | 0.0041, 0.0135, 0.0007 | 0.0035 | 0.0115 | 0.0006 | weak |
| 3.437 | V1 (Cu d 88%) | C2 (Ag s 44%, Cl p 29% and Cl s 14%) | 0.0206, 0.0089, 0.0268 | 0.0186 | 0.0080 | 0.0242 | weak |

At Γ:

| ΔE (eV) | From | To | r² along x, y, z (Å²) | f along x | f along y | f along z | Kind |
| --- | --- | --- | --- | --- | --- | --- | --- |
| 2.500 | V1 (Cu d 87%) | C1 (Cl s 26%, Ag s 25%, Cu s 19% and Cl p 14%) | 0.0380, 0.0048, 0.0033 | 0.0249 | 0.0031 | 0.0022 | weak |
| 2.528 | V2 (Cu d 89%) | C1 (Cl s 26%, Ag s 25%, Cu s 19% and Cl p 14%) | 0.0081, 0.0085, 0.0008 | 0.0054 | 0.0057 | 0.0005 | weak |
| 2.615 | V3 (Cu d 91%) | C1 (Cl s 26%, Ag s 25%, Cu s 19% and Cl p 14%) | 0.0077, 0.0104, 0.0037 | 0.0053 | 0.0071 | 0.0026 | weak |
| 2.755 | V4 (Cu d 88%) | C1 (Cl s 26%, Ag s 25%, Cu s 19% and Cl p 14%) | 0.0121, 0.0004, 0.0139 | 0.0088 | 0.0003 | 0.0100 | weak |
| 2.853 | V5 (Cu d 93%) | C1 (Cl s 26%, Ag s 25%, Cu s 19% and Cl p 14%) | 0.0011, 0.0300, 0.0011 | 0.0008 | 0.0225 | 0.0008 | weak |
| 2.889 | V6 (Cu d 93%) | C1 (Cl s 26%, Ag s 25%, Cu s 19% and Cl p 14%) | 0.0021, 0.0011, 0.0368 | 0.0016 | 0.0009 | 0.0279 | weak |
| 2.929 | V7 (Cu d 94%) | C1 (Cl s 26%, Ag s 25%, Cu s 19% and Cl p 14%) | 0.0162, 0.0154, 0.0043 | 0.0124 | 0.0118 | 0.0033 | weak |
| 2.974 | V8 (Cu d 94%) | C1 (Cl s 26%, Ag s 25%, Cu s 19% and Cl p 14%) | 0.0109, 0.0485, 0.0000 | 0.0085 | 0.0379 | 0.0000 | weak |
| 3.058 | V9 (Cu d 94%) | C1 (Cl s 26%, Ag s 25%, Cu s 19% and Cl p 14%) | 0.0001, 0.0012, 0.0078 | 0.0001 | 0.0009 | 0.0062 | weak |
| 3.096 | V10 (Cu d 94%) | C1 (Cl s 26%, Ag s 25%, Cu s 19% and Cl p 14%) | 0.0075, 0.0004, 0.0012 | 0.0061 | 0.0003 | 0.0010 | weak |
| 3.129 | V11 (Cu d 96%) | C1 (Cl s 26%, Ag s 25%, Cu s 19% and Cl p 14%) | 0.0048, 0.0167, 0.0019 | 0.0040 | 0.0137 | 0.0016 | weak |
| 3.419 | V1 (Cu d 87%) | C2 (Ag s 44%, Cl p 28% and Cl s 13%) | 0.0236, 0.0004, 0.0241 | 0.0211 | 0.0004 | 0.0216 | weak |

The lowest transition, at Γ, goes from Cu d 87% to Cl s 26%, Ag s 25%, Cu s 19% and Cl p 14%. It is weak, with f = 0.025 along x. None of the transitions listed is allowed.

#### The spectrum

These are rows of VASP's imaginary part, every 0.1 eV and then every 0.5, on the 3×3×2 mesh, from just under the gap, before any shift.

```
  frequency dependent IMAGINARY DIELECTRIC FUNCTION (independent particle, no local field effects) density-density
     E(ev)      X         Y         Z
    2.200000    0.000000    0.000000    0.000000
    2.300000    0.000000    0.000000    0.000000
    2.400000    0.000084    0.000065    0.000011
    2.500000    0.004023    0.003172    0.000524
    2.600000    0.036331    0.028652    0.004703
    2.700000    0.078358    0.063200    0.011419
    2.800000    0.054073    0.062715    0.014350
    2.900000    0.046524    0.091267    0.028593
    3.000000    0.068900    0.249356    0.053418
    3.100000    0.100635    0.429093    0.070852
    3.200000    0.089051    0.310185    0.066278
    3.300000    0.156931    0.251672    0.128989
    3.400000    0.227900    0.217521    0.189909
    3.500000    0.134112    0.156312    0.108849
    3.600000    0.066881    0.074985    0.067193
    3.700000    0.105461    0.044990    0.085861
    3.800000    0.135552    0.044204    0.081161
    3.900000    0.107719    0.082319    0.063464
    4.000000    0.114792    0.191061    0.059586
    4.100000    0.088036    0.216247    0.047822
    4.200000    0.062400    0.169940    0.086960
    4.300000    0.092695    0.192008    0.135745
    4.400000    0.206282    0.266827    0.175673
    4.500000    0.295588    0.267425    0.185772
    4.600000    0.236803    0.330822    0.162114
    4.700000    0.281489    0.405128    0.224219
    4.800000    0.333376    0.375755    0.336364
    4.900000    0.340797    0.398664    0.305252
    5.000000    0.331480    0.450708    0.387791
    5.100000    0.390237    0.471369    0.559591
    5.200000    0.449843    0.467628    0.627423
    5.300000    0.517397    0.456061    0.668469
    5.400000    0.731314    0.534595    0.786140
    5.500000    0.951931    0.725409    1.010322
    5.600000    0.914745    0.882554    1.057087
    5.700000    0.913839    0.919622    0.997822
    5.800000    0.970760    0.943904    1.022294
    5.900000    0.915816    0.979868    1.054864
    6.000000    1.012888    0.952485    1.082274
    6.100000    1.193035    0.962386    1.177759
    6.200000    1.304906    1.129893    1.219004
    6.300000    1.409073    1.520098    1.222962
    6.400000    1.373803    1.617450    1.169830
    6.500000    1.305015    1.321535    1.340890
    6.600000    1.295412    1.265293    1.581616
    6.700000    1.259919    1.512185    1.608521
    6.800000    1.284534    1.630041    1.572114
    6.900000    1.311485    1.370167    1.707836
    7.000000    1.329536    1.282636    1.670904
    7.100000    1.331721    1.412803    1.658444
    7.200000    1.260366    1.469327    1.808397
    7.300000    1.320057    1.494777    1.865445
    7.400000    1.408126    1.484190    1.778396
    7.500000    1.507666    1.544709    1.764582
    7.600000    1.649386    1.614575    1.974553
    7.700000    1.894858    1.940985    2.219230
    7.800000    2.133597    2.341022    2.390876
    7.900000    2.481076    2.632744    2.526919
    8.000000    2.785842    2.963096    2.903487
    8.100000    3.163419    3.234875    3.396322
    8.200000    3.508206    3.444960    3.670566
    8.300000    3.500974    3.722249    3.652111
    8.400000    3.567216    3.935416    3.601879
    8.500000    3.550245    4.013528    3.791204
    8.600000    3.491150    4.245299    3.942860
    8.700000    3.674513    4.486962    3.948295
    8.800000    3.868550    4.403722    4.022465
    8.900000    3.980352    4.350363    4.204320
    9.000000    4.045217    4.427125    4.256876
    9.100000    4.198386    4.513705    4.195990
    9.200000    4.324161    4.572011    4.178450
    9.300000    4.482345    4.748141    4.249563
    9.400000    4.624114    4.766162    4.256810
    9.500000    4.623692    4.830183    4.204557
    9.600000    4.763964    4.854580    4.219751
    9.700000    4.952953    4.781532    4.252425
    9.800000    5.061685    4.816327    4.222967
    9.900000    5.156340    4.802264    4.317927
   10.000000    5.127727    4.856506    4.377840
   10.100000    5.060374    4.830532    4.300060
   10.200000    4.879097    4.820306    4.303229
   10.300000    4.645333    4.793619    4.357749
   10.400000    4.546980    4.606555    4.396818
   10.500000    4.502981    4.570999    4.473781
   10.600000    4.502801    4.768460    4.655176
   10.700000    4.661713    4.946474    4.856690
   10.800000    4.810494    4.912509    5.050972
   10.900000    4.953371    4.883040    5.247157
   11.000000    5.167665    4.945080    5.421151
   11.100000    5.243034    4.980665    5.439486
   11.200000    5.255067    5.174555    5.434171
   11.300000    5.142245    5.125443    5.453913
   11.400000    5.140595    4.953619    5.389502
   11.500000    5.057799    4.882520    5.195733
   11.600000    4.846385    4.725308    5.054035
   11.700000    4.692889    4.600828    4.916204
   11.800000    4.601034    4.444319    4.743135
   11.900000    4.422367    4.270324    4.550867
   12.000000    4.248263    4.201122    4.330564
   12.100000    4.146802    4.117387    4.229523
   12.200000    4.046264    4.019654    4.040623
   12.300000    3.958614    3.932751    3.848662
   12.400000    3.859921    3.764094    3.693279
   12.500000    3.742560    3.699591    3.599314
   13.000000    3.066263    2.989833    3.087300
   13.500000    2.340440    2.398579    2.325171
   14.000000    1.782198    1.841295    1.752102
   14.500000    1.418452    1.487741    1.421042
   15.000000    1.205141    1.242783    1.172157
   15.500000    1.054971    1.065265    1.056172
   16.000000    0.928660    0.946922    0.919362
   16.500000    0.850010    0.862031    0.899161
   17.000000    0.838923    0.840916    0.883606
   17.500000    0.862830    0.815978    0.859230
   18.000000    0.809323    0.812038    0.816504
   18.500000    0.798981    0.780717    0.764061
   19.000000    0.774769    0.760541    0.772111
   19.500000    0.806356    0.748939    0.779969
   20.000000    0.778441    0.743573    0.758853
   20.500000    0.724344    0.698780    0.719012
   21.000000    0.661588    0.601923    0.598367
   21.500000    0.611244    0.562834    0.586686
```

Every transition under 30 eV was moved up by the 1.437 eV that brings the gap to HSE06's, with its dipole kept, and ε₁ was found again. That takes the mean static permittivity from 3.19 to 2.91, with principal values from 2.87 to 2.94.

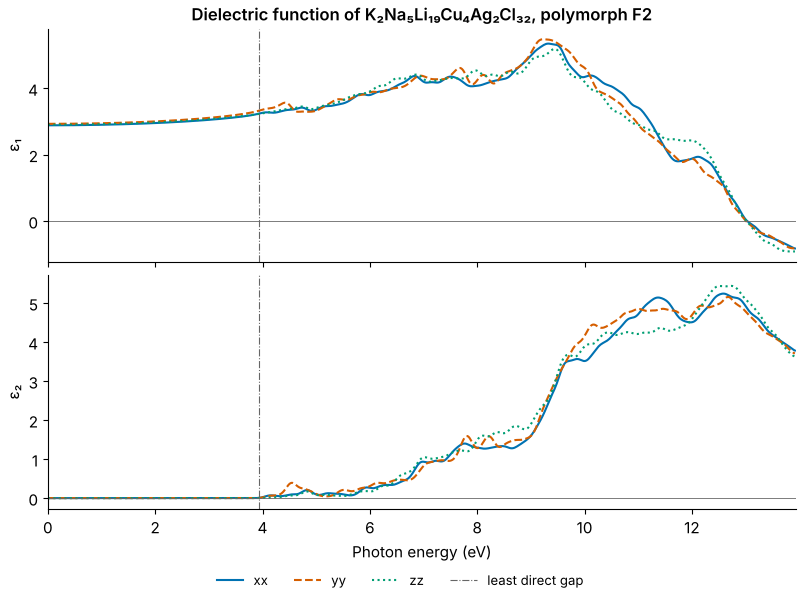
Ordering F2-210 (P1). The real (top) and imaginary (bottom) diagonal parts of the dielectric tensor from independent transitions in r²SCAN+rVV10, moved up by 1.44 eV to HSE06's gap, smoothed by 0.05 eV.

The table gives the tensor that results, in the axes above, each value as a mean over 0.02 eV. The complex index is n + ik = √ε, the absorption coefficient is α = 4πk/λ, and the reflectance face on is |(√ε − 1)/(√ε + 1)|². In the table n, k and α are those of the mean of the tensor's diagonal, and R is the mean over its three principal polarisations.

| Energy (eV) | ε₁ xx | ε₁ yy | ε₁ zz | ε₁ xy | ε₁ xz | ε₁ yz | ε₂ xx | ε₂ yy | ε₂ zz | ε₂ xy | ε₂ xz | ε₂ yz | n | k | α (1/µm) | R (%) |
| --- | --- | --- | --- | --- | --- | --- | --- | --- | --- | --- | --- | --- | --- | --- | --- | --- |
| 0.0 | 2.89 | 2.93 | 2.90 | 0.02 | -0.02 | 0.01 | 0.00 | 0.00 | 0.00 | 0.00 | 0.00 | 0.00 | 1.705 | 0.000 | 0.00 | 6.8 |
| 0.5 | 2.89 | 2.93 | 2.91 | 0.02 | -0.02 | 0.01 | 0.00 | 0.00 | 0.00 | 0.00 | 0.00 | 0.00 | 1.706 | 0.000 | 0.00 | 6.8 |
| 1.0 | 2.90 | 2.95 | 2.92 | 0.02 | -0.02 | 0.01 | 0.00 | 0.00 | 0.00 | 0.00 | 0.00 | 0.00 | 1.710 | 0.000 | 0.00 | 6.9 |
| 1.5 | 2.92 | 2.97 | 2.94 | 0.03 | -0.02 | 0.01 | 0.00 | 0.00 | 0.00 | 0.00 | 0.00 | 0.00 | 1.716 | 0.000 | 0.00 | 6.9 |
| 2.0 | 2.95 | 3.00 | 2.97 | 0.03 | -0.02 | 0.01 | 0.00 | 0.00 | 0.00 | 0.00 | 0.00 | 0.00 | 1.725 | 0.000 | 0.00 | 7.1 |
| 2.5 | 2.99 | 3.05 | 3.01 | 0.03 | -0.02 | 0.01 | 0.00 | 0.00 | 0.00 | 0.00 | 0.00 | 0.00 | 1.737 | 0.000 | 0.00 | 7.3 |
| 3.0 | 3.05 | 3.11 | 3.07 | 0.03 | -0.02 | 0.01 | 0.00 | 0.00 | 0.00 | 0.00 | 0.00 | 0.00 | 1.754 | 0.000 | 0.00 | 7.5 |
| 3.1 | 3.06 | 3.12 | 3.08 | 0.03 | -0.02 | 0.01 | 0.00 | 0.00 | 0.00 | 0.00 | 0.00 | 0.00 | 1.758 | 0.000 | 0.00 | 7.5 |
| 3.2 | 3.08 | 3.14 | 3.09 | 0.03 | -0.02 | 0.01 | 0.00 | 0.00 | 0.00 | 0.00 | 0.00 | 0.00 | 1.762 | 0.000 | 0.00 | 7.6 |
| 3.3 | 3.09 | 3.16 | 3.11 | 0.04 | -0.03 | 0.01 | 0.00 | 0.00 | 0.00 | 0.00 | 0.00 | 0.00 | 1.766 | 0.000 | 0.00 | 7.7 |
| 3.4 | 3.11 | 3.18 | 3.12 | 0.04 | -0.03 | 0.01 | 0.00 | 0.00 | 0.00 | 0.00 | 0.00 | 0.00 | 1.771 | 0.000 | 0.00 | 7.7 |
| 3.5 | 3.13 | 3.20 | 3.14 | 0.04 | -0.03 | 0.01 | 0.00 | 0.00 | 0.00 | 0.00 | 0.00 | 0.00 | 1.776 | 0.000 | 0.00 | 7.8 |
| 3.6 | 3.15 | 3.22 | 3.16 | 0.04 | -0.03 | 0.01 | 0.00 | 0.00 | 0.00 | 0.00 | 0.00 | 0.00 | 1.782 | 0.000 | 0.00 | 7.9 |
| 3.7 | 3.17 | 3.24 | 3.18 | 0.04 | -0.03 | 0.01 | 0.00 | 0.00 | 0.00 | 0.00 | 0.00 | 0.00 | 1.788 | 0.000 | 0.00 | 8.0 |
| 3.8 | 3.19 | 3.27 | 3.20 | 0.04 | -0.03 | 0.01 | 0.00 | 0.00 | 0.00 | 0.00 | 0.00 | 0.00 | 1.795 | 0.000 | 0.00 | 8.1 |
| 3.9 | 3.22 | 3.31 | 3.22 | 0.05 | -0.04 | 0.01 | 0.00 | 0.00 | 0.00 | 0.00 | 0.00 | 0.00 | 1.803 | 0.000 | 0.00 | 8.2 |
| 4.0 | 3.27 | 3.36 | 3.25 | 0.05 | -0.04 | 0.02 | 0.02 | 0.01 | 0.00 | 0.00 | -0.01 | 0.00 | 1.814 | 0.003 | 0.13 | 8.4 |
| 4.1 | 3.28 | 3.39 | 3.27 | 0.06 | -0.04 | 0.01 | 0.07 | 0.06 | 0.01 | -0.01 | -0.02 | 0.00 | 1.821 | 0.012 | 0.51 | 8.5 |
| 4.2 | 3.26 | 3.41 | 3.30 | 0.08 | -0.03 | 0.02 | 0.07 | 0.06 | 0.01 | -0.01 | -0.01 | 0.00 | 1.823 | 0.013 | 0.57 | 8.5 |
| 4.3 | 3.29 | 3.48 | 3.33 | 0.11 | -0.04 | 0.02 | 0.05 | 0.07 | 0.02 | 0.00 | 0.01 | 0.01 | 1.835 | 0.013 | 0.57 | 8.7 |
| 4.4 | 3.33 | 3.58 | 3.36 | 0.14 | -0.07 | 0.01 | 0.05 | 0.16 | 0.04 | 0.05 | 0.01 | 0.01 | 1.851 | 0.024 | 1.05 | 8.9 |
| 4.5 | 3.36 | 3.53 | 3.38 | 0.10 | -0.07 | 0.01 | 0.09 | 0.40 | 0.07 | 0.14 | -0.02 | 0.00 | 1.851 | 0.050 | 2.29 | 9.0 |
| 4.6 | 3.36 | 3.30 | 3.40 | 0.00 | -0.08 | 0.03 | 0.09 | 0.38 | 0.07 | 0.13 | -0.02 | 0.00 | 1.831 | 0.049 | 2.27 | 8.7 |
| 4.7 | 3.43 | 3.30 | 3.46 | -0.02 | -0.12 | 0.03 | 0.12 | 0.25 | 0.10 | 0.08 | -0.05 | 0.01 | 1.843 | 0.042 | 1.99 | 8.8 |
| 4.8 | 3.40 | 3.30 | 3.44 | -0.02 | -0.08 | 0.02 | 0.22 | 0.24 | 0.18 | 0.05 | -0.15 | 0.02 | 1.839 | 0.058 | 2.82 | 8.8 |
| 4.9 | 3.30 | 3.29 | 3.36 | -0.01 | 0.04 | 0.01 | 0.18 | 0.18 | 0.15 | 0.04 | -0.11 | 0.01 | 1.822 | 0.046 | 2.28 | 8.5 |
| 5.0 | 3.35 | 3.32 | 3.41 | -0.01 | 0.02 | 0.02 | 0.08 | 0.11 | 0.07 | 0.02 | -0.04 | 0.01 | 1.832 | 0.023 | 1.19 | 8.6 |
| 5.1 | 3.44 | 3.41 | 3.47 | 0.01 | -0.02 | 0.01 | 0.08 | 0.05 | 0.08 | 0.01 | -0.04 | 0.02 | 1.855 | 0.019 | 0.99 | 9.0 |
| 5.2 | 3.47 | 3.50 | 3.49 | 0.01 | 0.00 | 0.01 | 0.13 | 0.04 | 0.09 | 0.02 | -0.07 | 0.01 | 1.867 | 0.024 | 1.24 | 9.2 |
| 5.3 | 3.47 | 3.60 | 3.53 | 0.03 | 0.02 | 0.01 | 0.12 | 0.06 | 0.07 | 0.01 | -0.05 | 0.01 | 1.879 | 0.022 | 1.16 | 9.3 |
| 5.4 | 3.51 | 3.68 | 3.58 | 0.05 | 0.03 | 0.02 | 0.11 | 0.14 | 0.06 | 0.03 | -0.04 | 0.01 | 1.895 | 0.028 | 1.55 | 9.6 |
| 5.5 | 3.54 | 3.66 | 3.64 | 0.02 | 0.03 | 0.02 | 0.10 | 0.23 | 0.05 | 0.06 | -0.01 | 0.01 | 1.900 | 0.033 | 1.83 | 9.7 |
| 5.6 | 3.61 | 3.65 | 3.73 | 0.00 | 0.00 | 0.02 | 0.07 | 0.19 | 0.07 | 0.04 | 0.01 | 0.01 | 1.914 | 0.028 | 1.60 | 9.8 |
| 5.7 | 3.72 | 3.74 | 3.79 | 0.01 | -0.04 | 0.02 | 0.07 | 0.17 | 0.12 | 0.02 | 0.00 | 0.01 | 1.936 | 0.031 | 1.81 | 10.2 |
| 5.8 | 3.83 | 3.80 | 3.83 | 0.01 | -0.07 | 0.04 | 0.15 | 0.25 | 0.16 | 0.02 | -0.04 | 0.02 | 1.955 | 0.048 | 2.82 | 10.5 |
| 5.9 | 3.82 | 3.81 | 3.85 | 0.02 | -0.05 | 0.03 | 0.28 | 0.27 | 0.19 | -0.01 | -0.09 | 0.05 | 1.957 | 0.063 | 3.75 | 10.5 |
| 6.0 | 3.78 | 3.89 | 3.90 | 0.07 | 0.01 | 0.01 | 0.26 | 0.30 | 0.17 | 0.00 | -0.09 | 0.04 | 1.964 | 0.062 | 3.74 | 10.6 |
| 6.1 | 3.87 | 3.90 | 4.02 | 0.06 | 0.00 | 0.01 | 0.25 | 0.39 | 0.19 | 0.07 | -0.06 | 0.04 | 1.984 | 0.070 | 4.33 | 10.9 |
| 6.2 | 3.91 | 3.87 | 4.09 | 0.01 | -0.01 | 0.00 | 0.32 | 0.39 | 0.31 | 0.06 | -0.10 | 0.05 | 1.991 | 0.085 | 5.35 | 11.1 |
| 6.3 | 3.93 | 3.94 | 4.08 | 0.01 | 0.05 | -0.02 | 0.34 | 0.38 | 0.32 | 0.05 | -0.13 | 0.03 | 1.997 | 0.087 | 5.52 | 11.2 |
| 6.4 | 3.98 | 4.00 | 4.23 | 0.00 | 0.11 | 0.01 | 0.33 | 0.44 | 0.34 | 0.04 | -0.11 | 0.01 | 2.019 | 0.091 | 5.91 | 11.5 |
| 6.5 | 4.08 | 4.01 | 4.32 | 0.00 | 0.17 | 0.02 | 0.36 | 0.47 | 0.50 | 0.03 | -0.03 | 0.05 | 2.037 | 0.109 | 7.19 | 11.8 |
| 6.6 | 4.15 | 4.03 | 4.28 | 0.00 | 0.12 | -0.02 | 0.44 | 0.47 | 0.62 | 0.03 | 0.09 | 0.06 | 2.042 | 0.125 | 8.37 | 11.9 |
| 6.7 | 4.24 | 4.11 | 4.31 | -0.01 | 0.04 | -0.04 | 0.47 | 0.45 | 0.64 | 0.00 | 0.07 | 0.03 | 2.058 | 0.126 | 8.57 | 12.1 |
| 6.8 | 4.38 | 4.26 | 4.39 | 0.03 | 0.03 | -0.04 | 0.63 | 0.49 | 0.73 | -0.02 | 0.07 | -0.01 | 2.090 | 0.148 | 10.20 | 12.6 |
| 6.9 | 4.35 | 4.39 | 4.43 | 0.07 | -0.02 | 0.02 | 0.89 | 0.65 | 0.93 | -0.01 | 0.07 | -0.04 | 2.104 | 0.195 | 13.65 | 13.0 |
| 7.0 | 4.17 | 4.37 | 4.27 | 0.08 | -0.04 | 0.08 | 0.95 | 0.84 | 1.07 | 0.05 | 0.02 | 0.03 | 2.080 | 0.229 | 16.22 | 12.8 |
| 7.1 | 4.18 | 4.29 | 4.19 | 0.01 | -0.02 | 0.04 | 0.90 | 0.92 | 1.02 | 0.05 | 0.00 | 0.09 | 2.067 | 0.229 | 16.48 | 12.6 |
| 7.2 | 4.18 | 4.27 | 4.22 | 0.04 | 0.00 | 0.00 | 0.97 | 0.93 | 1.00 | -0.01 | 0.02 | 0.10 | 2.069 | 0.234 | 17.07 | 12.6 |
| 7.3 | 4.17 | 4.28 | 4.25 | 0.09 | -0.04 | -0.03 | 0.94 | 0.97 | 1.05 | 0.02 | 0.03 | 0.11 | 2.070 | 0.238 | 17.61 | 12.7 |
| 7.4 | 4.30 | 4.27 | 4.28 | 0.06 | -0.04 | -0.06 | 0.96 | 0.97 | 1.06 | 0.04 | -0.01 | 0.10 | 2.083 | 0.239 | 17.92 | 12.9 |
| 7.5 | 4.37 | 4.37 | 4.32 | 0.09 | -0.01 | -0.08 | 1.12 | 0.94 | 1.15 | 0.03 | -0.02 | 0.11 | 2.102 | 0.254 | 19.34 | 13.2 |
| 7.6 | 4.32 | 4.55 | 4.30 | 0.11 | -0.01 | -0.15 | 1.27 | 1.04 | 1.21 | 0.04 | 0.01 | 0.10 | 2.114 | 0.278 | 21.38 | 13.5 |
| 7.7 | 4.24 | 4.66 | 4.29 | 0.20 | -0.02 | -0.19 | 1.38 | 1.36 | 1.23 | 0.10 | 0.02 | 0.02 | 2.120 | 0.312 | 24.36 | 13.7 |
| 7.8 | 4.10 | 4.35 | 4.32 | 0.11 | -0.08 | -0.18 | 1.41 | 1.66 | 1.19 | 0.30 | 0.04 | -0.04 | 2.091 | 0.339 | 26.83 | 13.5 |
| 7.9 | 4.05 | 4.06 | 4.52 | -0.11 | -0.11 | -0.14 | 1.32 | 1.44 | 1.24 | 0.25 | -0.08 | -0.11 | 2.077 | 0.321 | 25.72 | 13.2 |
| 8.0 | 4.08 | 4.24 | 4.55 | -0.11 | 0.04 | -0.09 | 1.30 | 1.24 | 1.51 | 0.08 | -0.12 | -0.10 | 2.096 | 0.321 | 26.06 | 13.5 |
| 8.1 | 4.11 | 4.45 | 4.40 | -0.03 | 0.07 | -0.08 | 1.26 | 1.39 | 1.63 | 0.07 | 0.04 | -0.13 | 2.105 | 0.339 | 27.84 | 13.7 |
| 8.2 | 4.17 | 4.31 | 4.37 | -0.02 | -0.08 | -0.02 | 1.27 | 1.63 | 1.56 | 0.11 | 0.06 | -0.13 | 2.100 | 0.355 | 29.48 | 13.7 |
| 8.3 | 4.22 | 4.10 | 4.44 | -0.08 | -0.10 | -0.02 | 1.30 | 1.49 | 1.65 | 0.12 | -0.06 | -0.12 | 2.092 | 0.354 | 29.79 | 13.6 |
| 8.4 | 4.25 | 4.26 | 4.35 | -0.11 | -0.03 | 0.04 | 1.33 | 1.27 | 1.71 | 0.03 | -0.08 | -0.14 | 2.099 | 0.342 | 29.11 | 13.6 |
| 8.5 | 4.28 | 4.47 | 4.41 | -0.02 | 0.00 | 0.08 | 1.34 | 1.37 | 1.64 | -0.01 | -0.04 | -0.08 | 2.122 | 0.342 | 29.46 | 14.0 |
| 8.6 | 4.34 | 4.52 | 4.52 | 0.01 | -0.03 | 0.06 | 1.28 | 1.44 | 1.75 | 0.05 | -0.04 | -0.04 | 2.140 | 0.348 | 30.32 | 14.2 |
| 8.7 | 4.53 | 4.58 | 4.47 | 0.01 | -0.03 | 0.03 | 1.28 | 1.50 | 1.87 | 0.07 | -0.06 | -0.03 | 2.158 | 0.359 | 31.69 | 14.6 |
| 8.8 | 4.67 | 4.66 | 4.43 | -0.03 | 0.00 | 0.02 | 1.38 | 1.48 | 1.81 | 0.10 | -0.07 | -0.04 | 2.172 | 0.359 | 31.98 | 14.8 |
| 8.9 | 4.82 | 4.83 | 4.60 | -0.04 | -0.01 | 0.02 | 1.47 | 1.52 | 1.74 | 0.08 | -0.03 | -0.06 | 2.208 | 0.357 | 32.20 | 15.2 |
| 9.0 | 4.99 | 5.05 | 4.86 | -0.04 | -0.05 | 0.05 | 1.58 | 1.57 | 1.88 | 0.07 | -0.04 | -0.06 | 2.259 | 0.371 | 33.86 | 16.0 |
| 9.1 | 5.16 | 5.37 | 4.95 | -0.03 | -0.06 | 0.06 | 1.80 | 1.79 | 2.14 | 0.09 | -0.08 | -0.04 | 2.309 | 0.414 | 38.22 | 17.0 |
| 9.2 | 5.27 | 5.49 | 4.96 | -0.07 | -0.02 | 0.07 | 2.04 | 2.22 | 2.34 | 0.10 | -0.11 | -0.05 | 2.337 | 0.471 | 43.92 | 17.7 |
| 9.3 | 5.37 | 5.47 | 5.01 | -0.09 | -0.02 | 0.12 | 2.35 | 2.53 | 2.47 | 0.08 | -0.11 | -0.02 | 2.357 | 0.520 | 48.98 | 18.3 |
| 9.4 | 5.32 | 5.45 | 5.19 | -0.10 | 0.01 | 0.11 | 2.68 | 2.84 | 2.73 | 0.05 | -0.14 | 0.03 | 2.378 | 0.578 | 55.05 | 19.0 |
| 9.5 | 5.33 | 5.36 | 5.18 | -0.11 | 0.04 | 0.08 | 2.98 | 3.13 | 3.21 | 0.05 | -0.16 | 0.10 | 2.390 | 0.651 | 62.64 | 19.8 |
| 9.6 | 5.09 | 5.23 | 4.87 | -0.15 | 0.12 | -0.05 | 3.44 | 3.37 | 3.60 | -0.03 | -0.15 | 0.08 | 2.367 | 0.733 | 71.36 | 20.3 |
| 9.7 | 4.71 | 5.14 | 4.48 | -0.03 | 0.13 | -0.02 | 3.51 | 3.61 | 3.70 | -0.10 | -0.09 | -0.03 | 2.320 | 0.777 | 76.42 | 20.2 |
| 9.8 | 4.56 | 4.94 | 4.32 | 0.02 | 0.14 | 0.01 | 3.55 | 3.89 | 3.61 | 0.00 | -0.06 | -0.01 | 2.291 | 0.803 | 79.78 | 20.1 |
| 9.9 | 4.36 | 4.71 | 4.36 | -0.03 | 0.11 | 0.01 | 3.58 | 3.99 | 3.69 | 0.03 | -0.01 | -0.04 | 2.271 | 0.825 | 82.82 | 20.2 |
| 10.0 | 4.33 | 4.64 | 4.20 | -0.02 | 0.09 | 0.09 | 3.48 | 4.14 | 3.91 | -0.06 | -0.04 | -0.07 | 2.261 | 0.850 | 86.16 | 20.4 |
| 10.1 | 4.40 | 4.40 | 3.99 | 0.13 | 0.11 | 0.14 | 3.60 | 4.43 | 3.96 | 0.00 | -0.01 | 0.07 | 2.248 | 0.888 | 90.94 | 20.7 |
| 10.2 | 4.36 | 4.02 | 3.93 | 0.08 | 0.08 | -0.03 | 3.79 | 4.46 | 3.96 | 0.20 | -0.03 | 0.10 | 2.222 | 0.915 | 94.60 | 20.8 |
| 10.3 | 4.22 | 3.88 | 3.84 | -0.12 | 0.13 | 0.02 | 3.95 | 4.35 | 4.15 | 0.19 | -0.06 | -0.03 | 2.205 | 0.941 | 98.22 | 21.0 |
| 10.4 | 4.11 | 3.82 | 3.60 | -0.12 | 0.17 | 0.04 | 4.01 | 4.39 | 4.25 | 0.07 | 0.02 | 0.06 | 2.185 | 0.965 | 101.72 | 21.1 |
| 10.5 | 4.07 | 3.73 | 3.37 | -0.08 | 0.11 | -0.02 | 4.13 | 4.47 | 4.24 | 0.09 | 0.07 | 0.01 | 2.168 | 0.988 | 105.12 | 21.3 |
| 10.6 | 3.96 | 3.60 | 3.28 | -0.16 | 0.06 | 0.03 | 4.28 | 4.55 | 4.16 | 0.11 | 0.02 | 0.00 | 2.151 | 1.007 | 108.18 | 21.4 |
| 10.7 | 3.86 | 3.50 | 3.22 | -0.18 | 0.13 | 0.04 | 4.42 | 4.69 | 4.23 | 0.04 | -0.03 | 0.04 | 2.145 | 1.036 | 112.37 | 21.8 |
| 10.8 | 3.68 | 3.25 | 3.07 | -0.20 | 0.18 | -0.03 | 4.60 | 4.76 | 4.26 | -0.01 | 0.07 | 0.05 | 2.118 | 1.072 | 117.38 | 22.1 |
| 10.9 | 3.47 | 3.12 | 2.94 | -0.18 | 0.12 | -0.04 | 4.62 | 4.80 | 4.23 | -0.07 | 0.11 | -0.06 | 2.089 | 1.088 | 120.25 | 22.1 |
| 11.0 | 3.43 | 2.91 | 2.91 | -0.13 | 0.12 | 0.10 | 4.70 | 4.87 | 4.20 | -0.12 | 0.13 | -0.08 | 2.075 | 1.105 | 123.24 | 22.3 |
| 11.1 | 3.27 | 2.71 | 2.83 | -0.07 | 0.05 | 0.14 | 4.90 | 4.80 | 4.25 | -0.12 | 0.16 | 0.03 | 2.054 | 1.132 | 127.35 | 22.5 |
| 11.2 | 3.04 | 2.63 | 2.74 | -0.05 | 0.03 | 0.10 | 5.02 | 4.81 | 4.24 | -0.09 | 0.09 | 0.11 | 2.033 | 1.153 | 130.84 | 22.7 |
| 11.3 | 2.79 | 2.48 | 2.74 | -0.05 | 0.10 | 0.03 | 5.13 | 4.80 | 4.27 | -0.09 | 0.11 | 0.11 | 2.013 | 1.175 | 134.62 | 23.0 |
| 11.4 | 2.47 | 2.39 | 2.60 | -0.05 | 0.08 | 0.01 | 5.15 | 4.84 | 4.39 | -0.11 | 0.21 | 0.10 | 1.986 | 1.207 | 139.42 | 23.4 |
| 11.5 | 2.20 | 2.19 | 2.46 | 0.02 | -0.03 | -0.01 | 5.09 | 4.85 | 4.32 | -0.15 | 0.25 | 0.09 | 1.944 | 1.223 | 142.53 | 23.5 |
| 11.6 | 1.93 | 2.06 | 2.46 | 0.10 | -0.11 | -0.02 | 4.96 | 4.81 | 4.28 | -0.09 | 0.18 | 0.06 | 1.911 | 1.225 | 144.02 | 23.4 |
| 11.7 | 1.79 | 1.92 | 2.47 | 0.09 | -0.12 | 0.03 | 4.72 | 4.81 | 4.33 | 0.00 | 0.15 | 0.07 | 1.887 | 1.225 | 145.25 | 23.3 |
| 11.8 | 1.81 | 1.76 | 2.42 | 0.02 | -0.17 | -0.03 | 4.57 | 4.69 | 4.39 | 0.02 | 0.10 | 0.12 | 1.866 | 1.219 | 145.78 | 23.1 |
| 11.9 | 1.84 | 1.82 | 2.42 | 0.02 | -0.14 | -0.08 | 4.52 | 4.56 | 4.44 | -0.01 | 0.02 | 0.07 | 1.866 | 1.207 | 145.58 | 22.9 |
| 12.0 | 1.87 | 1.91 | 2.44 | 0.03 | -0.11 | -0.07 | 4.49 | 4.68 | 4.58 | 0.01 | 0.01 | 0.01 | 1.885 | 1.216 | 147.88 | 23.1 |
| 12.1 | 1.96 | 1.78 | 2.37 | 0.02 | -0.07 | -0.03 | 4.58 | 4.90 | 4.79 | 0.01 | 0.02 | -0.01 | 1.899 | 1.252 | 153.61 | 23.9 |
| 12.2 | 1.89 | 1.51 | 2.24 | 0.01 | -0.09 | 0.02 | 4.77 | 4.95 | 4.98 | 0.03 | 0.07 | 0.01 | 1.888 | 1.298 | 160.48 | 24.7 |
| 12.3 | 1.80 | 1.38 | 2.05 | 0.01 | -0.16 | 0.02 | 4.89 | 4.87 | 5.18 | 0.03 | 0.05 | 0.05 | 1.874 | 1.329 | 165.70 | 25.3 |
| 12.4 | 1.64 | 1.30 | 1.79 | -0.01 | -0.17 | 0.00 | 5.11 | 4.93 | 5.36 | 0.08 | -0.05 | 0.08 | 1.864 | 1.377 | 173.02 | 26.2 |
| 12.5 | 1.35 | 1.16 | 1.43 | -0.08 | -0.10 | -0.04 | 5.22 | 4.96 | 5.45 | 0.04 | -0.08 | 0.10 | 1.828 | 1.425 | 180.54 | 27.1 |
| 12.6 | 1.05 | 1.05 | 1.15 | -0.08 | -0.07 | -0.08 | 5.26 | 5.09 | 5.42 | -0.02 | -0.06 | 0.06 | 1.796 | 1.463 | 186.89 | 27.9 |
| 12.7 | 0.77 | 0.65 | 0.90 | -0.04 | -0.06 | -0.09 | 5.18 | 5.19 | 5.44 | -0.05 | -0.03 | 0.03 | 1.746 | 1.509 | 194.23 | 28.9 |
| 12.8 | 0.59 | 0.39 | 0.55 | 0.01 | -0.10 | -0.06 | 5.14 | 4.99 | 5.43 | -0.02 | -0.03 | 0.00 | 1.691 | 1.533 | 198.92 | 29.5 |
| 12.9 | 0.31 | 0.22 | 0.22 | -0.01 | -0.11 | -0.06 | 5.11 | 4.92 | 5.27 | 0.01 | -0.08 | 0.03 | 1.637 | 1.559 | 203.79 | 30.2 |
| 13.0 | 0.03 | 0.00 | 0.04 | -0.06 | -0.09 | -0.08 | 4.92 | 4.79 | 5.08 | -0.01 | -0.12 | 0.02 | 1.574 | 1.566 | 206.40 | 30.7 |
| 13.1 | -0.08 | -0.13 | -0.16 | -0.01 | -0.03 | -0.08 | 4.73 | 4.64 | 4.98 | -0.06 | -0.14 | -0.02 | 1.527 | 1.566 | 207.95 | 30.9 |
| 13.2 | -0.20 | -0.28 | -0.35 | 0.03 | 0.01 | -0.06 | 4.65 | 4.51 | 4.81 | 0.00 | -0.11 | -0.02 | 1.481 | 1.571 | 210.21 | 31.3 |
| 13.3 | -0.38 | -0.38 | -0.54 | -0.03 | 0.02 | -0.05 | 4.50 | 4.33 | 4.64 | 0.03 | -0.08 | -0.03 | 1.428 | 1.572 | 211.95 | 31.7 |
| 13.4 | -0.47 | -0.40 | -0.65 | -0.04 | 0.01 | -0.05 | 4.30 | 4.21 | 4.39 | -0.02 | -0.06 | -0.04 | 1.383 | 1.555 | 211.18 | 31.7 |
| 13.5 | -0.51 | -0.49 | -0.69 | -0.01 | 0.00 | -0.02 | 4.19 | 4.16 | 4.27 | -0.02 | -0.09 | -0.06 | 1.356 | 1.550 | 212.03 | 31.8 |
| 13.6 | -0.58 | -0.59 | -0.84 | -0.02 | 0.05 | 0.02 | 4.08 | 4.05 | 4.12 | -0.01 | -0.09 | -0.03 | 1.318 | 1.551 | 213.76 | 32.2 |
| 13.7 | -0.65 | -0.68 | -0.90 | -0.04 | 0.05 | 0.00 | 3.99 | 3.98 | 3.91 | -0.02 | -0.06 | -0.01 | 1.281 | 1.545 | 214.53 | 32.5 |
| 13.8 | -0.74 | -0.81 | -0.92 | 0.00 | 0.05 | 0.00 | 3.90 | 3.83 | 3.75 | -0.06 | -0.07 | 0.00 | 1.244 | 1.539 | 215.20 | 32.8 |
| 13.9 | -0.83 | -0.82 | -0.92 | 0.04 | 0.08 | -0.01 | 3.78 | 3.70 | 3.63 | -0.02 | -0.06 | 0.01 | 1.214 | 1.526 | 214.97 | 32.8 |
| 14.0 | -0.87 | -0.91 | -0.95 | 0.00 | 0.11 | -0.03 | 3.69 | 3.68 | 3.56 | 0.02 | 0.00 | 0.01 | 1.193 | 1.526 | 216.58 | 33.2 |
| 14.5 | -1.34 | -1.24 | -1.24 | -0.01 | -0.04 | 0.04 | 2.94 | 2.89 | 3.03 | -0.03 | -0.01 | 0.01 | 0.986 | 1.499 | 220.36 | 36.3 |
| 15.0 | -1.28 | -1.27 | -1.32 | 0.02 | 0.01 | -0.06 | 2.28 | 2.33 | 2.24 | 0.03 | -0.02 | -0.01 | 0.816 | 1.399 | 212.67 | 37.9 |
| 15.5 | -1.10 | -1.10 | -1.09 | 0.00 | 0.01 | 0.01 | 1.71 | 1.78 | 1.72 | 0.02 | 0.02 | -0.01 | 0.693 | 1.255 | 197.18 | 37.6 |
| 16.0 | -0.87 | -0.88 | -0.88 | -0.01 | -0.01 | 0.01 | 1.40 | 1.44 | 1.38 | -0.02 | -0.02 | -0.01 | 0.625 | 1.126 | 182.66 | 36.1 |
| 16.5 | -0.65 | -0.71 | -0.60 | -0.03 | 0.03 | 0.01 | 1.18 | 1.20 | 1.19 | 0.00 | -0.03 | -0.02 | 0.593 | 1.002 | 167.53 | 33.0 |
| 17.0 | -0.48 | -0.51 | -0.46 | -0.02 | 0.03 | 0.02 | 1.03 | 1.06 | 1.03 | 0.00 | 0.00 | 0.00 | 0.576 | 0.904 | 155.73 | 30.2 |
| 17.5 | -0.31 | -0.36 | -0.27 | -0.02 | 0.02 | 0.00 | 0.92 | 0.93 | 0.92 | 0.00 | 0.00 | 0.01 | 0.576 | 0.802 | 142.33 | 26.3 |
| 18.0 | -0.17 | -0.22 | -0.18 | -0.02 | 0.03 | -0.03 | 0.84 | 0.84 | 0.88 | -0.03 | 0.00 | 0.00 | 0.587 | 0.729 | 132.92 | 23.0 |
| 18.5 | -0.03 | -0.09 | -0.06 | -0.02 | 0.03 | 0.00 | 0.85 | 0.84 | 0.89 | 0.01 | 0.00 | -0.01 | 0.633 | 0.678 | 127.22 | 19.0 |
| 19.0 | -0.02 | -0.03 | -0.04 | 0.00 | 0.02 | 0.00 | 0.85 | 0.81 | 0.85 | -0.02 | 0.00 | 0.00 | 0.634 | 0.659 | 126.82 | 18.3 |
| 19.5 | 0.04 | -0.01 | -0.01 | -0.02 | 0.03 | 0.00 | 0.81 | 0.80 | 0.80 | 0.00 | 0.02 | 0.00 | 0.637 | 0.632 | 125.00 | 17.3 |
| 20.0 | 0.06 | 0.07 | 0.09 | 0.00 | 0.00 | 0.00 | 0.79 | 0.79 | 0.77 | -0.01 | 0.01 | -0.01 | 0.656 | 0.596 | 120.80 | 15.3 |
| 20.5 | 0.11 | 0.05 | 0.08 | -0.01 | 0.00 | -0.01 | 0.77 | 0.75 | 0.77 | -0.01 | 0.01 | 0.00 | 0.651 | 0.585 | 121.50 | 15.1 |
| 21.0 | 0.10 | 0.09 | 0.08 | 0.01 | 0.00 | 0.00 | 0.79 | 0.74 | 0.77 | -0.01 | 0.01 | 0.01 | 0.655 | 0.584 | 124.34 | 14.9 |
| 21.5 | 0.07 | 0.03 | 0.05 | 0.00 | 0.01 | 0.00 | 0.79 | 0.73 | 0.75 | -0.01 | 0.02 | 0.00 | 0.637 | 0.595 | 129.59 | 16.0 |
| 22.0 | 0.02 | 0.00 | 0.00 | 0.00 | -0.01 | 0.01 | 0.71 | 0.68 | 0.70 | -0.02 | 0.03 | -0.01 | 0.593 | 0.589 | 131.34 | 17.8 |
| 22.5 | 0.04 | 0.03 | 0.04 | 0.01 | -0.01 | -0.01 | 0.67 | 0.59 | 0.60 | -0.01 | 0.01 | 0.01 | 0.575 | 0.541 | 123.43 | 17.1 |
| 23.0 | -0.03 | 0.04 | 0.03 | 0.01 | -0.01 | -0.02 | 0.60 | 0.55 | 0.59 | 0.00 | -0.01 | -0.01 | 0.544 | 0.531 | 123.84 | 18.4 |

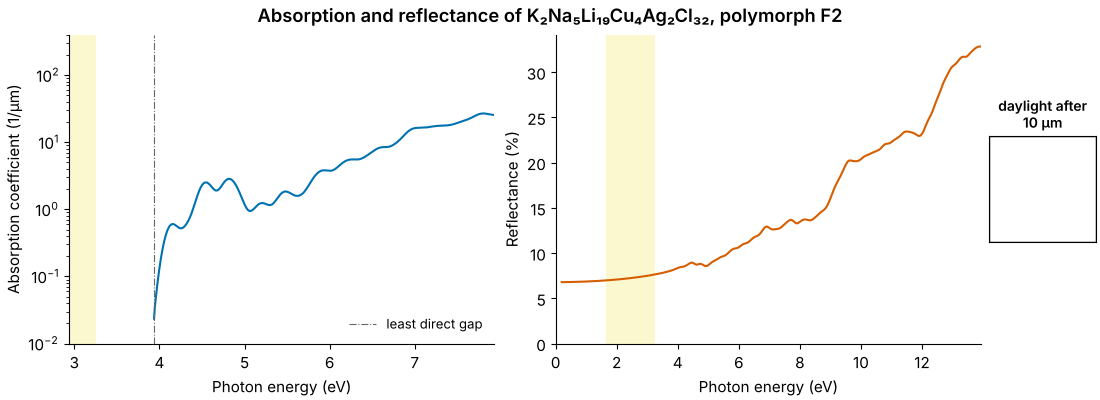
Ordering F2-210 (P1). The absorption coefficient of the mean permittivity (left), and the reflectance face on as a mean over polarisations, smoothed by 0.05 eV (middle), moved up by 1.44 eV to HSE06's gap. Yellow marks the visible range. The square is the colour of daylight after 10 µm of the crystal, with no loss to reflection.

Daylight that has passed 10 µm of the crystal has the CIELAB coordinates L* 100, a* 0, b* 0, which is colourless. With no shift it has L* 98, a* -25, b* 95, which is yellow. Daylight and the eye are the CIE's standards, D65 and the observer of 1931. Excitons, which are left out, absorb below the gap, and so could colour it.

These are the most prominent peaks of the mean ε₂ between bands below 14 eV, after smoothing by 0.1 eV. The shares are those of the transitions within 0.25 eV of each, by the shells on which they start and end.

| Energy (eV) | ε₂ | Largest shares |
| --- | --- | --- |
| 12.64 | 5.24 | Cl p → Cl p 21%, Cl p → K d 12% and Cl p → Li p 11% |

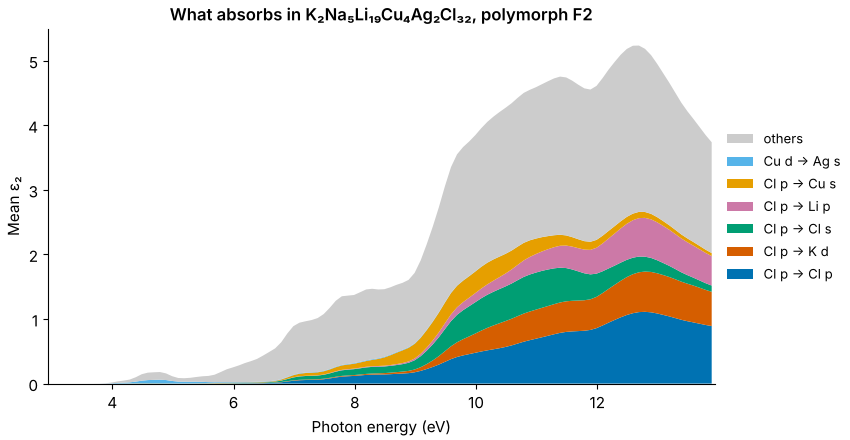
Ordering F2-210 (P1). The mean ε₂, moved up by 1.44 eV to HSE06's gap, smoothed by 0.1 eV and split by the shells on which its transitions start and end. The shares are those at the coarser mesh's points, by the states' weights in the atoms' spheres.

#### Energy loss and films

A fast electron loses energy in proportion to −Im(1/ε), which peaks at a plasmon, where ε₁ passes through zero. A peak at which ε₁ stays far from zero comes from transitions between bands, and the main plasmon can lie above the range shown. Local fields, which are left out, move such peaks, and transitions above 30 eV count here only by their static part. The curve is highest near the end of its range, and isn't reliable there, since local fields can damp such a rise strongly and the calculated bands are running out.

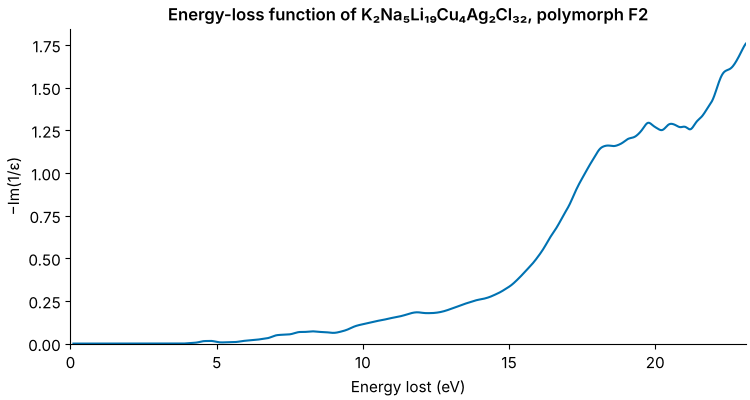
Ordering F2-210 (P1). The loss function of the mean permittivity, as fast electrons would see it at small angles, moved up by 1.44 eV to HSE06's gap, smoothed by 0.1 eV.

A free-standing film of thickness d passes the share |(1 − r²) e^(iδ) / (1 − r² e^(2iδ))|² of the light, with r = (√ε − 1)/(√ε + 1) and δ = 2π √ε d/λ. The table gives it in %, for the mean permittivity.

| Wavelength (nm) | 50 nm | 200 nm | 1000 nm |
| --- | --- | --- | --- |
| 193 | 67.6 | 23.2 | 0.2 |
| 248 | 77.8 | 75.4 | 25.6 |
| 355 | 73.1 | 100.0 | 100.0 |
| 405 | 74.8 | 83.8 | 79.5 |
| 486 | 78.4 | 75.6 | 93.0 |
| 589 | 82.7 | 91.9 | 94.7 |
| 656 | 85.0 | 99.2 | 85.8 |
| 1064 | 93.1 | 79.5 | 88.8 |
| 1550 | 96.5 | 76.7 | 89.9 |
| 2500 | 98.6 | 84.8 | 79.3 |

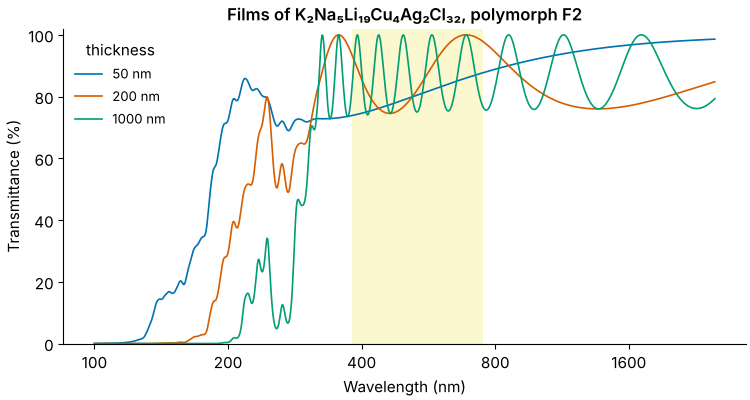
Ordering F2-210 (P1). The transmittance of free-standing films of fine grains, with their interference fringes, moved up by 1.44 eV to HSE06's gap. Yellow marks the visible range.

#### Refractive index

Under the gap the principal indices are the roots of the tensor's eigenvalues, and the birefringence is the greatest less the least. The lattice's part, which lowers the index in the infrared, is left out.

| Wavelength (nm) | Least | Middle | Greatest | Mean | Birefringence |
| --- | --- | --- | --- | --- | --- |
| 355 | 1.758 | 1.777 | 1.792 | 1.776 | 0.034 |
| 405 | 1.741 | 1.758 | 1.770 | 1.756 | 0.029 |
| 486 | 1.725 | 1.740 | 1.751 | 1.739 | 0.026 |
| 589 | 1.714 | 1.729 | 1.739 | 1.727 | 0.024 |
| 656 | 1.710 | 1.724 | 1.734 | 1.723 | 0.024 |
| 1064 | 1.699 | 1.713 | 1.722 | 1.711 | 0.022 |
| 1550 | 1.696 | 1.709 | 1.718 | 1.708 | 0.022 |
| 2500 | 1.694 | 1.708 | 1.716 | 1.706 | 0.022 |
| 5000 | 1.693 | 1.707 | 1.715 | 1.705 | 0.022 |

The Abbe number is (n₅₈₉ − 1)/(n₄₈₆ − n₆₅₆) = 0.7273/0.01611 = 45. Infrared phonons and excitons, which are missing, would both lower it.

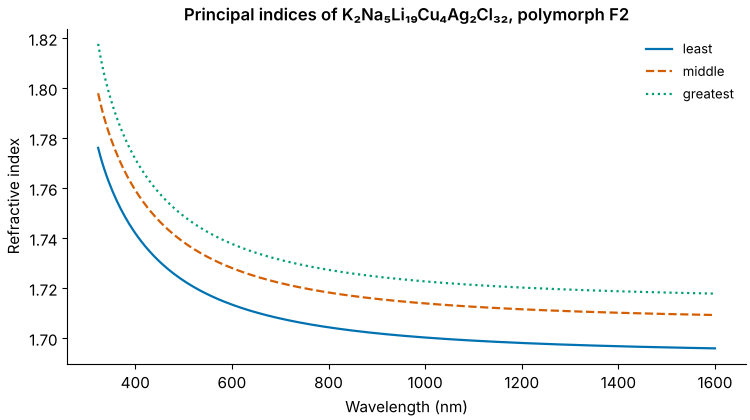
Ordering F2-210 (P1). The three principal refractive indices where the crystal doesn't absorb by direct transitions, moved up by 1.44 eV to HSE06's gap. The lattice's part is left out.

Up to 2.95 eV the mean permittivity fits Sellmeier's form n² = 1.8149 + 1.0915 λ²/(λ² − 0.02292), with λ in µm, and misses by 5.6e-05 as a root mean square. From it come the group index, n − λ dn/dλ, and the dispersion of the group velocity, λ³/(2πc²) d²n/dλ². The lattice's part, which turns the dispersion negative in the infrared, is left out.

| Wavelength (nm) | Index | Group index | Dispersion (fs²/mm) |
| --- | --- | --- | --- |
| 486 | 1.739 | 1.814 | 218 |
| 589 | 1.727 | 1.775 | 163 |
| 656 | 1.723 | 1.760 | 140 |
| 1064 | 1.711 | 1.725 | 78 |
| 1550 | 1.708 | 1.714 | 52 |
| 2500 | 1.706 | 1.708 | 32 |

#### Excitons

The band structure's run gave the edges' curvatures along x, y and z, as inverse masses in units of the free electron's: 0.063, 0.105, 0.000 for holes and 1.449, 2.026, 1.029 for electrons. Their means are 0.056 and 1.501, so the reduced mass is μ = 1/(0.056 + 1.501) = 0.642. With the electronic permittivity ε = 2.91, the hydrogen model binds an exciton by 13.606 eV × μ/ε² = 1034 meV, at a radius of 0.529 Å × ε/μ = 2.4 Å. That radius is under 8 Å, the least at which the model is trusted here, so the number only says that the exciton is tightly bound.

#### As a solar absorber

A film of thickness d with a mirror behind it absorbs the share 1 − exp(−2αd) of each energy in the standard spectrum AM1.5G (ASTM G173, 1000 W/m²), which gives its short-circuit current J. Its dark current is taken as the emission of a perfect absorber with its gap of 3.9365 eV, without spin–orbit coupling, at 300 K: J₀ = 2πq (kT)³ (x² + 2x + 2) exp(−x)/(h³c²) = 4.76e-60 mA/cm², with q the electron's charge and x the gap over kT. So a weak edge lowers the current, and isn't allowed to raise the open-circuit voltage, V = kT ln(J/J₀ + 1)/q. The efficiency is the greatest power on the diode's curve, J × V × the fill factor, over the sunlight's. All the sunlight above the gap would give 0.0 mA/cm² and 0.1%, which is Shockley and Queisser's limit. Defects, reflection and transport are left out.

| Thickness (nm) | J (mA/cm²) | Share of the light above the gap (%) | V (V) | Fill factor | Efficiency (%) |
| --- | --- | --- | --- | --- | --- |
| 50 | 0.00 | 1 | 3.311 | 0.955 | 0.0 |
| 100 | 0.00 | 2 | 3.328 | 0.955 | 0.0 |
| 200 | 0.00 | 5 | 3.346 | 0.955 | 0.0 |
| 500 | 0.00 | 11 | 3.368 | 0.955 | 0.0 |
| 1000 | 0.00 | 19 | 3.383 | 0.955 | 0.0 |
| 2000 | 0.01 | 33 | 3.397 | 0.956 | 0.0 |
| 5000 | 0.01 | 57 | 3.411 | 0.956 | 0.0 |

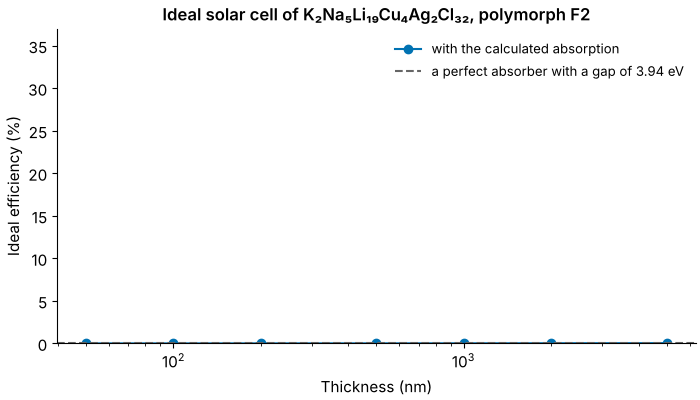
Ordering F2-210 (P1). An ideal solar cell's efficiency against the film's thickness, with two passes of the light and a perfect absorber's dark current.

#### Error bars

Each value was found again from the coarser mesh's spectrum, and with the gap raised by its own error bar. Its error bar is the root of the sum of the two changes' squares. That covers the sampling of the Brillouin zone alone. The last column has each value with r²SCAN+rVV10's own gap, and so shows how much it hangs on the functional. Neither covers excitons, local fields or the lattice's motion.

|  | Finer mesh | Coarser mesh | Gap raised by its error bar | ± | With no shift |
| --- | --- | --- | --- | --- | --- |
| Mean electronic permittivity after the shift | 2.906 | 2.910 | 2.906 | 0.003 | 3.189 |
| Least principal permittivity | 2.867 | 2.868 | 2.867 | 0.001 | 3.137 |
| Greatest principal permittivity | 2.940 | 2.942 | 2.940 | 0.002 | 3.234 |
| Mean index at 589 nm | 1.7273 | 1.7284 | 1.7273 | 0.0011 | 1.8256 |
| Birefringence at 589 nm without local fields | 0.0244 | 0.0248 | 0.0244 | 0.0004 | 0.0367 |
| Abbe number | 45.1 | 44.9 | 45.1 | 0.2 | – |
| Energy at which absorption first reaches 1 per µm (eV) | 4.394 | 4.174 | 4.394 | 0.220 | 3.003 |
| Absorption 0.5 eV above the least direct gap (1/µm) | 1.47 | 0.99 | 1.47 | 0.48 | 0.97 |
| Absorption 1 eV above the least direct gap (1/µm) | 1.84 | 2.69 | 1.84 | 0.85 | 1.28 |
| Ideal solar efficiency of a 500 nm film (%) | 0.01 | 0.00 | 0.01 | 0.00 | 4.88 |
| Ideal solar efficiency of a 2 µm film (%) | 0.02 | 0.00 | 0.02 | 0.01 | 9.14 |
| Solar limit of a perfect absorber with the same gap (%) | 0.06 | 0.06 | 0.06 | 0.00 | 12.57 |
| Reflectance at 589 nm (%) | 7.11 | 7.13 | 7.11 | 0.02 | 8.54 |

The error bar of HSE06's gaps is the 0.0005 eV between its two meshes, and covers the mesh alone.

### Ordering F2-1 (P1)

#### Set-up

The cell has 64 atoms, and these vectors in Å, which fix the axes x, y and z and all fractional coordinates: a₁ = (9.7288, 0.0019, -0.0208); a₂ = (2.6911, 9.9886, -0.0018); a₃ = (2.6014, 4.4686, 12.2816). The ground state is that of r²SCAN+rVV10 in VASP, at 600 eV on a 2×2×2 mesh, with 416 valence electrons.

```
       N       E                     dE             d eps       ncg     rms          rms(c)
DAV:   1    -0.489743928689E+03   -0.48974E+03   -0.12698E+01  5200   0.131E+01    0.760E+00
DAV:   2    -0.489592176990E+03    0.15175E+00   -0.38048E+00  5896   0.141E+01    0.479E+00
DAV:   3    -0.489603719337E+03   -0.11542E-01   -0.88604E-01  7040   0.446E+00    0.324E+00
DAV:   4    -0.489607704611E+03   -0.39853E-02   -0.11725E-01  6744   0.212E+00    0.131E+00
DAV:   5    -0.489605900899E+03    0.18037E-02   -0.74846E-02  7024   0.140E+00    0.513E-01
DAV:   6    -0.489605981297E+03   -0.80398E-04   -0.22836E-02  7152   0.624E-01    0.308E-01
DAV:   7    -0.489605602847E+03    0.37845E-03   -0.31185E-03  7288   0.237E-01    0.252E-01
DAV:   8    -0.489605158989E+03    0.44386E-03   -0.13646E-03  6832   0.169E-01    0.996E-02
DAV:   9    -0.489605013677E+03    0.14531E-03   -0.37924E-04  5304   0.111E-01    0.628E-02
DAV:  10    -0.489604963086E+03    0.50591E-04   -0.16521E-04  4952   0.551E-02    0.484E-02
DAV:  11    -0.489604933445E+03    0.29641E-04   -0.18651E-04  6144   0.567E-02    0.230E-02
DAV:  12    -0.489604922164E+03    0.11281E-04   -0.61195E-05  4208   0.359E-02
   1 F= -.48960492E+03 E0= -.48960492E+03  d E =-.923578E-62
```

Its density was then held while many empty bands were found on other meshes. ε₂ is the sum of the squared dipoles of all the vertical transitions at each energy, broadened by Gaussians of 0.1 eV, since tetrahedra need too much memory in so large a cell. This treats electrons and holes as independent, so it has no excitons, no local fields and no transitions that need a phonon. These are the optical run's main settings.

```
ENCUT = 600
NBANDS = 538
ISMEAR = 0
SIGMA = 0.1
METAGGA = R2SCAN
LUSE_VDW = True
BPARAM = 11.95
CPARAM = 0.0093
ICHARG = 11
LOPTICS = True
OMEGAMAX = 120
NEDOS = 12001
CSHIFT = 1e-06
```

#### Convergence

On the 2×2×1 mesh VASP's real part begins with the static tensor:

```
  frequency dependent      REAL DIELECTRIC FUNCTION (independent particle, no local field effects) density-density
     E(ev)        X           Y           Z
    0.000000    3.136961    3.221964    3.178667
```

On the 3×3×2 mesh VASP's real part begins with the static tensor:

```
  frequency dependent      REAL DIELECTRIC FUNCTION (independent particle, no local field effects) density-density
     E(ev)        X           Y           Z
    0.000000    3.134827    3.218498    3.165337
```

| Mesh | Distinct points | Bands | Complete to (eV) | Least direct gap (eV) | ε₁(0) along x | Along y | Along z | Mean |
| --- | --- | --- | --- | --- | --- | --- | --- | --- |
| 2×2×1 | 4 | 544 | 21.49 | 2.408 | 3.137 | 3.222 | 3.179 | 3.179 |
| 3×3×2 | 10 | 544 | 21.51 | 2.408 | 3.135 | 3.218 | 3.165 | 3.173 |

A run is complete up to its top band's lowest level, measured from the valence top. VASP rounds the number of bands up to suit its processors, so two meshes can have unlike numbers. The finer mesh is the one used from here on. As a check, the static limit was also summed directly from the dipoles at the mesh's points, as ε = 1 + (8π e²/V) Σ w r²/ΔE, where r² is the squared dipole as a mean over x, y and z, with e² = 14.400 eV Å, V = 1193.80 Å³ and w each point's weight with its spins. That gives 3.173, against 3.173 from VASP. Up to 19 eV, where both runs are complete, this sum is 3.076 on the coarser mesh and 3.069 on the finer. The table shows how this sum and the oscillator strengths build up with the transitions' energy.

| Up to (eV) | ε₁(0) so far | Electrons' worth of strength |
| --- | --- | --- |
| 3 | 1.002 | 0.01 |
| 4 | 1.020 | 0.21 |
| 5 | 1.057 | 0.88 |
| 6 | 1.153 | 3.47 |
| 7 | 1.264 | 7.53 |
| 8 | 1.422 | 15.40 |
| 9 | 1.712 | 33.66 |
| 10 | 2.010 | 56.95 |
| 12 | 2.572 | 115.70 |
| 14 | 2.869 | 158.13 |
| 16 | 2.977 | 178.88 |
| 18 | 3.042 | 195.20 |
| 20 | 3.095 | 211.61 |
| 22 | 3.133 | 226.15 |
| 24 | 3.154 | 235.39 |
| 26 | 3.163 | 240.34 |
| 28 | 3.165 | 241.47 |
| 30 | 3.166 | 242.14 |
| all | 3.173 | 257.00 |

A complete set of bands would give about the cell's 416 electrons, so 159 are missing, all in transitions above 21.51 eV. One electron's strength at the energy ΔE adds (4π e² ħ²/mV)/ΔE² = 1.16 eV²/ΔE² to the static permittivity. So the permittivity here is too low, by at most 159 × 1.16/21.51² = 0.40, and by less as far as those transitions lie higher.

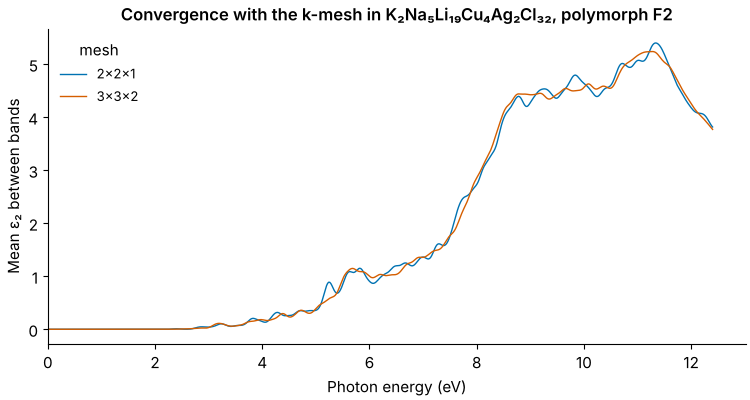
Ordering F2-1 (P1). The mean ε₂ of transitions between bands on each k-mesh, as calculated, with no shift and no further smoothing.

#### The gap

The band edges were sought on the finer mesh and in a further run at the held density, at Γ and at the band edges' own points. These are VASP's levels in eV round the gap, where the edges and the least direct gap lie.

```
 k-point     2 :       0.0000    0.0000    0.5000
  band No.  band energies     occupation
    207       2.7766      2.00000
    208       3.1878      2.00000
    209       5.7063      0.00000
    210       6.6990      0.00000
 k-point     1 :       0.0000    0.0000    0.0000
  band No.  band energies     occupation
    207       2.7767      2.00000
    208       3.1872      2.00000
    209       5.5956      0.00000
    210       6.6985      0.00000
```

So r²SCAN+rVV10 has the valence top at (0, 0, 0.5) and the conduction bottom at Γ, and its gap is 5.5956 − 3.1878 = 2.408 eV. The least direct gap is 2.408 eV, at Γ.

A semilocal functional tends to make gaps too narrow, so the levels were calculated again in the hybrid HSE06. A gap needs fewer k-points than a spectrum does. It was run at 500 eV on a 2×2×2 mesh, with the band edges' own points added at no weight where the mesh lacks them. r²SCAN was run first with the same settings and no rVV10, to give the starting orbitals and a gap to compare with.

```
 k-point     5 :       0.0000    0.0000    0.5000
  band No.  band energies     occupation
    207       2.8045      2.00000
    208       3.2162      2.00000
    209       5.7609      0.00000
    210       6.7408      0.00000
 k-point     1 :       0.0000    0.0000    0.0000
  band No.  band energies     occupation
    207       2.8046      2.00000
    208       3.2156      2.00000
    209       5.6545      0.00000
    210       6.7400      0.00000
```

Its gap is 5.6545 − 3.2162 = 2.438 eV, and its least direct gap among these few points 2.439 eV. The hybrid then took these settings and cycles.

```
ENCUT = 500
NBANDS = 224
GGA = PE
LHFCALC = True
HFSCREEN = 0.20787
PRECFOCK = Fast
```

```
       N       E                     dE             d eps       ncg     rms          rms(c)
DAV:   1    -0.288925139397E+03   -0.28893E+03   -0.53021E+00  5472   0.138E+01    0.443E+00
DAV:   2    -0.288998813365E+03   -0.73674E-01   -0.93662E-01  5248   0.519E+00    0.469E+00
DAV:   3    -0.288999399091E+03   -0.58573E-03   -0.11236E-01  5552   0.152E+00    0.378E+00
DAV:   4    -0.288996333632E+03    0.30655E-02   -0.15202E-02  4592   0.690E-01    0.288E+00
DAV:   5    -0.288994960152E+03    0.13735E-02   -0.32797E-03  3312   0.380E-01    0.218E+00
DAV:   6    -0.288994365694E+03    0.59446E-03   -0.23241E-03  2768   0.202E-01    0.164E+00
DAV:   7    -0.288994035924E+03    0.32977E-03   -0.55478E-04  2176   0.124E-01
   1 F= -.28899404E+03 E0= -.28899404E+03  d E =-.259624E-26
```

These are its levels at every point that was run.

```
 k-point     1 :       0.0000    0.0000    0.0000
  band No.  band energies     occupation
    207       1.6140      2.00000
    208       2.0629      2.00000
    209       5.8602      0.00000
    210       7.0553      0.00000
 k-point     2 :       0.5000    0.0000    0.0000
  band No.  band energies     occupation
    207       1.6170      2.00000
    208       2.0596      2.00000
    209       6.2688      0.00000
    210       6.6318      0.00000
 k-point     3 :       0.0000    0.5000    0.0000
  band No.  band energies     occupation
    207       1.6611      2.00000
    208       1.9255      2.00000
    209       6.2665      0.00000
    210       6.9052      0.00000
 k-point     4 :       0.5000    0.5000    0.0000
  band No.  band energies     occupation
    207       1.6531      2.00000
    208       1.9318      2.00000
    209       6.3901      0.00000
    210       6.9615      0.00000
 k-point     5 :       0.0000    0.0000    0.5000
  band No.  band energies     occupation
    207       1.6178      2.00000
    208       2.0632      2.00000
    209       5.9932      0.00000
    210       7.0522      0.00000
 k-point     6 :       0.5000    0.0000    0.5000
  band No.  band energies     occupation
    207       1.6309      2.00000
    208       2.0589      2.00000
    209       6.3060      0.00000
    210       6.6822      0.00000
 k-point     7 :       0.0000    0.5000    0.5000
  band No.  band energies     occupation
    207       1.6573      2.00000
    208       1.9250      2.00000
    209       6.2804      0.00000
    210       6.9252      0.00000
 k-point     8 :       0.5000    0.5000    0.5000
  band No.  band energies     occupation
    207       1.6565      2.00000
    208       1.9304      2.00000
    209       6.3646      0.00000
    210       6.9616      0.00000
```

The valence top lies at (0, 0, 0.5) and the conduction bottom at Γ, so the gap is 5.8602 − 2.0632 = 3.797 eV. Among these points the least direct gap is 3.797 eV, at Γ. At the same settings the hybrid thus changes the gap by +1.359 eV. Those settings, with no rVV10, a lower cutoff and fewer points, take the gap from r²SCAN+rVV10's 2.408 to 2.438 eV, which no error bar here covers. Against the gap of the spectrum's own bands, HSE06's lies 3.7970 − 2.4078 = 1.3892 eV higher. Moving all their empty levels up by that puts their least direct gap at 2.408 + 1.389 = 3.80 eV.

For an error bar both were run again on a 2×2×1 mesh. First r²SCAN, then HSE06:

```
 k-point     5 :       0.0000    0.0000    0.5000
  band No.  band energies     occupation
    207       2.8040      2.00000
    208       3.2158      2.00000
    209       5.7607      0.00000
    210       6.7406      0.00000
 k-point     1 :       0.0000    0.0000    0.0000
  band No.  band energies     occupation
    207       2.8041      2.00000
    208       3.2152      2.00000
    209       5.6543      0.00000
    210       6.7398      0.00000
```

```
 k-point     5 :       0.0000    0.0000    0.5000
  band No.  band energies     occupation
    207       1.6176      2.00000
    208       2.0631      2.00000
    209       5.9930      0.00000
    210       7.0519      0.00000
 k-point     1 :       0.0000    0.0000    0.0000
  band No.  band energies     occupation
    207       1.6135      2.00000
    208       2.0625      2.00000
    209       5.8606      0.00000
    210       7.0552      0.00000
```

Here the gaps are 5.6543 − 3.2158 = 2.438 eV and 5.8606 − 2.0631 = 3.797 eV, so the hybrid's change is +1.359 eV. HSE06's gaps on the two meshes differ by |3.7970 − 3.7975| = 0.0005 eV.

Spin–orbit coupling was left out, since no p, d or f shell of arsenic or a heavier element makes up 5% of either band edge.

#### Which transitions are allowed

A transition's oscillator strength along an axis is f = ΔE |r|² / (ħ²/2m), with r the dipole between its two states, read from VASP's file WAVEDER. It is added up over degenerate levels, for one spin. ħ²/2m is 3.810 eV Å². Here and below, physical constants are CODATA's. V1 is the highest filled band and C1 the lowest empty one. Here a transition counts as allowed if f reaches 0.05 along some axis, as forbidden if it stays under 0.001, and as weak in between. These are the lowest at the points of the further run, among those from at most the 11 highest filled bands to at most the 7 lowest empty ones, with r²SCAN+rVV10's own energies.

At Γ:

| ΔE (eV) | From | To | r² along x, y, z (Å²) | f along x | f along y | f along z | Kind |
| --- | --- | --- | --- | --- | --- | --- | --- |
| 2.408 | V1 (Cu d 86%) | C1 (Cl s 27%, Ag s 21%, Cl p 16% and Cu s 13%) | 0.0178, 0.0012, 0.0017 | 0.0112 | 0.0008 | 0.0011 | weak |
| 2.819 | V2 (Cu d 91%) | C1 (Cl s 27%, Ag s 21%, Cl p 16% and Cu s 13%) | 0.0081, 0.0028, 0.0050 | 0.0060 | 0.0021 | 0.0037 | weak |
| 2.844 | V3 (Cu d 88%) | C1 (Cl s 27%, Ag s 21%, Cl p 16% and Cu s 13%) | 0.0058, 0.0039, 0.0327 | 0.0043 | 0.0029 | 0.0244 | weak |
| 2.903 | V4 (Cu d 94%) | C1 (Cl s 27%, Ag s 21%, Cl p 16% and Cu s 13%) | 0.0040, 0.0003, 0.0060 | 0.0031 | 0.0002 | 0.0045 | weak |
| 2.938 | V5 (Cu d 91%) | C1 (Cl s 27%, Ag s 21%, Cl p 16% and Cu s 13%) | 0.0004, 0.0173, 0.0060 | 0.0003 | 0.0134 | 0.0046 | weak |
| 3.053 | V6 (Cu d 94%) | C1 (Cl s 27%, Ag s 21%, Cl p 16% and Cu s 13%) | 0.0226, 0.0346, 0.0003 | 0.0181 | 0.0277 | 0.0003 | weak |
| 3.115 | V7 (Cu d 93%) | C1 (Cl s 27%, Ag s 21%, Cl p 16% and Cu s 13%) | 0.0073, 0.0005, 0.0005 | 0.0060 | 0.0004 | 0.0004 | weak |
| 3.150 | V8 (Cu d 93%) | C1 (Cl s 27%, Ag s 21%, Cl p 16% and Cu s 13%) | 0.0001, 0.0016, 0.0039 | 0.0001 | 0.0013 | 0.0032 | weak |
| 3.189 | V9 (Cu d 95%) | C1 (Cl s 27%, Ag s 21%, Cl p 16% and Cu s 13%) | 0.0007, 0.0001, 0.0000 | 0.0006 | 0.0001 | 0.0000 | forbidden |
| 3.216 | V10 (Cu d 94%) | C1 (Cl s 27%, Ag s 21%, Cl p 16% and Cu s 13%) | 0.0008, 0.0149, 0.0046 | 0.0007 | 0.0126 | 0.0039 | weak |
| 3.224 | V11 (Cu d 96%) | C1 (Cl s 27%, Ag s 21%, Cl p 16% and Cu s 13%) | 0.0006, 0.0056, 0.0025 | 0.0005 | 0.0048 | 0.0021 | weak |
| 3.511 | V1 (Cu d 86%) | C2 (Ag s 50%, Cl p 26% and Cl s 10%) | 0.0100, 0.0025, 0.0000 | 0.0092 | 0.0023 | 0.0000 | weak |

At (0, 0, 0.5):

| ΔE (eV) | From | To | r² along x, y, z (Å²) | f along x | f along y | f along z | Kind |
| --- | --- | --- | --- | --- | --- | --- | --- |
| 2.518 | V1 (Cu d 86%) | C1 (Cl s 23%, Ag s 23%, Cl p 22% and Cu s 12%) | 0.0155, 0.0019, 0.0030 | 0.0102 | 0.0013 | 0.0020 | weak |
| 2.930 | V2 (Cu d 90%) | C1 (Cl s 23%, Ag s 23%, Cl p 22% and Cu s 12%) | 0.0118, 0.0010, 0.0008 | 0.0091 | 0.0008 | 0.0006 | weak |
| 2.951 | V3 (Cu d 89%) | C1 (Cl s 23%, Ag s 23%, Cl p 22% and Cu s 12%) | 0.0016, 0.0043, 0.0117 | 0.0012 | 0.0034 | 0.0091 | weak |
| 3.014 | V4 (Cu d 93%) | C1 (Cl s 23%, Ag s 23%, Cl p 22% and Cu s 12%) | 0.0031, 0.0007, 0.0010 | 0.0024 | 0.0006 | 0.0008 | weak |
| 3.058 | V5 (Cu d 91%) | C1 (Cl s 23%, Ag s 23%, Cl p 22% and Cu s 12%) | 0.0019, 0.0174, 0.0011 | 0.0015 | 0.0139 | 0.0009 | weak |
| 3.166 | V6 (Cu d 94%) | C1 (Cl s 23%, Ag s 23%, Cl p 22% and Cu s 12%) | 0.0188, 0.0274, 0.0000 | 0.0156 | 0.0228 | 0.0000 | weak |
| 3.225 | V7 (Cu d 93%) | C1 (Cl s 23%, Ag s 23%, Cl p 22% and Cu s 12%) | 0.0057, 0.0003, 0.0004 | 0.0048 | 0.0003 | 0.0003 | weak |
| 3.258 | V8 (Cu d 93%) | C1 (Cl s 23%, Ag s 23%, Cl p 22% and Cu s 12%) | 0.0001, 0.0007, 0.0035 | 0.0001 | 0.0006 | 0.0030 | weak |
| 3.301 | V9 (Cu d 95%) | C1 (Cl s 23%, Ag s 23%, Cl p 22% and Cu s 12%) | 0.0004, 0.0004, 0.0003 | 0.0004 | 0.0003 | 0.0002 | forbidden |
| 3.326 | V10 (Cu d 95%) | C1 (Cl s 23%, Ag s 23%, Cl p 22% and Cu s 12%) | 0.0008, 0.0085, 0.0022 | 0.0007 | 0.0074 | 0.0019 | weak |
| 3.336 | V11 (Cu d 96%) | C1 (Cl s 23%, Ag s 23%, Cl p 22% and Cu s 12%) | 0.0004, 0.0050, 0.0036 | 0.0003 | 0.0043 | 0.0031 | weak |
| 3.511 | V1 (Cu d 86%) | C2 (Ag s 49%, Cl p 26% and Cl s 11%) | 0.0067, 0.0029, 0.0002 | 0.0062 | 0.0026 | 0.0002 | weak |

The lowest transition, at Γ, goes from Cu d 86% to Cl s 27%, Ag s 21%, Cl p 16% and Cu s 13%. It is weak, with f = 0.011 along x. None of the transitions listed is allowed.

#### The spectrum

These are rows of VASP's imaginary part, every 0.1 eV and then every 0.5, on the 3×3×2 mesh, from just under the gap, before any shift.

```
  frequency dependent IMAGINARY DIELECTRIC FUNCTION (independent particle, no local field effects) density-density
     E(ev)      X         Y         Z
    2.200000    0.000070    0.000005    0.000007
    2.300000    0.001683    0.000119    0.000162
    2.400000    0.006427    0.000511    0.000718
    2.500000    0.007894    0.001001    0.001209
    2.600000    0.013215    0.002996    0.002266
    2.700000    0.026861    0.005931    0.007936
    2.800000    0.037802    0.006757    0.018246
    2.900000    0.034443    0.012052    0.020719
    3.000000    0.028398    0.038424    0.031959
    3.100000    0.060105    0.110305    0.081228
    3.200000    0.080605    0.155801    0.094158
    3.300000    0.085571    0.121512    0.062069
    3.400000    0.069748    0.073518    0.033953
    3.500000    0.068172    0.076690    0.043183
    3.600000    0.081679    0.108725    0.054654
    3.700000    0.093515    0.219273    0.063050
    3.800000    0.077855    0.301951    0.066572
    3.900000    0.070185    0.353797    0.067568
    4.000000    0.088106    0.381756    0.073144
    4.100000    0.114221    0.297067    0.092706
    4.200000    0.121824    0.326208    0.113518
    4.300000    0.151812    0.408448    0.173567
    4.400000    0.195300    0.509199    0.183431
    4.500000    0.175513    0.366972    0.154904
    4.600000    0.250126    0.373105    0.181652
    4.700000    0.373955    0.485313    0.192763
    4.800000    0.292748    0.508503    0.196698
    4.900000    0.202814    0.486480    0.230799
    5.000000    0.246498    0.558656    0.358015
    5.100000    0.348380    0.504051    0.581837
    5.200000    0.498162    0.460723    0.670101
    5.300000    0.653508    0.527291    0.634441
    5.400000    0.814527    0.569370    0.728094
    5.500000    1.073658    0.751139    1.026717
    5.600000    1.162959    0.916250    1.208737
    5.700000    1.109416    0.969073    1.354442
    5.800000    0.984134    0.961390    1.323967
    5.900000    0.971478    0.976801    1.280587
    6.000000    0.920696    0.968154    1.121887
    6.100000    0.953283    0.968792    1.028429
    6.200000    0.998433    1.043159    1.047225
    6.300000    0.957055    1.082305    0.999798
    6.400000    0.952277    1.181589    0.950802
    6.500000    0.927455    1.139403    1.034897
    6.600000    0.977284    1.144682    1.217074
    6.700000    1.037514    1.232077    1.405620
    6.800000    1.055743    1.232182    1.527325
    6.900000    1.067518    1.247774    1.755096
    7.000000    1.092896    1.308795    1.661554
    7.100000    1.187250    1.414625    1.620050
    7.200000    1.263614    1.517794    1.663641
    7.300000    1.321521    1.487977    1.702928
    7.400000    1.431430    1.581658    1.840064
    7.500000    1.610830    1.821893    1.861063
    7.600000    1.830182    1.933241    1.891140
    7.700000    2.066136    2.126185    2.195609
    7.800000    2.258202    2.347068    2.475875
    7.900000    2.482441    2.703804    2.700811
    8.000000    2.703234    2.925581    2.929569
    8.100000    2.903761    3.119396    3.107105
    8.200000    3.063364    3.409934    3.278761
    8.300000    3.353172    3.607563    3.491271
    8.400000    3.666909    4.005258    3.717805
    8.500000    3.911152    4.455591    3.867628
    8.600000    3.997821    4.654948    4.068270
    8.700000    4.080694    4.697466    4.332284
    8.800000    4.243416    4.589109    4.450976
    8.900000    4.282553    4.712456    4.336917
    9.000000    4.336612    4.715311    4.244095
    9.100000    4.463143    4.616634    4.224742
    9.200000    4.484596    4.701262    4.125476
    9.300000    4.421103    4.655288    4.009986
    9.400000    4.436484    4.505940    4.128929
    9.500000    4.607530    4.494162    4.203498
    9.600000    4.698537    4.667193    4.197598
    9.700000    4.766816    4.708945    4.098995
    9.800000    4.807078    4.659879    4.016925
    9.900000    4.887656    4.718911    3.917160
   10.000000    4.940807    4.751247    4.001908
   10.100000    4.951448    4.805429    4.114937
   10.200000    4.708930    4.718977    4.167606
   10.300000    4.627137    4.847018    4.206194
   10.400000    4.596872    4.805762    4.331572
   10.500000    4.480699    4.639849    4.529274
   10.600000    4.530850    4.803119    4.746286
   10.700000    4.698874    5.042558    4.979660
   10.800000    4.913055    4.999644    5.131571
   10.900000    5.014829    4.956325    5.233172
   11.000000    5.066371    4.931780    5.459367
   11.100000    5.152531    4.975337    5.534365
   11.200000    5.208862    4.986391    5.526982
   11.300000    5.119900    5.033092    5.559530
   11.400000    4.984398    4.958751    5.513386
   11.500000    4.912464    4.795590    5.377202
   11.600000    4.851378    4.724805    5.269105
   11.700000    4.759012    4.518676    5.063928
   11.800000    4.651802    4.419949    4.695582
   11.900000    4.456049    4.351038    4.444239
   12.000000    4.289291    4.225412    4.249570
   12.100000    4.171659    4.107909    4.045772
   12.200000    4.119629    3.938536    3.963908
   12.300000    4.004749    3.777540    3.888627
   12.400000    3.921519    3.629125    3.743849
   12.500000    3.795105    3.584119    3.640804
   13.000000    2.951993    2.991596    3.040538
   13.500000    2.361155    2.286701    2.337870
   14.000000    1.828393    1.839907    1.789101
   14.500000    1.432267    1.416562    1.455843
   15.000000    1.186054    1.230775    1.171653
   15.500000    1.066307    1.074853    1.012807
   16.000000    1.012096    0.969244    0.935577
   16.500000    0.911506    0.898865    0.890758
   17.000000    0.860523    0.835879    0.921595
   17.500000    0.847276    0.819787    0.889723
   18.000000    0.806038    0.817775    0.807306
   18.500000    0.797212    0.754656    0.756351
   19.000000    0.783076    0.792908    0.800994
   19.500000    0.789215    0.766674    0.807911
   20.000000    0.792395    0.757960    0.724934
   20.500000    0.719211    0.669296    0.674094
   21.000000    0.629960    0.598224    0.575511
   21.500000    0.598557    0.552658    0.574734
```

Every transition under 30 eV was moved up by the 1.389 eV that brings the gap to HSE06's, with its dipole kept, and ε₁ was found again. That takes the mean static permittivity from 3.17 to 2.90, with principal values from 2.86 to 2.94.

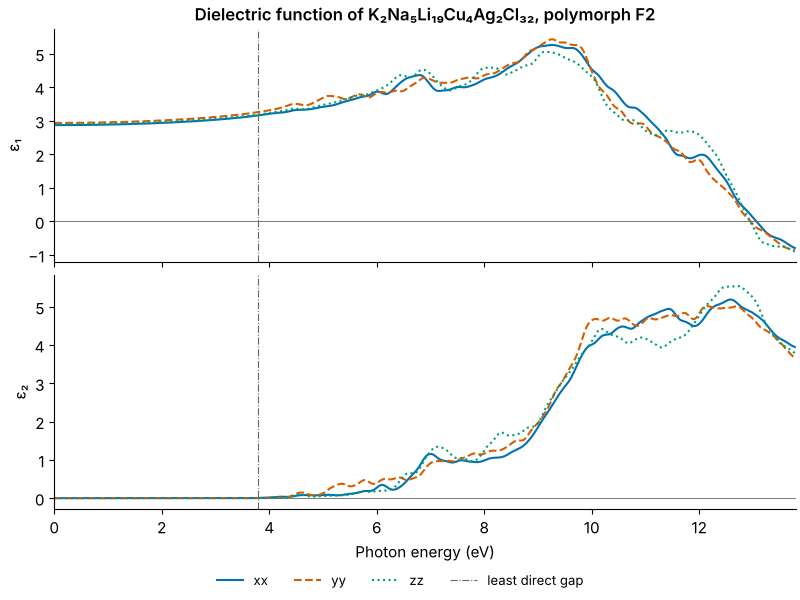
Ordering F2-1 (P1). The real (top) and imaginary (bottom) diagonal parts of the dielectric tensor from independent transitions in r²SCAN+rVV10, moved up by 1.39 eV to HSE06's gap, smoothed by 0.05 eV.

The table gives the tensor that results, in the axes above, each value as a mean over 0.02 eV. The complex index is n + ik = √ε, the absorption coefficient is α = 4πk/λ, and the reflectance face on is |(√ε − 1)/(√ε + 1)|². In the table n, k and α are those of the mean of the tensor's diagonal, and R is the mean over its three principal polarisations.

| Energy (eV) | ε₁ xx | ε₁ yy | ε₁ zz | ε₁ xy | ε₁ xz | ε₁ yz | ε₂ xx | ε₂ yy | ε₂ zz | ε₂ xy | ε₂ xz | ε₂ yz | n | k | α (1/µm) | R (%) |
| --- | --- | --- | --- | --- | --- | --- | --- | --- | --- | --- | --- | --- | --- | --- | --- | --- |
| 0.0 | 2.87 | 2.94 | 2.90 | 0.02 | -0.01 | 0.01 | 0.00 | 0.00 | 0.00 | 0.00 | 0.00 | 0.00 | 1.704 | 0.000 | 0.00 | 6.8 |
| 0.5 | 2.88 | 2.94 | 2.90 | 0.02 | -0.01 | 0.01 | 0.00 | 0.00 | 0.00 | 0.00 | 0.00 | 0.00 | 1.705 | 0.000 | 0.00 | 6.8 |
| 1.0 | 2.89 | 2.96 | 2.91 | 0.02 | -0.01 | 0.01 | 0.00 | 0.00 | 0.00 | 0.00 | 0.00 | 0.00 | 1.708 | 0.000 | 0.00 | 6.8 |
| 1.5 | 2.91 | 2.98 | 2.93 | 0.02 | -0.02 | 0.01 | 0.00 | 0.00 | 0.00 | 0.00 | 0.00 | 0.00 | 1.715 | 0.000 | 0.00 | 6.9 |
| 2.0 | 2.94 | 3.01 | 2.96 | 0.02 | -0.02 | 0.01 | 0.00 | 0.00 | 0.00 | 0.00 | 0.00 | 0.00 | 1.724 | 0.000 | 0.00 | 7.1 |
| 2.5 | 2.98 | 3.06 | 3.01 | 0.02 | -0.02 | 0.01 | 0.00 | 0.00 | 0.00 | 0.00 | 0.00 | 0.00 | 1.736 | 0.000 | 0.00 | 7.2 |
| 2.8 | 3.01 | 3.09 | 3.04 | 0.02 | -0.02 | 0.01 | 0.00 | 0.00 | 0.00 | 0.00 | 0.00 | 0.00 | 1.745 | 0.000 | 0.00 | 7.4 |
| 2.9 | 3.02 | 3.10 | 3.05 | 0.03 | -0.02 | 0.01 | 0.00 | 0.00 | 0.00 | 0.00 | 0.00 | 0.00 | 1.748 | 0.000 | 0.00 | 7.4 |
| 3.0 | 3.03 | 3.12 | 3.06 | 0.03 | -0.02 | 0.01 | 0.00 | 0.00 | 0.00 | 0.00 | 0.00 | 0.00 | 1.752 | 0.000 | 0.00 | 7.5 |
| 3.1 | 3.04 | 3.13 | 3.07 | 0.03 | -0.02 | 0.01 | 0.00 | 0.00 | 0.00 | 0.00 | 0.00 | 0.00 | 1.756 | 0.000 | 0.00 | 7.5 |
| 3.2 | 3.06 | 3.15 | 3.09 | 0.03 | -0.02 | 0.01 | 0.00 | 0.00 | 0.00 | 0.00 | 0.00 | 0.00 | 1.760 | 0.000 | 0.00 | 7.6 |
| 3.3 | 3.07 | 3.16 | 3.10 | 0.03 | -0.02 | 0.01 | 0.00 | 0.00 | 0.00 | 0.00 | 0.00 | 0.00 | 1.764 | 0.000 | 0.00 | 7.6 |
| 3.4 | 3.09 | 3.18 | 3.12 | 0.03 | -0.02 | 0.01 | 0.00 | 0.00 | 0.00 | 0.00 | 0.00 | 0.00 | 1.768 | 0.000 | 0.00 | 7.7 |
| 3.5 | 3.10 | 3.20 | 3.13 | 0.03 | -0.02 | 0.01 | 0.00 | 0.00 | 0.00 | 0.00 | 0.00 | 0.00 | 1.773 | 0.000 | 0.00 | 7.8 |
| 3.6 | 3.12 | 3.22 | 3.15 | 0.03 | -0.03 | 0.01 | 0.00 | 0.00 | 0.00 | 0.00 | 0.00 | 0.00 | 1.778 | 0.000 | 0.00 | 7.8 |
| 3.7 | 3.14 | 3.24 | 3.17 | 0.03 | -0.03 | 0.00 | 0.00 | 0.00 | 0.00 | 0.00 | 0.00 | 0.00 | 1.784 | 0.000 | 0.00 | 7.9 |
| 3.8 | 3.16 | 3.26 | 3.19 | 0.04 | -0.03 | 0.00 | 0.01 | 0.00 | 0.00 | 0.00 | 0.00 | 0.00 | 1.790 | 0.001 | 0.03 | 8.0 |
| 3.9 | 3.18 | 3.29 | 3.21 | 0.04 | -0.03 | 0.00 | 0.01 | 0.00 | 0.00 | 0.00 | 0.00 | 0.00 | 1.796 | 0.001 | 0.04 | 8.1 |
| 4.0 | 3.21 | 3.32 | 3.24 | 0.04 | -0.03 | 0.00 | 0.01 | 0.00 | 0.00 | 0.01 | -0.01 | 0.00 | 1.804 | 0.002 | 0.08 | 8.2 |
| 4.1 | 3.23 | 3.34 | 3.26 | 0.04 | -0.04 | 0.00 | 0.03 | 0.01 | 0.01 | 0.01 | -0.01 | 0.00 | 1.811 | 0.004 | 0.16 | 8.3 |
| 4.2 | 3.24 | 3.38 | 3.29 | 0.04 | -0.03 | 0.00 | 0.04 | 0.01 | 0.02 | 0.00 | -0.02 | -0.01 | 1.818 | 0.006 | 0.25 | 8.4 |
| 4.3 | 3.25 | 3.43 | 3.31 | 0.05 | -0.03 | -0.01 | 0.03 | 0.01 | 0.02 | 0.01 | -0.01 | -0.01 | 1.825 | 0.006 | 0.26 | 8.5 |
| 4.4 | 3.30 | 3.49 | 3.36 | 0.07 | -0.04 | -0.02 | 0.03 | 0.04 | 0.04 | 0.02 | -0.01 | -0.02 | 1.839 | 0.010 | 0.45 | 8.7 |
| 4.5 | 3.33 | 3.52 | 3.37 | 0.06 | -0.05 | 0.00 | 0.06 | 0.12 | 0.09 | 0.05 | -0.04 | -0.06 | 1.845 | 0.024 | 1.11 | 8.8 |
| 4.6 | 3.33 | 3.48 | 3.34 | 0.03 | -0.02 | 0.05 | 0.08 | 0.16 | 0.09 | 0.06 | -0.05 | -0.05 | 1.839 | 0.030 | 1.40 | 8.8 |
| 4.7 | 3.34 | 3.46 | 3.34 | -0.01 | -0.01 | 0.07 | 0.08 | 0.11 | 0.06 | 0.04 | -0.04 | -0.02 | 1.838 | 0.023 | 1.09 | 8.7 |
| 4.8 | 3.35 | 3.52 | 3.39 | -0.01 | -0.01 | 0.06 | 0.07 | 0.07 | 0.03 | 0.01 | -0.02 | 0.02 | 1.850 | 0.016 | 0.78 | 8.9 |
| 4.9 | 3.39 | 3.60 | 3.44 | 0.01 | -0.02 | 0.03 | 0.07 | 0.08 | 0.04 | -0.02 | -0.03 | 0.03 | 1.865 | 0.017 | 0.86 | 9.1 |
| 5.0 | 3.42 | 3.69 | 3.47 | 0.05 | -0.01 | 0.01 | 0.08 | 0.11 | 0.06 | -0.03 | -0.03 | 0.02 | 1.879 | 0.022 | 1.13 | 9.3 |
| 5.1 | 3.44 | 3.76 | 3.51 | 0.09 | 0.00 | 0.02 | 0.09 | 0.23 | 0.06 | 0.00 | -0.03 | 0.00 | 1.889 | 0.034 | 1.75 | 9.5 |
| 5.2 | 3.46 | 3.73 | 3.54 | 0.10 | 0.00 | 0.04 | 0.08 | 0.31 | 0.07 | 0.04 | -0.02 | 0.00 | 1.892 | 0.040 | 2.10 | 9.5 |
| 5.3 | 3.52 | 3.71 | 3.58 | 0.07 | 0.00 | 0.04 | 0.07 | 0.37 | 0.07 | 0.09 | -0.01 | 0.02 | 1.899 | 0.045 | 2.42 | 9.7 |
| 5.4 | 3.57 | 3.63 | 3.63 | 0.02 | -0.02 | 0.02 | 0.09 | 0.37 | 0.07 | 0.09 | -0.01 | 0.01 | 1.901 | 0.047 | 2.57 | 9.7 |
| 5.5 | 3.61 | 3.68 | 3.69 | 0.01 | -0.01 | 0.04 | 0.11 | 0.29 | 0.09 | 0.06 | -0.02 | 0.02 | 1.913 | 0.043 | 2.42 | 9.9 |
| 5.6 | 3.65 | 3.76 | 3.74 | 0.02 | 0.01 | 0.02 | 0.12 | 0.33 | 0.12 | 0.04 | -0.01 | 0.04 | 1.929 | 0.050 | 2.84 | 10.1 |
| 5.7 | 3.71 | 3.81 | 3.78 | 0.05 | -0.01 | 0.01 | 0.16 | 0.42 | 0.18 | 0.05 | 0.01 | 0.00 | 1.942 | 0.066 | 3.80 | 10.3 |
| 5.8 | 3.73 | 3.70 | 3.77 | 0.01 | -0.04 | 0.05 | 0.19 | 0.50 | 0.18 | 0.09 | 0.00 | 0.01 | 1.933 | 0.075 | 4.39 | 10.2 |
| 5.9 | 3.79 | 3.71 | 3.84 | -0.01 | -0.05 | 0.05 | 0.18 | 0.36 | 0.16 | 0.05 | -0.03 | 0.05 | 1.945 | 0.059 | 3.56 | 10.3 |
| 6.0 | 3.89 | 3.84 | 3.91 | 0.02 | -0.04 | 0.00 | 0.27 | 0.39 | 0.18 | 0.02 | -0.06 | 0.07 | 1.971 | 0.071 | 4.31 | 10.7 |
| 6.1 | 3.82 | 3.87 | 3.97 | 0.06 | 0.01 | -0.03 | 0.37 | 0.50 | 0.19 | 0.06 | -0.07 | 0.05 | 1.974 | 0.090 | 5.57 | 10.8 |
| 6.2 | 3.79 | 3.82 | 4.06 | 0.02 | 0.03 | -0.03 | 0.27 | 0.50 | 0.20 | 0.11 | -0.03 | 0.01 | 1.974 | 0.082 | 5.16 | 10.8 |
| 6.3 | 3.93 | 3.89 | 4.20 | 0.00 | 0.00 | -0.02 | 0.20 | 0.49 | 0.24 | 0.09 | -0.02 | 0.01 | 2.003 | 0.077 | 4.92 | 11.2 |
| 6.4 | 4.09 | 3.90 | 4.36 | -0.03 | -0.02 | -0.02 | 0.26 | 0.56 | 0.38 | 0.11 | -0.05 | -0.01 | 2.031 | 0.099 | 6.41 | 11.7 |
| 6.5 | 4.21 | 3.87 | 4.36 | -0.08 | 0.02 | 0.02 | 0.36 | 0.49 | 0.60 | 0.09 | -0.09 | -0.04 | 2.040 | 0.118 | 7.80 | 11.8 |
| 6.6 | 4.31 | 4.01 | 4.28 | -0.10 | 0.09 | 0.05 | 0.52 | 0.47 | 0.67 | 0.05 | -0.06 | 0.02 | 2.054 | 0.134 | 8.98 | 12.1 |
| 6.7 | 4.33 | 4.10 | 4.33 | -0.08 | 0.13 | 0.02 | 0.66 | 0.53 | 0.63 | 0.00 | 0.02 | 0.02 | 2.067 | 0.147 | 9.99 | 12.3 |
| 6.8 | 4.39 | 4.22 | 4.52 | -0.04 | 0.06 | 0.05 | 0.83 | 0.58 | 0.76 | -0.01 | 0.10 | 0.03 | 2.099 | 0.172 | 11.87 | 12.9 |
| 6.9 | 4.28 | 4.31 | 4.52 | -0.03 | -0.02 | 0.04 | 1.09 | 0.77 | 1.05 | 0.01 | 0.06 | 0.09 | 2.103 | 0.231 | 16.13 | 13.1 |
| 7.0 | 4.06 | 4.24 | 4.41 | -0.05 | 0.00 | -0.06 | 1.17 | 0.93 | 1.23 | 0.00 | 0.02 | 0.11 | 2.076 | 0.267 | 18.96 | 12.9 |
| 7.1 | 3.89 | 4.16 | 4.22 | -0.04 | 0.05 | -0.10 | 1.09 | 0.97 | 1.36 | -0.01 | 0.03 | 0.02 | 2.041 | 0.279 | 20.11 | 12.5 |
| 7.2 | 3.90 | 4.13 | 4.05 | -0.03 | 0.05 | -0.06 | 0.98 | 0.96 | 1.32 | -0.02 | 0.10 | -0.04 | 2.025 | 0.269 | 19.64 | 12.2 |
| 7.3 | 3.90 | 4.13 | 3.93 | -0.02 | -0.02 | -0.02 | 0.97 | 0.98 | 1.27 | -0.01 | 0.15 | -0.02 | 2.015 | 0.266 | 19.70 | 12.0 |
| 7.4 | 3.96 | 4.13 | 3.90 | -0.03 | -0.11 | -0.02 | 0.92 | 0.96 | 1.10 | -0.01 | 0.14 | -0.03 | 2.014 | 0.246 | 18.47 | 11.9 |
| 7.5 | 4.02 | 4.23 | 4.01 | -0.03 | -0.19 | 0.00 | 0.96 | 0.97 | 1.03 | -0.02 | 0.07 | -0.02 | 2.037 | 0.243 | 18.48 | 12.2 |
| 7.6 | 3.99 | 4.25 | 4.06 | -0.03 | -0.17 | -0.01 | 1.00 | 1.05 | 1.05 | -0.04 | -0.06 | 0.00 | 2.041 | 0.253 | 19.50 | 12.3 |
| 7.7 | 4.02 | 4.30 | 4.11 | -0.02 | -0.07 | -0.03 | 0.95 | 1.09 | 0.99 | -0.06 | -0.08 | -0.02 | 2.050 | 0.247 | 19.27 | 12.4 |
| 7.8 | 4.07 | 4.27 | 4.28 | 0.02 | -0.04 | -0.02 | 0.95 | 1.18 | 0.95 | -0.07 | -0.04 | -0.03 | 2.066 | 0.249 | 19.65 | 12.7 |
| 7.9 | 4.15 | 4.26 | 4.48 | 0.06 | -0.03 | -0.03 | 0.94 | 1.14 | 1.04 | -0.05 | -0.03 | -0.05 | 2.088 | 0.249 | 19.91 | 13.0 |
| 8.0 | 4.24 | 4.37 | 4.60 | 0.06 | -0.02 | 0.01 | 0.98 | 1.15 | 1.25 | -0.01 | 0.02 | -0.09 | 2.115 | 0.267 | 21.66 | 13.4 |
| 8.1 | 4.28 | 4.40 | 4.56 | 0.03 | -0.10 | 0.06 | 1.04 | 1.24 | 1.42 | -0.01 | 0.06 | -0.06 | 2.122 | 0.291 | 23.88 | 13.7 |
| 8.2 | 4.32 | 4.42 | 4.62 | 0.05 | -0.17 | 0.05 | 1.06 | 1.24 | 1.55 | -0.02 | -0.02 | -0.02 | 2.131 | 0.300 | 24.96 | 13.8 |
| 8.3 | 4.41 | 4.52 | 4.47 | 0.05 | -0.12 | 0.04 | 1.06 | 1.25 | 1.75 | 0.00 | -0.08 | -0.03 | 2.137 | 0.317 | 26.65 | 14.0 |
| 8.4 | 4.53 | 4.63 | 4.36 | 0.04 | -0.10 | 0.07 | 1.10 | 1.32 | 1.66 | 0.02 | -0.10 | -0.04 | 2.146 | 0.316 | 26.93 | 14.2 |
| 8.5 | 4.63 | 4.71 | 4.44 | 0.01 | -0.06 | 0.08 | 1.20 | 1.42 | 1.63 | 0.01 | -0.11 | 0.00 | 2.168 | 0.326 | 28.13 | 14.5 |
| 8.6 | 4.71 | 4.73 | 4.50 | 0.00 | -0.04 | 0.08 | 1.26 | 1.52 | 1.66 | -0.03 | -0.08 | 0.01 | 2.182 | 0.339 | 29.59 | 14.8 |
| 8.7 | 4.83 | 4.81 | 4.62 | 0.05 | -0.07 | 0.06 | 1.33 | 1.49 | 1.71 | -0.07 | -0.06 | 0.05 | 2.207 | 0.343 | 30.20 | 15.1 |
| 8.8 | 4.98 | 5.05 | 4.66 | 0.10 | -0.07 | 0.00 | 1.45 | 1.60 | 1.85 | -0.06 | -0.11 | 0.03 | 2.243 | 0.365 | 32.52 | 15.8 |
| 8.9 | 5.11 | 5.12 | 4.69 | 0.16 | -0.03 | 0.01 | 1.63 | 1.84 | 1.86 | -0.02 | -0.11 | -0.02 | 2.264 | 0.392 | 35.37 | 16.2 |
| 9.0 | 5.21 | 5.19 | 4.92 | 0.16 | -0.02 | 0.07 | 1.85 | 1.95 | 1.92 | 0.08 | -0.10 | -0.02 | 2.298 | 0.415 | 37.87 | 16.8 |
| 9.1 | 5.23 | 5.31 | 5.08 | 0.07 | 0.01 | 0.08 | 2.08 | 2.16 | 2.24 | 0.14 | -0.07 | -0.01 | 2.328 | 0.464 | 42.76 | 17.5 |
| 9.2 | 5.26 | 5.41 | 5.05 | -0.01 | -0.08 | 0.12 | 2.27 | 2.38 | 2.50 | 0.07 | 0.01 | 0.04 | 2.344 | 0.508 | 47.38 | 18.1 |
| 9.3 | 5.26 | 5.45 | 5.03 | 0.02 | -0.18 | 0.05 | 2.51 | 2.74 | 2.72 | -0.01 | -0.14 | 0.09 | 2.359 | 0.563 | 53.05 | 18.6 |
| 9.4 | 5.23 | 5.31 | 4.97 | 0.11 | -0.06 | 0.04 | 2.73 | 2.94 | 2.95 | -0.03 | -0.24 | 0.05 | 2.355 | 0.610 | 58.13 | 19.0 |
| 9.5 | 5.17 | 5.36 | 4.88 | 0.17 | 0.02 | 0.03 | 2.92 | 3.16 | 3.14 | 0.05 | -0.20 | 0.08 | 2.358 | 0.651 | 62.68 | 19.4 |
| 9.6 | 5.18 | 5.27 | 4.81 | 0.14 | 0.03 | -0.04 | 3.09 | 3.43 | 3.31 | 0.10 | -0.16 | 0.03 | 2.359 | 0.694 | 67.49 | 19.8 |
| 9.7 | 5.17 | 5.27 | 4.76 | 0.16 | 0.02 | 0.07 | 3.39 | 3.64 | 3.51 | 0.12 | -0.17 | -0.06 | 2.369 | 0.742 | 72.95 | 20.4 |
| 9.8 | 5.01 | 5.23 | 4.61 | 0.16 | 0.07 | 0.17 | 3.70 | 4.05 | 3.74 | 0.23 | -0.17 | 0.05 | 2.367 | 0.809 | 80.33 | 21.0 |
| 9.9 | 4.77 | 4.90 | 4.46 | 0.06 | 0.05 | 0.10 | 3.94 | 4.50 | 3.90 | 0.28 | -0.16 | 0.16 | 2.341 | 0.878 | 88.07 | 21.5 |
| 10.0 | 4.51 | 4.47 | 4.33 | -0.01 | 0.08 | 0.01 | 4.00 | 4.66 | 4.08 | 0.27 | -0.19 | 0.12 | 2.300 | 0.923 | 93.58 | 21.7 |
| 10.1 | 4.42 | 4.10 | 4.11 | -0.08 | 0.12 | 0.02 | 4.11 | 4.70 | 4.36 | 0.26 | -0.20 | 0.08 | 2.268 | 0.968 | 99.05 | 21.9 |
| 10.2 | 4.20 | 3.89 | 3.67 | -0.14 | 0.19 | 0.11 | 4.26 | 4.60 | 4.44 | 0.23 | -0.19 | 0.08 | 2.218 | 1.000 | 103.39 | 21.9 |
| 10.3 | 4.00 | 3.74 | 3.41 | -0.19 | 0.24 | 0.11 | 4.27 | 4.72 | 4.32 | 0.14 | -0.11 | 0.25 | 2.180 | 1.017 | 106.20 | 21.8 |
| 10.4 | 3.93 | 3.44 | 3.28 | -0.13 | 0.19 | -0.05 | 4.34 | 4.69 | 4.24 | 0.08 | -0.07 | 0.29 | 2.147 | 1.030 | 108.54 | 21.7 |
| 10.5 | 3.74 | 3.36 | 3.14 | -0.13 | 0.23 | -0.18 | 4.47 | 4.61 | 4.22 | 0.06 | -0.09 | 0.25 | 2.122 | 1.045 | 111.18 | 21.7 |
| 10.6 | 3.53 | 3.20 | 2.99 | -0.04 | 0.24 | -0.26 | 4.50 | 4.72 | 4.11 | 0.05 | -0.03 | 0.10 | 2.090 | 1.063 | 114.20 | 21.7 |
| 10.7 | 3.38 | 2.94 | 3.04 | -0.06 | 0.27 | -0.19 | 4.42 | 4.63 | 4.02 | 0.15 | -0.01 | -0.02 | 2.059 | 1.058 | 114.72 | 21.4 |
| 10.8 | 3.41 | 2.90 | 3.01 | -0.14 | 0.25 | -0.09 | 4.45 | 4.50 | 4.14 | 0.15 | 0.10 | -0.02 | 2.058 | 1.061 | 116.13 | 21.5 |
| 10.9 | 3.29 | 2.93 | 2.87 | -0.22 | 0.21 | -0.11 | 4.61 | 4.50 | 4.20 | 0.13 | 0.09 | 0.03 | 2.050 | 1.082 | 119.58 | 21.7 |
| 11.0 | 3.16 | 2.88 | 2.70 | -0.29 | 0.22 | -0.11 | 4.70 | 4.68 | 4.18 | -0.01 | 0.15 | -0.03 | 2.036 | 1.110 | 123.74 | 22.1 |
| 11.1 | 2.97 | 2.63 | 2.61 | -0.15 | 0.17 | -0.07 | 4.77 | 4.71 | 4.09 | -0.12 | 0.21 | -0.01 | 2.003 | 1.130 | 127.08 | 22.1 |
| 11.2 | 2.83 | 2.57 | 2.56 | -0.10 | 0.07 | -0.10 | 4.82 | 4.65 | 4.01 | -0.06 | 0.23 | -0.01 | 1.984 | 1.133 | 128.63 | 22.1 |
| 11.3 | 2.64 | 2.48 | 2.63 | -0.08 | 0.03 | -0.07 | 4.89 | 4.72 | 3.91 | -0.10 | 0.18 | -0.05 | 1.971 | 1.143 | 130.91 | 22.2 |
| 11.4 | 2.45 | 2.37 | 2.73 | -0.02 | 0.02 | -0.05 | 4.94 | 4.76 | 4.01 | -0.08 | 0.16 | -0.02 | 1.967 | 1.162 | 134.30 | 22.5 |
| 11.5 | 2.13 | 2.18 | 2.69 | 0.03 | 0.02 | -0.07 | 4.93 | 4.80 | 4.12 | -0.05 | 0.16 | -0.04 | 1.937 | 1.192 | 138.94 | 22.9 |
| 11.6 | 1.96 | 2.12 | 2.64 | 0.04 | -0.03 | -0.03 | 4.70 | 4.73 | 4.18 | 0.06 | 0.19 | -0.07 | 1.910 | 1.187 | 139.51 | 22.7 |
| 11.7 | 1.97 | 2.01 | 2.65 | -0.07 | -0.08 | 0.02 | 4.62 | 4.87 | 4.21 | 0.10 | 0.15 | -0.02 | 1.908 | 1.197 | 141.91 | 22.9 |
| 11.8 | 1.88 | 1.75 | 2.70 | -0.13 | -0.07 | -0.03 | 4.58 | 4.78 | 4.35 | 0.01 | 0.13 | 0.03 | 1.890 | 1.210 | 144.66 | 23.1 |
| 11.9 | 1.90 | 1.79 | 2.67 | -0.07 | -0.12 | -0.08 | 4.48 | 4.63 | 4.55 | -0.08 | 0.13 | -0.05 | 1.890 | 1.204 | 145.24 | 23.0 |
| 12.0 | 1.99 | 1.88 | 2.59 | 0.04 | -0.15 | -0.01 | 4.54 | 4.82 | 4.77 | -0.04 | 0.03 | -0.08 | 1.915 | 1.230 | 149.62 | 23.5 |
| 12.1 | 1.99 | 1.62 | 2.42 | 0.01 | -0.06 | 0.03 | 4.72 | 5.04 | 4.99 | 0.08 | -0.01 | -0.05 | 1.914 | 1.285 | 157.55 | 24.6 |
| 12.2 | 1.85 | 1.36 | 2.20 | -0.09 | -0.05 | 0.04 | 4.93 | 5.00 | 5.13 | 0.07 | 0.05 | 0.00 | 1.889 | 1.329 | 164.36 | 25.4 |
| 12.3 | 1.61 | 1.21 | 2.04 | -0.09 | -0.09 | 0.01 | 5.03 | 4.97 | 5.27 | 0.03 | 0.04 | 0.05 | 1.866 | 1.364 | 170.10 | 26.0 |
| 12.4 | 1.42 | 1.08 | 1.75 | -0.09 | -0.11 | -0.04 | 5.08 | 4.95 | 5.48 | 0.03 | 0.02 | 0.02 | 1.841 | 1.404 | 176.52 | 26.7 |
| 12.5 | 1.23 | 0.93 | 1.38 | -0.13 | -0.09 | -0.05 | 5.15 | 4.98 | 5.53 | 0.01 | -0.04 | 0.01 | 1.807 | 1.444 | 182.97 | 27.5 |
| 12.6 | 0.93 | 0.77 | 1.11 | -0.13 | -0.06 | -0.06 | 5.21 | 4.97 | 5.52 | -0.05 | -0.03 | -0.05 | 1.768 | 1.480 | 189.04 | 28.2 |
| 12.7 | 0.63 | 0.56 | 0.82 | -0.09 | -0.05 | 0.02 | 5.11 | 5.03 | 5.56 | -0.09 | -0.01 | -0.09 | 1.724 | 1.518 | 195.36 | 29.1 |
| 12.8 | 0.46 | 0.25 | 0.44 | -0.01 | -0.10 | 0.08 | 4.97 | 4.94 | 5.51 | -0.07 | -0.01 | 0.01 | 1.665 | 1.544 | 200.35 | 29.8 |
| 12.9 | 0.31 | 0.10 | 0.15 | -0.03 | -0.10 | 0.01 | 4.91 | 4.79 | 5.38 | 0.02 | -0.11 | 0.08 | 1.615 | 1.557 | 203.53 | 30.2 |
| 13.0 | 0.11 | -0.09 | -0.16 | -0.11 | 0.00 | -0.06 | 4.84 | 4.71 | 5.25 | -0.01 | -0.13 | 0.04 | 1.563 | 1.578 | 207.93 | 31.0 |
| 13.1 | -0.06 | -0.23 | -0.49 | -0.09 | 0.04 | -0.07 | 4.74 | 4.50 | 5.02 | -0.07 | -0.04 | -0.01 | 1.501 | 1.585 | 210.40 | 31.5 |
| 13.2 | -0.26 | -0.28 | -0.67 | -0.07 | -0.02 | -0.03 | 4.63 | 4.41 | 4.65 | -0.10 | -0.03 | -0.04 | 1.446 | 1.579 | 211.23 | 31.8 |
| 13.3 | -0.40 | -0.42 | -0.68 | -0.02 | 0.00 | 0.01 | 4.44 | 4.33 | 4.42 | -0.09 | -0.07 | -0.04 | 1.401 | 1.570 | 211.61 | 31.9 |
| 13.4 | -0.48 | -0.54 | -0.76 | -0.02 | 0.03 | 0.01 | 4.28 | 4.22 | 4.22 | -0.06 | -0.04 | 0.00 | 1.358 | 1.561 | 212.03 | 32.1 |
| 13.5 | -0.52 | -0.68 | -0.75 | -0.03 | 0.00 | -0.01 | 4.16 | 4.09 | 4.04 | -0.08 | -0.04 | -0.01 | 1.323 | 1.549 | 211.97 | 32.1 |
| 13.6 | -0.62 | -0.78 | -0.75 | 0.00 | 0.02 | 0.00 | 4.10 | 3.92 | 3.96 | -0.08 | -0.07 | -0.01 | 1.292 | 1.545 | 212.96 | 32.4 |
| 13.7 | -0.72 | -0.83 | -0.85 | 0.00 | 0.06 | -0.01 | 4.00 | 3.76 | 3.88 | -0.06 | -0.05 | 0.01 | 1.257 | 1.543 | 214.20 | 32.7 |
| 14.0 | -1.10 | -0.99 | -1.05 | 0.03 | 0.04 | -0.03 | 3.61 | 3.44 | 3.49 | -0.07 | 0.01 | 0.00 | 1.145 | 1.536 | 217.92 | 34.2 |
| 14.5 | -1.23 | -1.21 | -1.26 | 0.01 | -0.04 | 0.00 | 2.80 | 2.85 | 2.85 | 0.02 | -0.04 | -0.01 | 0.963 | 1.470 | 216.07 | 36.0 |
| 15.0 | -1.19 | -1.18 | -1.18 | -0.02 | 0.01 | 0.05 | 2.22 | 2.16 | 2.24 | -0.04 | -0.05 | -0.02 | 0.813 | 1.359 | 206.59 | 36.7 |
| 15.5 | -1.09 | -1.07 | -1.07 | 0.01 | 0.01 | -0.01 | 1.71 | 1.73 | 1.70 | 0.01 | -0.02 | 0.03 | 0.689 | 1.246 | 195.67 | 37.4 |
| 16.0 | -0.82 | -0.79 | -0.86 | 0.01 | 0.01 | -0.02 | 1.38 | 1.38 | 1.38 | 0.01 | -0.01 | -0.03 | 0.626 | 1.102 | 178.73 | 35.1 |
| 16.5 | -0.57 | -0.63 | -0.60 | -0.04 | 0.01 | -0.02 | 1.18 | 1.20 | 1.16 | 0.02 | -0.01 | -0.01 | 0.602 | 0.981 | 164.11 | 31.8 |
| 17.0 | -0.41 | -0.46 | -0.42 | -0.02 | 0.01 | 0.02 | 1.04 | 1.04 | 1.01 | -0.01 | 0.02 | -0.02 | 0.585 | 0.880 | 151.62 | 28.8 |
| 17.5 | -0.29 | -0.34 | -0.28 | 0.01 | 0.02 | -0.01 | 0.97 | 0.92 | 0.91 | -0.02 | -0.02 | 0.00 | 0.583 | 0.802 | 142.29 | 26.0 |
| 18.0 | -0.18 | -0.20 | -0.12 | -0.01 | 0.02 | 0.00 | 0.90 | 0.90 | 0.89 | 0.00 | -0.01 | 0.01 | 0.612 | 0.734 | 133.90 | 22.0 |
| 18.5 | -0.06 | -0.09 | -0.09 | 0.00 | 0.04 | 0.01 | 0.86 | 0.84 | 0.90 | -0.01 | 0.02 | 0.00 | 0.629 | 0.689 | 129.13 | 19.6 |
| 19.0 | -0.01 | -0.03 | -0.05 | -0.03 | 0.01 | -0.01 | 0.83 | 0.81 | 0.86 | 0.00 | 0.01 | 0.00 | 0.634 | 0.658 | 126.73 | 18.3 |
| 19.5 | 0.04 | 0.00 | 0.01 | -0.02 | 0.01 | 0.00 | 0.83 | 0.81 | 0.80 | 0.01 | 0.03 | -0.01 | 0.643 | 0.631 | 124.67 | 17.0 |
| 20.0 | 0.06 | 0.06 | 0.07 | 0.01 | 0.00 | 0.01 | 0.79 | 0.75 | 0.75 | -0.02 | 0.01 | 0.00 | 0.644 | 0.593 | 120.14 | 15.7 |
| 20.5 | 0.11 | 0.08 | 0.12 | -0.01 | -0.01 | 0.01 | 0.79 | 0.78 | 0.80 | 0.02 | 0.02 | 0.01 | 0.671 | 0.591 | 122.70 | 14.6 |
| 21.0 | 0.11 | 0.09 | 0.06 | -0.02 | 0.02 | -0.01 | 0.81 | 0.78 | 0.79 | -0.01 | 0.00 | 0.00 | 0.665 | 0.597 | 127.13 | 15.0 |
| 21.5 | 0.05 | 0.03 | 0.03 | -0.01 | 0.00 | -0.02 | 0.77 | 0.75 | 0.73 | -0.01 | 0.02 | -0.01 | 0.628 | 0.597 | 130.07 | 16.5 |
| 22.0 | 0.02 | 0.00 | 0.02 | 0.01 | 0.00 | -0.01 | 0.71 | 0.66 | 0.66 | -0.02 | 0.02 | -0.01 | 0.587 | 0.575 | 128.21 | 17.6 |
| 22.5 | 0.04 | 0.03 | 0.06 | 0.00 | -0.01 | -0.01 | 0.62 | 0.59 | 0.58 | 0.00 | 0.02 | 0.00 | 0.567 | 0.528 | 120.42 | 17.1 |

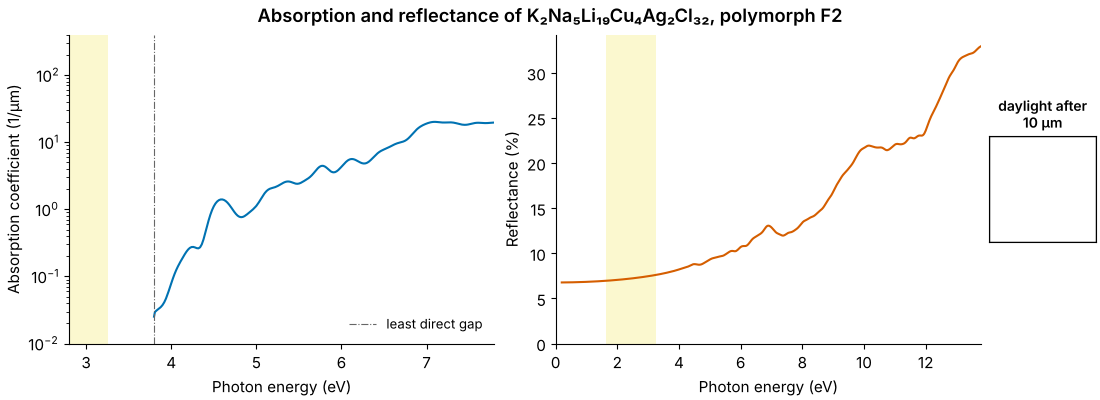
Ordering F2-1 (P1). The absorption coefficient of the mean permittivity (left), and the reflectance face on as a mean over polarisations, smoothed by 0.05 eV (middle), moved up by 1.39 eV to HSE06's gap. Yellow marks the visible range. The square is the colour of daylight after 10 µm of the crystal, with no loss to reflection.

Daylight that has passed 10 µm of the crystal has the CIELAB coordinates L* 100, a* 0, b* 0, which is colourless. With no shift it has L* 99, a* -16, b* 53, which is yellow. Daylight and the eye are the CIE's standards, D65 and the observer of 1931. Excitons, which are left out, absorb below the gap, and so could colour it.

These are the most prominent peaks of the mean ε₂ between bands below 14 eV, after smoothing by 0.1 eV. The shares are those of the transitions within 0.25 eV of each, by the shells on which they start and end.

| Energy (eV) | ε₂ | Largest shares |
| --- | --- | --- |
| 12.60 | 5.22 | Cl p → Cl p 21%, Cl p → Li p 12% and Cl p → K d 12% |

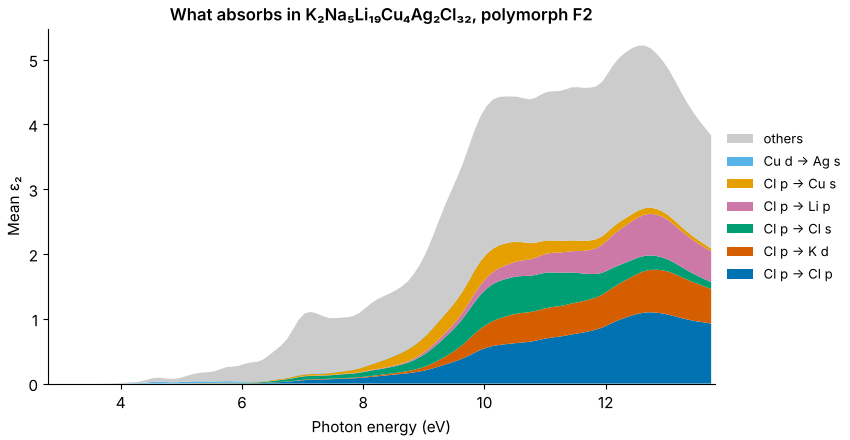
Ordering F2-1 (P1). The mean ε₂, moved up by 1.39 eV to HSE06's gap, smoothed by 0.1 eV and split by the shells on which its transitions start and end. The shares are those at the coarser mesh's points, by the states' weights in the atoms' spheres.

#### Energy loss and films

A fast electron loses energy in proportion to −Im(1/ε), which peaks at a plasmon, where ε₁ passes through zero. A peak at which ε₁ stays far from zero comes from transitions between bands, and the main plasmon can lie above the range shown. Local fields, which are left out, move such peaks, and transitions above 30 eV count here only by their static part. The curve is highest near the end of its range, and isn't reliable there, since local fields can damp such a rise strongly and the calculated bands are running out.

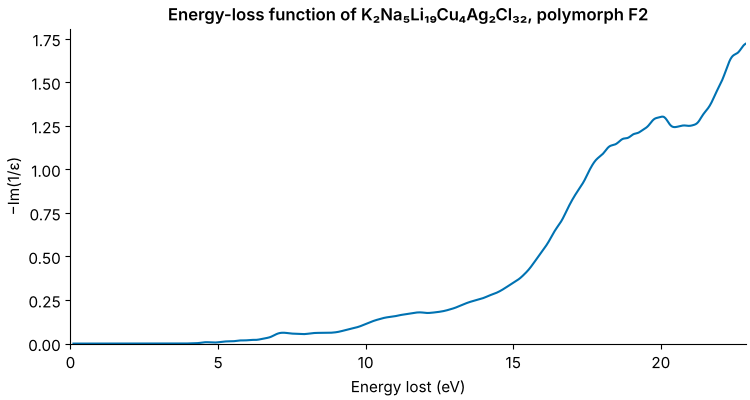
Ordering F2-1 (P1). The loss function of the mean permittivity, as fast electrons would see it at small angles, moved up by 1.39 eV to HSE06's gap, smoothed by 0.1 eV.

A free-standing film of thickness d passes the share |(1 − r²) e^(iδ) / (1 − r² e^(2iδ))|² of the light, with r = (√ε − 1)/(√ε + 1) and δ = 2π √ε d/λ. The table gives it in %, for the mean permittivity.

| Wavelength (nm) | 50 nm | 200 nm | 1000 nm |
| --- | --- | --- | --- |
| 193 | 64.7 | 20.0 | 0.1 |
| 248 | 78.3 | 76.3 | 27.6 |
| 355 | 73.2 | 100.0 | 99.9 |
| 405 | 74.9 | 83.7 | 79.0 |
| 486 | 78.5 | 75.7 | 93.5 |
| 589 | 82.8 | 92.0 | 94.4 |
| 656 | 85.1 | 99.2 | 86.2 |
| 1064 | 93.1 | 79.6 | 89.0 |
| 1550 | 96.5 | 76.7 | 90.1 |
| 2500 | 98.6 | 84.8 | 79.4 |

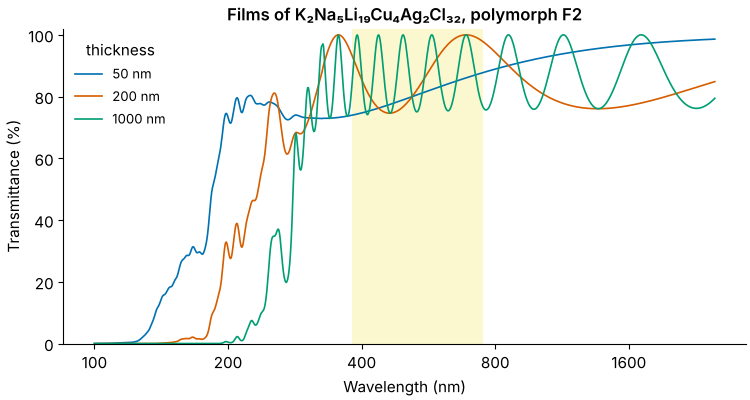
Ordering F2-1 (P1). The transmittance of free-standing films of fine grains, with their interference fringes, moved up by 1.39 eV to HSE06's gap. Yellow marks the visible range.

#### Refractive index

Under the gap the principal indices are the roots of the tensor's eigenvalues, and the birefringence is the greatest less the least. The lattice's part, which lowers the index in the infrared, is left out.

| Wavelength (nm) | Least | Middle | Greatest | Mean | Birefringence |
| --- | --- | --- | --- | --- | --- |
| 355 | 1.755 | 1.773 | 1.790 | 1.773 | 0.035 |
| 405 | 1.739 | 1.754 | 1.770 | 1.754 | 0.031 |
| 486 | 1.723 | 1.737 | 1.751 | 1.737 | 0.029 |
| 589 | 1.712 | 1.726 | 1.739 | 1.726 | 0.027 |
| 656 | 1.708 | 1.722 | 1.734 | 1.721 | 0.026 |
| 1064 | 1.697 | 1.710 | 1.723 | 1.710 | 0.025 |
| 1550 | 1.694 | 1.707 | 1.719 | 1.707 | 0.025 |
| 2500 | 1.692 | 1.705 | 1.717 | 1.705 | 0.025 |
| 5000 | 1.691 | 1.704 | 1.716 | 1.704 | 0.024 |

The Abbe number is (n₅₈₉ − 1)/(n₄₈₆ − n₆₅₆) = 0.7259/0.01590 = 46. Infrared phonons and excitons, which are missing, would both lower it.

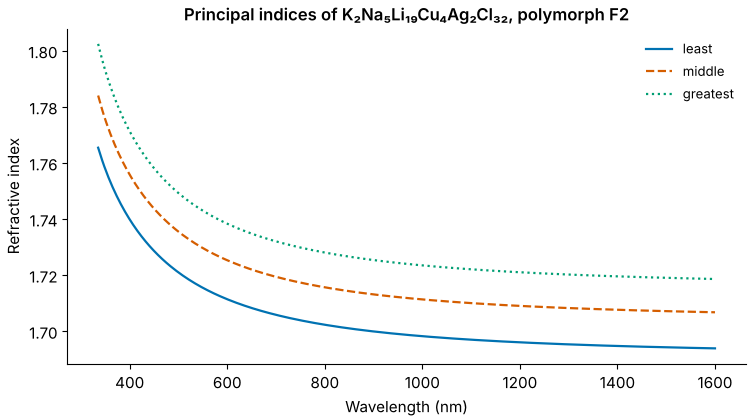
Ordering F2-1 (P1). The three principal refractive indices where the crystal doesn't absorb by direct transitions, moved up by 1.39 eV to HSE06's gap. The lattice's part is left out.

Up to 2.85 eV the mean permittivity fits Sellmeier's form n² = 1.7245 + 1.1776 λ²/(λ² − 0.02119), with λ in µm, and misses by 3.0e-05 as a root mean square. From it come the group index, n − λ dn/dλ, and the dispersion of the group velocity, λ³/(2πc²) d²n/dλ². The lattice's part, which turns the dispersion negative in the infrared, is left out.

| Wavelength (nm) | Index | Group index | Dispersion (fs²/mm) |
| --- | --- | --- | --- |
| 486 | 1.737 | 1.811 | 212 |
| 589 | 1.726 | 1.773 | 159 |
| 656 | 1.721 | 1.759 | 138 |
| 1064 | 1.710 | 1.724 | 77 |
| 1550 | 1.707 | 1.713 | 52 |
| 2500 | 1.705 | 1.707 | 31 |

#### Excitons

The gap is indirect, so this is the exciton between the two band edges, and not the one that light makes directly. The band structure's run gave the edges' curvatures along x, y and z, as inverse masses in units of the free electron's: 0.042, 0.441, 0.000 for holes and 1.459, 1.743, 0.997 for electrons. Their means are 0.161 and 1.400, so the reduced mass is μ = 1/(0.161 + 1.400) = 0.641. With the electronic permittivity ε = 2.90, the hydrogen model binds an exciton by 13.606 eV × μ/ε² = 1035 meV, at a radius of 0.529 Å × ε/μ = 2.4 Å. That radius is under 8 Å, the least at which the model is trusted here, so the number only says that the exciton is tightly bound.

#### As a solar absorber

A film of thickness d with a mirror behind it absorbs the share 1 − exp(−2αd) of each energy in the standard spectrum AM1.5G (ASTM G173, 1000 W/m²), which gives its short-circuit current J. Its dark current is taken as the emission of a perfect absorber with its gap of 3.7970 eV, without spin–orbit coupling, at 300 K: J₀ = 2πq (kT)³ (x² + 2x + 2) exp(−x)/(h³c²) = 9.77e-58 mA/cm², with q the electron's charge and x the gap over kT. So a weak edge lowers the current, and isn't allowed to raise the open-circuit voltage, V = kT ln(J/J₀ + 1)/q. The efficiency is the greatest power on the diode's curve, J × V × the fill factor, over the sunlight's. All the sunlight above the gap would give 0.1 mA/cm² and 0.3%, which is Shockley and Queisser's limit. Defects, reflection and transport are left out.

| Thickness (nm) | J (mA/cm²) | Share of the light above the gap (%) | V (V) | Fill factor | Efficiency (%) |
| --- | --- | --- | --- | --- | --- |
| 50 | 0.00 | 0 | 3.188 | 0.953 | 0.0 |
| 100 | 0.00 | 1 | 3.206 | 0.953 | 0.0 |
| 200 | 0.00 | 2 | 3.223 | 0.954 | 0.0 |
| 500 | 0.00 | 4 | 3.247 | 0.954 | 0.0 |
| 1000 | 0.01 | 8 | 3.264 | 0.954 | 0.0 |
| 2000 | 0.01 | 15 | 3.281 | 0.954 | 0.0 |
| 5000 | 0.03 | 33 | 3.301 | 0.954 | 0.1 |

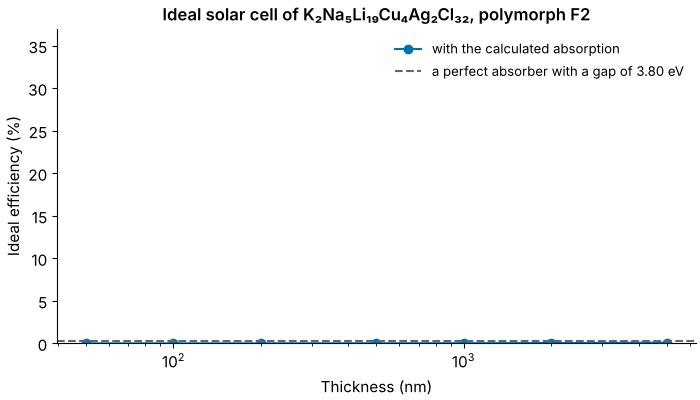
Ordering F2-1 (P1). An ideal solar cell's efficiency against the film's thickness, with two passes of the light and a perfect absorber's dark current.

#### Error bars

Each value was found again from the coarser mesh's spectrum, and with the gap raised by its own error bar. Its error bar is the root of the sum of the two changes' squares. That covers the sampling of the Brillouin zone alone. The last column has each value with r²SCAN+rVV10's own gap, and so shows how much it hangs on the functional. Neither covers excitons, local fields or the lattice's motion.

|  | Finer mesh | Coarser mesh | Gap raised by its error bar | ± | With no shift |
| --- | --- | --- | --- | --- | --- |
| Mean electronic permittivity after the shift | 2.902 | 2.907 | 2.902 | 0.005 | 3.173 |
| Least principal permittivity | 2.860 | 2.864 | 2.860 | 0.004 | 3.119 |
| Greatest principal permittivity | 2.943 | 2.947 | 2.943 | 0.004 | 3.225 |
| Mean index at 589 nm | 1.7259 | 1.7276 | 1.7258 | 0.0017 | 1.8187 |
| Birefringence at 589 nm without local fields | 0.0270 | 0.0272 | 0.0270 | 0.0001 | 0.0366 |
| Abbe number | 45.7 | 45.3 | 45.7 | 0.4 | – |
| Energy at which absorption first reaches 1 per µm (eV) | 4.483 | 4.546 | 4.484 | 0.063 | 3.662 |
| Absorption 0.5 eV above the least direct gap (1/µm) | 0.26 | 0.53 | 0.26 | 0.26 | 0.18 |
| Absorption 1 eV above the least direct gap (1/µm) | 0.78 | 0.72 | 0.78 | 0.06 | 0.54 |
| Ideal solar efficiency of a 500 nm film (%) | 0.01 | 0.01 | 0.01 | 0.00 | 2.64 |
| Ideal solar efficiency of a 2 µm film (%) | 0.04 | 0.05 | 0.04 | 0.01 | 6.10 |
| Solar limit of a perfect absorber with the same gap (%) | 0.27 | 0.27 | 0.27 | 0.00 | 14.36 |
| Reflectance at 589 nm (%) | 7.09 | 7.12 | 7.09 | 0.02 | 8.44 |

The error bar of HSE06's gaps is the 0.0005 eV between its two meshes, and covers the mesh alone.

### Means over the orderings

The weights are scaled to add to one: 0.754 and 0.246. The spread is the weighted standard deviation, and the error bar is the weighted mean of the orderings' own.

|  | F2-210 (P1) | F2-1 (P1) | Weighted mean | Spread |
| --- | --- | --- | --- | --- |
| Gap in r²SCAN+rVV10 (eV) | 2.50 | 2.41 | 2.48 | 0.04 |
| Least direct gap in r²SCAN+rVV10 (eV) | 2.50 | 2.41 | 2.48 | 0.04 |
| Gap in HSE06 (eV) | 3.94 | 3.80 | 3.90 ± 0.01 | 0.06 |
| Least direct gap after the shift (eV) | 3.94 | 3.80 | 3.90 ± 0.01 | 0.06 |
| Mean electronic permittivity after the shift | 2.91 | 2.90 | 2.91 ± 0.01 | 0.00 |
| Most that the missing bands could add to it, by the sum rule | 0.39 | 0.40 | 0.39 | 0.00 |
| Least principal permittivity | 2.87 | 2.86 | 2.87 ± 0.01 | 0.00 |
| Greatest principal permittivity | 2.94 | 2.94 | 2.94 ± 0.01 | 0.00 |
| Mean permittivity with no shift | 3.19 | 3.17 | 3.18 | 0.01 |
| Mean index at 589 nm | 1.727 | 1.726 | 1.727 ± 0.001 | 0.001 |
| Birefringence at 589 nm without local fields | 0.024 | 0.027 | 0.025 ± 0.001 | 0.001 |
| Abbe number | 45 | 46 | 45 ± 1 | 0 |
| Energy at which absorption first reaches 1 per µm (eV) | 4.39 | 4.48 | 4.42 ± 0.18 | 0.04 |
| Absorption 0.5 eV above the least direct gap (1/µm) | 1.5 | 0.3 | 1.2 ± 0.4 | 0.5 |
| Absorption 1 eV above the least direct gap (1/µm) | 1.8 | 0.8 | 1.6 ± 0.7 | 0.5 |
| Exciton's radius in the hydrogen model (Å) | 2.4 | 2.4 | 2.4 | 0.0 |
| Ideal solar efficiency of a 500 nm film (%) | 0.0 | 0.0 | 0.0 ± 0.1 | 0.0 |
| Ideal solar efficiency of a 2 µm film (%) | 0.0 | 0.0 | 0.0 ± 0.1 | 0.0 |
| Solar limit of a perfect absorber with the same gap (%) | 0.1 | 0.3 | 0.1 ± 0.1 | 0.1 |
| Reflectance at 589 nm (%) | 7.1 | 7.1 | 7.1 ± 0.1 | 0.0 |

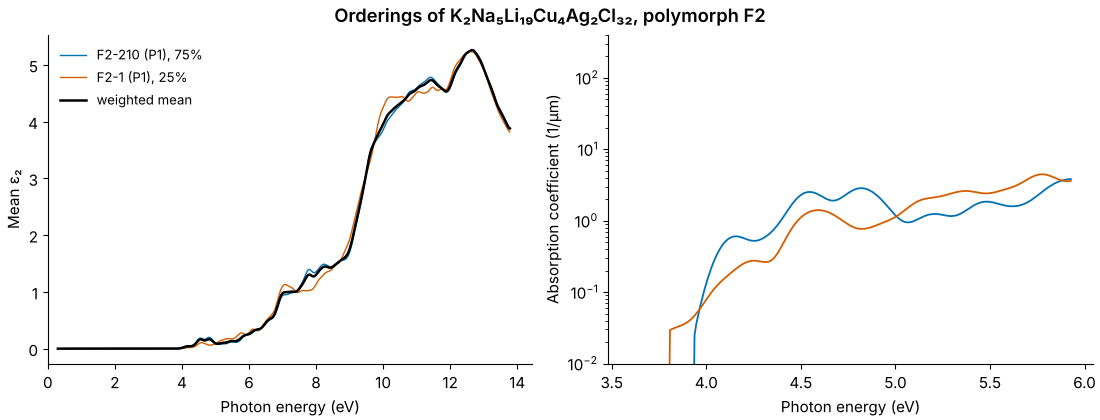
The mean ε₂ of each ordering, with the weight that it stands for at 300 K, and their weighted mean, smoothed by 0.05 eV (left), and each one's absorption near its edge (right). Any shift is each ordering's own.

### Limits

The shift rests on HSE06. Another hybrid can give another gap, which the error bars don't cover.

The exciton's radius is too small for the hydrogen model, so its binding is only a rough size.

Local fields differ between the axes, so they can change the birefringence by far more than its error bar here. A self-consistent response to a field includes them, and this spectrum doesn't.

Gaussians at a few k-points give the absorption just above the edge as separate bumps, and what they spill under the least direct gap is cut from ε₂ but kept in ε₁. So the onset and any thin film's efficiency are rough.

HSE06's gap may not have fully settled, since a run with more cycles gives a slightly different one. The error bars don't cover that.



Further known sources of error: the limited number of empty bands; the electrons' incomplete convergence.

## The gap against temperature of K2Na5Li19Cu4Ag2Cl32 in polymorph F2

Structure: F2-210 (P1), 64 atoms, which stands for 75% of the polymorph's weight at 300 K; these results are for that ordering alone

Atoms move even at 0 K, and that moves the band edges. The shift is found here by freezing the motion. In a supercell every phonon is given its root mean square amplitude at a temperature, with a random sign, and DFT gives the levels of that one arrangement. Each pattern of signs is calculated forward and reversed, which cancels every term that is odd in the displacements, and several patterns show how much is left of the cross terms between modes. The same signs serve at every temperature. Freezing the atoms is sound between levels that lie far more than a phonon's energy apart, and is rough for closer ones.

The levels are from VASP with r²SCAN+rVV10 at a cutoff of 500 eV. The density is summed at the one wave vector (¼, ¼, ¼) of the supercell, which can split degenerate levels a little, and the wave vectors of the band edges are added with no weight. The weighted point alone sets the Fermi level, so the occupations that VASP prints at the others mean nothing, and the edges are found by counting bands. Only differences from the same supercell at rest are used. A single edge's shift is measured from the cell's mean electrostatic potential, and only the gap's is free of that reference.

### The supercells and their phonons

A displaced supercell samples only the phonons whose waves fit it, so it should be wide in every direction. Among the multiples of the cell of its size, the roundest was taken, and a smaller one to show how much the size matters.

| Supercell | Atoms | Rows, in the cell's vectors | Lengths (Å) | Volume (Å³) |
| --- | --- | --- | --- | --- |
| Main | 128 | −1 1 0; 0 1 −1; −1 −1 0 | 12.23, 13.39, 16.02 | 2380 |
| Small | 64 | 1 0 0; 0 1 0; 0 0 1 | 9.77, 10.37, 13.23 | 1190 |

The phonons come from PET-MAD, a potential learned from r²SCAN, which is the one meant here unless another is named, by displacements of 0.02 Å at DFT's lattice. Its atoms were first relaxed, and moved by at most 0.084 Å. The modes are then laid on DFT's own positions. All of that took 209 s of wall time on 16 virtual x86-64 CPUs (AMD EPYC), loading included. The main supercell has 381 modes besides the translations, all real. Their frequencies in THz are:

```
0.88 0.93 0.96 1.02 1.04 1.07 1.14 1.17 1.21 1.27 1.27 1.31 1.31 1.33 1.39 1.39
1.41 1.46 1.50 1.52 1.57 1.58 1.63 1.63 1.68 1.69 1.74 1.76 1.80 1.84 1.85 1.89
1.90 1.92 1.98 1.98 1.99 2.03 2.04 2.12 2.14 2.18 2.21 2.23 2.25 2.29 2.32 2.32
2.39 2.41 2.42 2.44 2.48 2.48 2.48 2.54 2.55 2.60 2.61 2.67 2.67 2.72 2.73 2.73
2.77 2.78 2.80 2.82 2.83 2.88 2.89 2.91 2.93 2.94 2.97 2.98 3.01 3.04 3.05 3.06
3.11 3.13 3.16 3.16 3.20 3.20 3.24 3.26 3.27 3.29 3.31 3.32 3.33 3.33 3.37 3.38
3.43 3.45 3.45 3.48 3.49 3.50 3.50 3.54 3.54 3.56 3.57 3.57 3.62 3.63 3.64 3.68
3.68 3.69 3.70 3.71 3.76 3.77 3.78 3.81 3.81 3.85 3.87 3.89 3.91 3.94 3.96 3.96
3.98 4.00 4.01 4.01 4.04 4.09 4.11 4.13 4.14 4.16 4.16 4.19 4.20 4.22 4.24 4.24
4.25 4.27 4.29 4.29 4.30 4.32 4.32 4.36 4.39 4.39 4.40 4.44 4.44 4.48 4.50 4.52
4.54 4.55 4.55 4.57 4.62 4.62 4.63 4.64 4.65 4.67 4.71 4.73 4.74 4.76 4.77 4.79
4.81 4.81 4.83 4.84 4.86 4.87 4.88 4.88 4.90 4.91 4.92 4.94 4.94 4.95 4.99 5.00
5.03 5.04 5.05 5.07 5.08 5.09 5.11 5.14 5.17 5.18 5.19 5.21 5.22 5.25 5.26 5.27
5.31 5.32 5.33 5.33 5.34 5.35 5.37 5.38 5.41 5.42 5.43 5.45 5.46 5.49 5.51 5.53
5.54 5.55 5.57 5.57 5.60 5.61 5.63 5.65 5.65 5.67 5.69 5.72 5.73 5.74 5.76 5.79
5.79 5.79 5.84 5.84 5.86 5.87 5.92 5.95 5.97 5.98 6.00 6.02 6.04 6.05 6.06 6.10
6.10 6.12 6.12 6.15 6.18 6.20 6.21 6.21 6.23 6.24 6.26 6.29 6.30 6.32 6.32 6.36
6.36 6.39 6.42 6.42 6.45 6.46 6.50 6.50 6.52 6.52 6.55 6.60 6.60 6.62 6.65 6.67
6.68 6.69 6.74 6.75 6.77 6.80 6.81 6.83 6.85 6.86 6.89 6.93 6.94 6.97 6.99 7.01
7.06 7.06 7.07 7.08 7.10 7.14 7.17 7.21 7.22 7.31 7.33 7.36 7.42 7.43 7.44 7.47
7.52 7.54 7.58 7.60 7.64 7.69 7.72 7.75 7.75 7.84 7.84 7.90 7.93 7.95 8.00 8.02
8.07 8.08 8.12 8.17 8.27 8.29 8.29 8.41 8.50 8.54 8.58 8.64 8.76 8.83 8.87 8.93
9.04 9.10 9.21 9.26 9.35 9.48 9.52 9.58 9.69 9.81 9.82 9.87 10.00 10.03 10.18 10.32
10.33 10.40 10.40 10.47 10.49 10.58 10.66 10.83 10.96 11.02 11.03 11.36 11.51
```

A mode of angular frequency ω has the mean square amplitude σ² = (ħ/2ω) coth(ħω/2kT), in coordinates weighted by the square root of the mass. Summed over the modes, that gives each element's root mean square displacement along one axis, in pm:

| T (K) | Na | Cu | Li | Ag | K | Cl |
| --- | --- | --- | --- | --- | --- | --- |
| 0 | 7.1 | 6.6 | 10.8 | 5.4 | 6.2 | 6.1 |
| 75 | 8.1 | 10.1 | 11.4 | 8.5 | 7.7 | 7.1 |
| 150 | 10.2 | 13.8 | 13.2 | 11.7 | 10.1 | 9.1 |
| 300 | 13.8 | 19.4 | 17.3 | 16.5 | 13.9 | 12.4 |
| 600 | 19.3 | 27.4 | 23.8 | 23.2 | 19.6 | 17.4 |

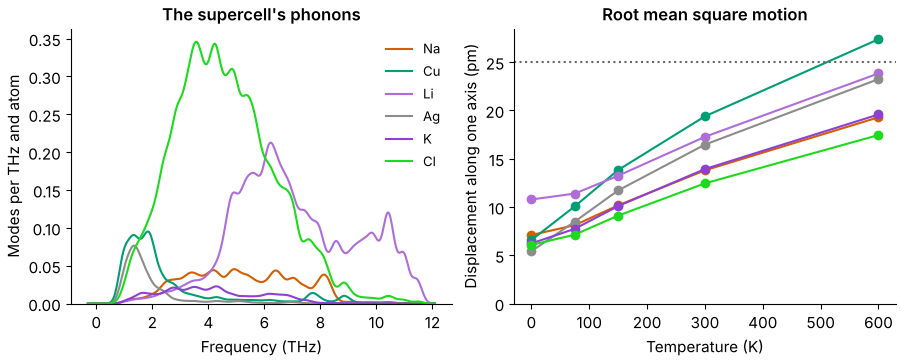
The phonons from which the supercell of 128 atoms is displaced, divided among the elements by their shares of each mode's kinetic energy (left), and each element's harmonic motion (right). Temperatures at which any element passes the dotted line aren't used.

Harmonic motion is taken as a guide only up to 25 pm, and the supercells are displaced as at 0, 150 and 300 K.

### The main supercell, of 128 atoms

At rest its 832 electrons fill 416 bands. VASP's settings, its cycles and its levels round the gap were:

```
ENCUT = 500
EDIFF = 3.84e-05
NBANDS = 532
ISMEAR = 0
SIGMA = 0.02
METAGGA = R2SCAN
LUSE_VDW = True
BPARAM = 11.95
CPARAM = 0.0093
ISYM = -1
```

```
       N       E                     dE             d eps       ncg     rms          rms(c)
DAV:   1    -0.978701437977E+03   -0.97870E+03   -0.24202E+01  2595   0.117E+01    0.100E+01
DAV:   2    -0.978441067389E+03    0.26037E+00   -0.61362E+00  3000   0.114E+01    0.638E+00
DAV:   3    -0.978457135310E+03   -0.16068E-01   -0.13826E+00  3510   0.390E+00    0.425E+00
DAV:   4    -0.978468123077E+03   -0.10988E-01   -0.17453E-01  3390   0.191E+00    0.133E+00
DAV:   5    -0.978469737503E+03   -0.16144E-02   -0.13545E-01  3630   0.110E+00    0.626E-01
DAV:   6    -0.978468770735E+03    0.96677E-03   -0.22309E-02  3630   0.471E-01    0.379E-01
DAV:   7    -0.978468539636E+03    0.23110E-03   -0.87559E-03  3645   0.204E-01    0.267E-01
DAV:   8    -0.978468275504E+03    0.26413E-03   -0.18061E-03  3360   0.102E-01    0.139E-01
DAV:   9    -0.978468077326E+03    0.19818E-03   -0.47049E-04  2685   0.895E-02    0.920E-02
DAV:  10    -0.978468007754E+03    0.69572E-04   -0.24286E-04  2205   0.430E-02    0.658E-02
DAV:  11    -0.978467951231E+03    0.56522E-04   -0.18158E-04  2430   0.460E-02    0.287E-02
DAV:  12    -0.978467941412E+03    0.98193E-05   -0.18953E-04  2400   0.355E-02
   1 F= -.97846794E+03 E0= -.97846794E+03  d E =-.169683E-44
```

```
 k-point     2 :       0.0000    0.0000    0.0000
  band No.  band energies     occupation
    411       3.0063      2.00000
    412       3.0073      2.00000
    413       3.0835      2.00000
    414       3.0941      2.00000
    415       3.0958      2.00000
    416       3.1216      2.00000
    417       5.6113      0.00000
    418       6.2246      0.00000
    419       6.4885      0.00000
    420       6.5314      0.00000
    421       6.9804      0.00000
    422       7.0425      0.00000
```

In the supercell's zone the valence edge lies at Γ, and the conduction edge at Γ. The gap at rest is 5.6113 − 3.1216 = 2.4897 eV, the energy is −978.4679 eV, and the root mean square force 0.013 eV/Å.

Vibrations mix levels that are closer than a phonon's energy, which here reaches 48 meV. So each edge is followed as the mean of a group of levels, cut off at the widest spacing that starts within 48 meV of the edge and ends beyond 35 meV. That is the mean of 4 levels within 0.038 eV for the valence edge, at 3.0987 eV, and one level for the conduction edge, at 5.6113 eV. Their separation at rest is 2.5126 eV, and its change is taken as the gap's shift.

#### Main supercell at 0 K

Pattern 1, forward: 12 cycles, energy −976.4183 eV, root mean square force 0.200 eV/Å.

```
 k-point     2 :       0.0000    0.0000    0.0000
  band No.  band energies     occupation
    411       3.0616      2.00000
    412       3.1358      2.00000
    413       3.1547      2.00000
    414       3.1634      2.00000
    415       3.1827      2.00000
    416       3.1989      2.00000
    417       5.6887      0.00000
    418       6.3108      0.00000
    419       6.6009      0.00000
    420       6.6702      0.00000
    421       7.0411      0.00000
    422       7.1113      0.00000
```

Pattern 1, reversed: 12 cycles, energy −976.2490 eV, root mean square force 0.219 eV/Å.

```
 k-point     2 :       0.0000    0.0000    0.0000
  band No.  band energies     occupation
    411       2.8606      2.00000
    412       2.9225      2.00000
    413       2.9417      2.00000
    414       2.9532      2.00000
    415       2.9810      2.00000
    416       3.0674      2.00000
    417       5.4823      0.00000
    418       6.0958      0.00000
    419       6.2899      0.00000
    420       6.3647      0.00000
    421       6.8158      0.00000
    422       6.8891      0.00000
```

Pattern 2, forward: 12 cycles, energy −976.3440 eV, root mean square force 0.208 eV/Å.

```
 k-point     2 :       0.0000    0.0000    0.0000
  band No.  band energies     occupation
    411       2.9316      2.00000
    412       2.9337      2.00000
    413       2.9417      2.00000
    414       2.9693      2.00000
    415       3.0566      2.00000
    416       3.1422      2.00000
    417       5.5339      0.00000
    418       6.1457      0.00000
    419       6.2726      0.00000
    420       6.6935      0.00000
    421       6.8078      0.00000
    422       6.9388      0.00000
```

Pattern 2, reversed: 12 cycles, energy −976.3921 eV, root mean square force 0.204 eV/Å.

```
 k-point     2 :       0.0000    0.0000    0.0000
  band No.  band energies     occupation
    411       2.9768      2.00000
    412       3.0510      2.00000
    413       3.0597      2.00000
    414       3.1035      2.00000
    415       3.2071      2.00000
    416       3.2463      2.00000
    417       5.5598      0.00000
    418       6.1917      0.00000
    419       6.2945      0.00000
    420       6.6881      0.00000
    421       6.9970      0.00000
    422       7.0549      0.00000
```

Pattern 3, forward: 12 cycles, energy −976.3181 eV, root mean square force 0.214 eV/Å.

```
 k-point     2 :       0.0000    0.0000    0.0000
  band No.  band energies     occupation
    411       2.8726      2.00000
    412       2.9717      2.00000
    413       3.0042      2.00000
    414       3.0243      2.00000
    415       3.0406      2.00000
    416       3.0982      2.00000
    417       5.5034      0.00000
    418       6.0970      0.00000
    419       6.3229      0.00000
    420       6.5088      0.00000
    421       6.8485      0.00000
    422       6.9515      0.00000
```

Pattern 3, reversed: 12 cycles, energy −976.3559 eV, root mean square force 0.206 eV/Å.

```
 k-point     2 :       0.0000    0.0000    0.0000
  band No.  band energies     occupation
    411       3.0001      2.00000
    412       3.0716      2.00000
    413       3.0920      2.00000
    414       3.1188      2.00000
    415       3.1494      2.00000
    416       3.2429      2.00000
    417       5.6130      0.00000
    418       6.2809      0.00000
    419       6.4993      0.00000
    420       6.6508      0.00000
    421       6.9206      0.00000
    422       7.0609      0.00000
```

| Pattern | Separation, forward (eV) | Reversed (eV) | Their mean (eV) | Less that at rest (meV) | Valence edge's shift (meV) | Conduction edge's shift (meV) |
| --- | --- | --- | --- | --- | --- | --- |
| 1 | 2.5138 | 2.4965 | 2.5051 | −7.4 | −18.4 | −25.8 |
| 2 | 2.5065 | 2.4057 | 2.4561 | −56.5 | −8.0 | −64.4 |
| 3 | 2.4616 | 2.4622 | 2.4619 | −50.7 | −2.4 | −53.1 |

The mean shift of the gap is −38.2 meV, with a standard error of 15.5 meV over the 3 patterns.

#### Main supercell at 150 K

Pattern 1, forward: 12 cycles, energy −975.1705 eV, root mean square force 0.251 eV/Å.

```
 k-point     2 :       0.0000    0.0000    0.0000
  band No.  band energies     occupation
    411       3.0753      2.00000
    412       3.1161      2.00000
    413       3.1260      2.00000
    414       3.1581      2.00000
    415       3.2008      2.00000
    416       3.2034      2.00000
    417       5.6991      0.00000
    418       6.3275      0.00000
    419       6.5914      0.00000
    420       6.6683      0.00000
    421       6.9991      0.00000
    422       7.0533      0.00000
```

Pattern 1, reversed: 12 cycles, energy −974.8966 eV, root mean square force 0.271 eV/Å.

```
 k-point     2 :       0.0000    0.0000    0.0000
  band No.  band energies     occupation
    411       2.8423      2.00000
    412       2.8794      2.00000
    413       2.9171      2.00000
    414       2.9352      2.00000
    415       2.9463      2.00000
    416       3.0093      2.00000
    417       5.4467      0.00000
    418       6.0623      0.00000
    419       6.2269      0.00000
    420       6.3008      0.00000
    421       6.7484      0.00000
    422       6.8487      0.00000
```

Pattern 2, forward: 12 cycles, energy −975.1593 eV, root mean square force 0.251 eV/Å.

```
 k-point     2 :       0.0000    0.0000    0.0000
  band No.  band energies     occupation
    411       2.8629      2.00000
    412       2.8724      2.00000
    413       2.8794      2.00000
    414       2.9553      2.00000
    415       3.0097      2.00000
    416       3.0766      2.00000
    417       5.5340      0.00000
    418       6.1494      0.00000
    419       6.2814      0.00000
    420       6.6758      0.00000
    421       6.7989      0.00000
    422       6.9067      0.00000
```

Pattern 2, reversed: 12 cycles, energy −975.2794 eV, root mean square force 0.241 eV/Å.

```
 k-point     2 :       0.0000    0.0000    0.0000
  band No.  band energies     occupation
    411       2.9352      2.00000
    412       3.0494      2.00000
    413       3.0920      2.00000
    414       3.1463      2.00000
    415       3.2010      2.00000
    416       3.2850      2.00000
    417       5.5324      0.00000
    418       6.1517      0.00000
    419       6.2878      0.00000
    420       6.6658      0.00000
    421       6.9759      0.00000
    422       7.0062      0.00000
```

Pattern 3, forward: 12 cycles, energy −975.0490 eV, root mean square force 0.266 eV/Å.

```
 k-point     2 :       0.0000    0.0000    0.0000
  band No.  band energies     occupation
    411       2.8658      2.00000
    412       2.8946      2.00000
    413       2.9791      2.00000
    414       3.0153      2.00000
    415       3.0464      2.00000
    416       3.0817      2.00000
    417       5.4751      0.00000
    418       6.0603      0.00000
    419       6.2599      0.00000
    420       6.4945      0.00000
    421       6.7937      0.00000
    422       6.9091      0.00000
```

Pattern 3, reversed: 12 cycles, energy −975.0935 eV, root mean square force 0.257 eV/Å.

```
 k-point     2 :       0.0000    0.0000    0.0000
  band No.  band energies     occupation
    411       2.9811      2.00000
    412       3.0144      2.00000
    413       3.0429      2.00000
    414       3.0724      2.00000
    415       3.1565      2.00000
    416       3.2505      2.00000
    417       5.5932      0.00000
    418       6.2579      0.00000
    419       6.4755      0.00000
    420       6.6325      0.00000
    421       6.8844      0.00000
    422       7.0300      0.00000
```

| Pattern | Separation, forward (eV) | Reversed (eV) | Their mean (eV) | Less that at rest (meV) | Valence edge's shift (meV) | Conduction edge's shift (meV) |
| --- | --- | --- | --- | --- | --- | --- |
| 1 | 2.5270 | 2.4947 | 2.5109 | −1.7 | −36.7 | −38.4 |
| 2 | 2.5537 | 2.3513 | 2.4525 | −60.0 | −18.1 | −78.1 |
| 3 | 2.4445 | 2.4626 | 2.4536 | −59.0 | −18.2 | −77.1 |

The mean shift of the gap is −40.2 meV, with a standard error of 19.3 meV over the 3 patterns.

#### Main supercell at 300 K

Pattern 1, forward: 12 cycles, energy −972.4905 eV, root mean square force 0.367 eV/Å.

```
 k-point     2 :       0.0000    0.0000    0.0000
  band No.  band energies     occupation
    411       3.0069      2.00000
    412       3.0956      2.00000
    413       3.1065      2.00000
    414       3.1502      2.00000
    415       3.2093      2.00000
    416       3.2277      2.00000
    417       5.7031      0.00000
    418       6.3414      0.00000
    419       6.5747      0.00000
    420       6.6737      0.00000
    421       6.9139      0.00000
    422       6.9916      0.00000
```

Pattern 1, reversed: 12 cycles, energy −971.7285 eV, root mean square force 0.426 eV/Å.

```
 k-point     2 :       0.0000    0.0000    0.0000
  band No.  band energies     occupation
    411       2.7722      2.00000
    412       2.8061      2.00000
    413       2.8674      2.00000
    414       2.8898      2.00000
    415       2.9038      2.00000
    416       2.9509      2.00000
    417       5.3850      0.00000
    418       5.9943      0.00000
    419       6.1225      0.00000
    420       6.2079      0.00000
    421       6.6359      0.00000
    422       6.7514      0.00000
```

Pattern 2, forward: 12 cycles, energy −972.5450 eV, root mean square force 0.357 eV/Å.

```
 k-point     2 :       0.0000    0.0000    0.0000
  band No.  band energies     occupation
    411       2.7772      2.00000
    412       2.8165      2.00000
    413       2.8254      2.00000
    414       2.9126      2.00000
    415       2.9686      2.00000
    416       3.0021      2.00000
    417       5.4955      0.00000
    418       6.0993      0.00000
    419       6.2516      0.00000
    420       6.6239      0.00000
    421       6.7753      0.00000
    422       6.8621      0.00000
```

Pattern 2, reversed: 12 cycles, energy −972.8803 eV, root mean square force 0.332 eV/Å.

```
 k-point     2 :       0.0000    0.0000    0.0000
  band No.  band energies     occupation
    411       2.9177      2.00000
    412       3.0577      2.00000
    413       3.1160      2.00000
    414       3.1451      2.00000
    415       3.2119      2.00000
    416       3.3377      2.00000
    417       5.4885      0.00000
    418       6.0645      0.00000
    419       6.2928      0.00000
    420       6.6335      0.00000
    421       6.9372      0.00000
    422       6.9578      0.00000
```

Pattern 3, forward: 12 cycles, energy −972.2255 eV, root mean square force 0.392 eV/Å.

```
 k-point     2 :       0.0000    0.0000    0.0000
  band No.  band energies     occupation
    411       2.7974      2.00000
    412       2.8868      2.00000
    413       2.9364      2.00000
    414       2.9911      2.00000
    415       3.0307      2.00000
    416       3.0457      2.00000
    417       5.4069      0.00000
    418       5.9710      0.00000
    419       6.1678      0.00000
    420       6.4735      0.00000
    421       6.6818      0.00000
    422       6.8520      0.00000
```

Pattern 3, reversed: 12 cycles, energy −972.2728 eV, root mean square force 0.395 eV/Å.

```
 k-point     2 :       0.0000    0.0000    0.0000
  band No.  band energies     occupation
    411       2.9410      2.00000
    412       2.9515      2.00000
    413       3.0078      2.00000
    414       3.0827      2.00000
    415       3.1682      2.00000
    416       3.2691      2.00000
    417       5.5599      0.00000
    418       6.2228      0.00000
    419       6.4321      0.00000
    420       6.6364      0.00000
    421       6.8114      0.00000
    422       6.9988      0.00000
```

| Pattern | Separation, forward (eV) | Reversed (eV) | Their mean (eV) | Less that at rest (meV) | Valence edge's shift (meV) | Conduction edge's shift (meV) |
| --- | --- | --- | --- | --- | --- | --- |
| 1 | 2.5297 | 2.4820 | 2.5059 | −6.7 | −60.6 | −67.2 |
| 2 | 2.5683 | 2.2858 | 2.4271 | −85.5 | −33.8 | −119.3 |
| 3 | 2.4059 | 2.4280 | 2.4169 | −95.6 | −32.3 | −127.9 |

The mean shift of the gap is −62.6 meV, with a standard error of 28.1 meV over the 3 patterns.

### The small supercell, of 64 atoms

At rest its 416 electrons fill 208 bands. VASP's settings, its cycles and its levels round the gap were:

```
ENCUT = 500
EDIFF = 1.92e-05
NBANDS = 266
ISMEAR = 0
SIGMA = 0.02
METAGGA = R2SCAN
LUSE_VDW = True
BPARAM = 11.95
CPARAM = 0.0093
ISYM = -1
```

```
       N       E                     dE             d eps       ncg     rms          rms(c)
DAV:   1    -0.489426232123E+03   -0.48943E+03   -0.13132E+01  1335   0.130E+01    0.789E+00
DAV:   2    -0.489229414199E+03    0.19682E+00   -0.41150E+00  1515   0.132E+01    0.479E+00
DAV:   3    -0.489207497029E+03    0.21917E-01   -0.75183E-01  1665   0.427E+00    0.295E+00
DAV:   4    -0.489215716951E+03   -0.82199E-02   -0.13753E-01  1650   0.200E+00    0.961E-01
DAV:   5    -0.489217423311E+03   -0.17064E-02   -0.77423E-02  1770   0.111E+00    0.396E-01
DAV:   6    -0.489216469421E+03    0.95389E-03   -0.80999E-03  1845   0.451E-01    0.290E-01
DAV:   7    -0.489215976695E+03    0.49273E-03   -0.22923E-03  1620   0.136E-01    0.156E-01
DAV:   8    -0.489215746530E+03    0.23016E-03   -0.76178E-04  1650   0.119E-01    0.752E-02
DAV:   9    -0.489215702496E+03    0.44034E-04   -0.18125E-04  1350   0.637E-02    0.656E-02
DAV:  10    -0.489215656116E+03    0.46380E-04   -0.13299E-04  1365   0.526E-02    0.357E-02
DAV:  11    -0.489215643623E+03    0.12493E-04   -0.16629E-04  1590   0.487E-02    0.176E-02
DAV:  12    -0.489215638720E+03    0.49034E-05   -0.14701E-05   840   0.210E-02
   1 F= -.48921564E+03 E0= -.48921564E+03  d E =-.502306E-25
```

```
 k-point     2 :       0.0000    0.0000    0.0000
  band No.  band energies     occupation
    203       2.7337      2.00000
    204       2.7694      2.00000
    205       2.8648      2.00000
    206       3.0062      2.00000
    207       3.0944      2.00000
    208       3.1226      2.00000
    209       5.6109      0.00000
    210       6.5312      0.00000
    211       7.0422      0.00000
    212       7.3834      0.00000
    213       7.3909      0.00000
    214       7.5909      0.00000
```

In the supercell's zone the valence edge lies at Γ, and the conduction edge at Γ. The gap at rest is 5.6109 − 3.1226 = 2.4883 eV, the energy is −489.2156 eV, and the root mean square force 0.012 eV/Å.

Vibrations mix levels that are closer than a phonon's energy, which here reaches 47 meV. So each edge is followed as the mean of a group of levels, cut off at the widest spacing that starts within 47 meV of the edge and ends beyond 35 meV. That is the mean of 2 levels within 0.028 eV for the valence edge, at 3.1085 eV, and one level for the conduction edge, at 5.6109 eV. Their separation at rest is 2.5024 eV, and its change is taken as the gap's shift.

#### Small supercell at 300 K

Pattern 1, forward: 12 cycles, energy −486.2972 eV, root mean square force 0.336 eV/Å.

```
 k-point     2 :       0.0000    0.0000    0.0000
  band No.  band energies     occupation
    203       2.5701      2.00000
    204       2.6118      2.00000
    205       2.7303      2.00000
    206       2.8236      2.00000
    207       2.8819      2.00000
    208       2.9711      2.00000
    209       5.4985      0.00000
    210       6.3725      0.00000
    211       6.6173      0.00000
    212       7.0775      0.00000
    213       7.3584      0.00000
    214       7.3601      0.00000
```

Pattern 1, reversed: 12 cycles, energy −486.4191 eV, root mean square force 0.330 eV/Å.

```
 k-point     2 :       0.0000    0.0000    0.0000
  band No.  band energies     occupation
    203       2.6811      2.00000
    204       2.7785      2.00000
    205       2.8274      2.00000
    206       2.9581      2.00000
    207       3.0133      2.00000
    208       3.0227      2.00000
    209       5.5707      0.00000
    210       6.4648      0.00000
    211       6.9358      0.00000
    212       7.2248      0.00000
    213       7.3371      0.00000
    214       7.5446      0.00000
```

Pattern 2, forward: 13 cycles, energy −486.2410 eV, root mean square force 0.379 eV/Å.

```
 k-point     2 :       0.0000    0.0000    0.0000
  band No.  band energies     occupation
    203       2.4946      2.00000
    204       2.5308      2.00000
    205       2.6369      2.00000
    206       2.6709      2.00000
    207       2.8047      2.00000
    208       2.8367      2.00000
    209       5.4671      0.00000
    210       6.3309      0.00000
    211       6.8303      0.00000
    212       7.0249      0.00000
    213       7.1487      0.00000
    214       7.2591      0.00000
```

Pattern 2, reversed: 12 cycles, energy −485.9286 eV, root mean square force 0.421 eV/Å.

```
 k-point     2 :       0.0000    0.0000    0.0000
  band No.  band energies     occupation
    203       2.7498      2.00000
    204       2.8236      2.00000
    205       2.8401      2.00000
    206       3.0706      2.00000
    207       3.0820      2.00000
    208       3.2319      2.00000
    209       5.6838      0.00000
    210       6.5225      0.00000
    211       7.1270      0.00000
    212       7.4420      0.00000
    213       7.5039      0.00000
    214       7.5934      0.00000
```

| Pattern | Separation, forward (eV) | Reversed (eV) | Their mean (eV) | Less that at rest (meV) | Valence edge's shift (meV) | Conduction edge's shift (meV) |
| --- | --- | --- | --- | --- | --- | --- |
| 1 | 2.5720 | 2.5527 | 2.5624 | +60.0 | −136.2 | −76.3 |
| 2 | 2.6464 | 2.5268 | 2.5866 | +84.2 | −119.7 | −35.4 |

The mean shift of the gap is +72.1 meV, with a standard error of 12.1 meV over the 2 patterns.

### Wider groups of levels

Displacements also make the edge's levels repel those a little further out. That narrows the gap in the real crystal too, but a supercell holds only a few of those levels, and one that happens to lie close can push far too hard. In a flat band the outermost level is also just that of the site which the displacements favour most. The mean of a wider group, cut off at the widest spacing between 0.15 and 0.35 eV from the edge, has none of these effects among its own levels, real or not, though it keeps those with deeper ones, and may take in other bands that move differently. Its difference from the edge's own shift is counted as an error. In the main supercell the wide groups have 6 and 1 of the valence and conduction levels, whose means lie 2.5432 eV apart at rest. In the small supercell the wide groups have 3 and 1 of the valence and conduction levels, whose means lie 2.5365 eV apart at rest.

| Supercell | T (K) | Pattern | Separation, forward (eV) | Reversed (eV) | Their mean less that at rest (meV) |
| --- | --- | --- | --- | --- | --- |
| Main | 0 | 1 | 2.5392 | 2.5279 | −9.7 |
| Main | 0 | 2 | 2.5380 | 2.4524 | −48.0 |
| Main | 0 | 3 | 2.5015 | 2.5005 | −42.2 |
| Main | 150 | 1 | 2.5525 | 2.5251 | −4.4 |
| Main | 150 | 2 | 2.5913 | 2.4143 | −40.4 |
| Main | 150 | 3 | 2.4946 | 2.5069 | −42.4 |
| Main | 300 | 1 | 2.5704 | 2.5200 | +2.0 |
| Main | 300 | 2 | 2.6118 | 2.3575 | −58.6 |
| Main | 300 | 3 | 2.4589 | 2.4899 | −68.8 |
| Small | 300 | 1 | 2.6063 | 2.5727 | +53.0 |
| Small | 300 | 2 | 2.6963 | 2.5556 | +89.5 |

### The amplitudes against DFT's forces

The displaced supercells also test the amplitudes. DFT's forces F do the work W = −F·u against the displacements u, which for harmonic motion is twice the energy E above rest. So 2E − W/2 is the quadratic part of DFT's energy, which should equal the potential's harmonic energy, and W/2 − E is the quartic part.

| T (K) | Pattern | Potential's harmonic energy (eV) | E, mean of the pair (eV) | W, mean of the pair (eV) | Quadratic part (eV) | Quartic part (eV) |
| --- | --- | --- | --- | --- | --- | --- |
| 0 | 1 | 2.029 | 2.134 | 4.397 | 2.070 | 0.064 |
| 0 | 2 | 2.029 | 2.100 | 4.298 | 2.051 | 0.049 |
| 0 | 3 | 2.029 | 2.131 | 4.389 | 2.067 | 0.064 |
| 150 | 1 | 3.083 | 3.434 | 7.396 | 3.171 | 0.263 |
| 150 | 2 | 3.083 | 3.249 | 6.769 | 3.113 | 0.136 |
| 150 | 3 | 3.083 | 3.397 | 7.244 | 3.171 | 0.225 |
| 300 | 1 | 5.255 | 6.358 | 14.831 | 5.302 | 1.057 |
| 300 | 2 | 5.255 | 5.755 | 12.405 | 5.308 | 0.447 |
| 300 | 3 | 5.255 | 6.219 | 14.128 | 5.374 | 0.845 |

The mean work over twice the potential's mean harmonic energy is r = 1.075 at 0 K, r = 1.157 at 150 K and r = 1.312 at 300 K. A ratio above 1, from either part, means that DFT's own amplitudes would be smaller. Their squares, and with them the shift, go as 1/√r at 0 K and nearer to 1/r when warm.

### Along molecular dynamics at 300 K

Harmonic displacements can strain bonds that real motion would keep, both because they run in straight lines and because the potential's modes are laid on DFT's positions, which aren't quite its own. As a check, the main supercell was also run by classical Langevin dynamics in PET-MAD at the static lattice, in steps of 3 fs. Its 11.4 ps took 900 s of wall time on 16 virtual x86-64 CPUs (Intel(R) Xeon(R) Processor @ 2.80GHz), loading included. Every atom was given a mass of 30 u, which leaves classical averages over positions unchanged. This has the potential's full anharmonicity, and no zero-point motion. The shifts are measured from the potential's own structure at rest, which cancels part of its error in the structure. In DFT that structure lies +0.030 eV from the one used above, with a root mean square force of 0.024 eV/Å, and its levels were:

```
 k-point     2 :       0.0000    0.0000    0.0000
  band No.  band energies     occupation
    411       3.0797      2.00000
    412       3.0811      2.00000
    413       3.1157      2.00000
    414       3.1280      2.00000
    415       3.1554      2.00000
    416       3.1785      2.00000
    417       5.6242      0.00000
    418       6.2426      0.00000
    419       6.4633      0.00000
    420       6.5182      0.00000
    421       7.0169      0.00000
    422       7.0706      0.00000
```

Its gap is 2.4457 eV, −44.0 meV from that of DFT's structure. As above, the valence edge is the mean of 4 and the conduction edge of 1 of its levels, and their separation is 5.6242 − 3.1444 = 2.4798 eV.

Snapshot 1, at 3 ps:

```
 k-point     2 :       0.0000    0.0000    0.0000
  band No.  band energies     occupation
    411       2.9580      2.00000
    412       2.9872      2.00000
    413       3.0227      2.00000
    414       3.0919      2.00000
    415       3.1368      2.00000
    416       3.3662      2.00000
    417       5.6689      0.00000
    418       6.2736      0.00000
    419       6.4408      0.00000
    420       6.6589      0.00000
    421       7.0469      0.00000
    422       7.0834      0.00000
```

Snapshot 2, at 4.2 ps:

```
 k-point     2 :       0.0000    0.0000    0.0000
  band No.  band energies     occupation
    411       2.9260      2.00000
    412       2.9551      2.00000
    413       3.0134      2.00000
    414       3.2103      2.00000
    415       3.3075      2.00000
    416       3.3407      2.00000
    417       5.5737      0.00000
    418       6.2518      0.00000
    419       6.3297      0.00000
    420       6.4616      0.00000
    421       6.7217      0.00000
    422       6.7761      0.00000
```

Snapshot 3, at 5.4 ps:

```
 k-point     2 :       0.0000    0.0000    0.0000
  band No.  band energies     occupation
    411       3.0613      2.00000
    412       3.0910      2.00000
    413       3.1204      2.00000
    414       3.1697      2.00000
    415       3.3061      2.00000
    416       3.3374      2.00000
    417       5.5837      0.00000
    418       6.1474      0.00000
    419       6.3647      0.00000
    420       6.4466      0.00000
    421       6.9298      0.00000
    422       7.0353      0.00000
```

Snapshot 4, at 6.6 ps:

```
 k-point     2 :       0.0000    0.0000    0.0000
  band No.  band energies     occupation
    411       3.0183      2.00000
    412       3.0359      2.00000
    413       3.0520      2.00000
    414       3.1236      2.00000
    415       3.1555      2.00000
    416       3.3529      2.00000
    417       5.4834      0.00000
    418       6.0689      0.00000
    419       6.1422      0.00000
    420       6.3704      0.00000
    421       6.8571      0.00000
    422       6.9097      0.00000
```

Snapshot 5, at 7.8 ps:

```
 k-point     2 :       0.0000    0.0000    0.0000
  band No.  band energies     occupation
    411       2.9933      2.00000
    412       3.0347      2.00000
    413       3.1580      2.00000
    414       3.1674      2.00000
    415       3.2880      2.00000
    416       3.5139      2.00000
    417       5.6289      0.00000
    418       6.2348      0.00000
    419       6.3673      0.00000
    420       6.5115      0.00000
    421       6.7319      0.00000
    422       6.9173      0.00000
```

Snapshot 6, at 9 ps:

```
 k-point     2 :       0.0000    0.0000    0.0000
  band No.  band energies     occupation
    411       2.9977      2.00000
    412       3.0047      2.00000
    413       3.0609      2.00000
    414       3.0757      2.00000
    415       3.1456      2.00000
    416       3.1766      2.00000
    417       5.5272      0.00000
    418       6.1126      0.00000
    419       6.2473      0.00000
    420       6.6429      0.00000
    421       6.8992      0.00000
    422       7.0603      0.00000
```

Snapshot 7, at 10.2 ps:

```
 k-point     2 :       0.0000    0.0000    0.0000
  band No.  band energies     occupation
    411       2.9089      2.00000
    412       2.9332      2.00000
    413       2.9504      2.00000
    414       3.0233      2.00000
    415       3.1479      2.00000
    416       3.2095      2.00000
    417       5.5018      0.00000
    418       6.0950      0.00000
    419       6.3631      0.00000
    420       6.4682      0.00000
    421       6.7291      0.00000
    422       6.8138      0.00000
```

Snapshot 8, at 11.4 ps:

```
 k-point     2 :       0.0000    0.0000    0.0000
  band No.  band energies     occupation
    411       2.8940      2.00000
    412       2.9072      2.00000
    413       2.9562      2.00000
    414       3.0100      2.00000
    415       3.0632      2.00000
    416       3.0714      2.00000
    417       5.6292      0.00000
    418       6.2991      0.00000
    419       6.4825      0.00000
    420       6.5621      0.00000
    421       6.7305      0.00000
    422       6.9431      0.00000
```

| Snapshot | Potential's energy above rest (eV) | DFT's (eV) | Valence edge (eV) | Conduction edge (eV) | Shift of their separation (meV) | The same by the wide groups (meV) |
| --- | --- | --- | --- | --- | --- | --- |
| 1 | 4.375 | 4.446 | 3.1544 | 5.6689 | +34.7 | +74.0 |
| 2 | 4.793 | 4.810 | 3.2180 | 5.5737 | −124.1 | −52.9 |
| 3 | 5.051 | 5.146 | 3.2334 | 5.5837 | −129.5 | −98.4 |
| 4 | 4.328 | 4.415 | 3.1710 | 5.4834 | −167.4 | −140.8 |
| 5 | 5.049 | 5.100 | 3.2818 | 5.6289 | −132.7 | −64.8 |
| 6 | 4.579 | 4.709 | 3.1147 | 5.5272 | −67.3 | −50.8 |
| 7 | 5.212 | 5.236 | 3.0828 | 5.5018 | −60.8 | −28.2 |
| 8 | 4.762 | 4.726 | 3.0252 | 5.6292 | +124.2 | +144.4 |

The mean shift is −65.4 meV, with a standard error of 35.0 meV over the 8 snapshots. The wide groups, of 6 and 1 levels, give −27.2 meV, and that difference, the standard error and the difference between the two gaps at rest make an error bar of 67.9 meV in quadrature. DFT's mean energy above rest is 1.01 times the potential's. In the snapshots the root mean square displacements along one axis are 14.2 pm for Na, 25.9 pm for Cu, 16.4 pm for Li, 15.3 pm for Ag, 14.7 pm for K and 12.0 pm for Cl, and the farthest that any atom lies from its site is 1.18 Å.

### Polar waves longer than the supercell

A periodic supercell holds no wave longer than itself, and so misses the long-range field of those longitudinal optical phonons, which binds a free electron and a free hole. That part is added by Fröhlich's model, to lowest order, over a sphere of wave vectors with the volume of the supercell's zone. Its radius is q = (6π²/2380)^(1/3) = 0.2920 Å⁻¹. A phonon of energy ħω and strength s moves an edge of mass m into the gap by s (e²k/π) [(n + 1) arctan(q/k) + (n/2) ln|(q − k)/(q + k)|], where k = √(2mω/ħ), n is its Bose occupation and e² = 14.400 eV Å. The second term, for absorption, works against the first, so this part need not grow on warming. Its singularity at q = k is rounded off over a tenth of k.

The phonons and strengths are the poles of the inverse of the direction-averaged permittivity, from this structure's Born charges, modes at Γ and electronic permittivity, ε∞ = 2.990. Those three are taken from the calculation of the permittivity and Born charges, by perturbation theory and finite displacements. The strengths add up to 0.2618, which is 1/ε∞ less the inverse of the static permittivity. The bands' curvatures are second differences of VASP's r²SCAN levels in the relaxed structure, at each edge and 0.05 Å⁻¹ to either side of it:

| Inverse mass (1/mₑ) | Along x | Along y | Along z |
| --- | --- | --- | --- |
| Holes | 0.063 | 0.105 | 0.000 |
| Electrons | 1.449 | 2.026 | 1.029 |

The masses are the inverses of these, and are capped at 50 electron masses. An inverse mass under 0.1 means that the level moves by under 1 meV over that step, or the wrong way, so it shows little more than that the band is flat there. The formula is averaged over 400 directions d, along each of which the inverse mass is the sum of d²/m over x, y and z.

| Phonon (meV) | Strength s | Hole at 0 K (meV) | Electron at 0 K (meV) | Hole at 150 K (meV) | Electron at 150 K (meV) | Hole at 300 K (meV) | Electron at 300 K (meV) |
| --- | --- | --- | --- | --- | --- | --- | --- |
| 4.28 | 0.0013 | 0.9 | 0.2 | 2.0 | 0.8 | 3.3 | 1.5 |
| 4.72 | 0.0020 | 1.5 | 0.4 | 2.9 | 1.2 | 4.7 | 2.2 |
| 4.86 | 0.0005 | 0.4 | 0.1 | 0.7 | 0.3 | 1.1 | 0.5 |
| 5.27 | 0.0010 | 0.7 | 0.2 | 1.3 | 0.6 | 2.0 | 1.0 |
| 5.48 | 0.0006 | 0.5 | 0.1 | 0.8 | 0.4 | 1.2 | 0.6 |
| 5.71 | 0.0002 | 0.2 | 0.0 | 0.3 | 0.1 | 0.4 | 0.2 |
| 5.84 | 0.0049 | 3.9 | 1.1 | 6.1 | 2.8 | 8.8 | 4.9 |
| 6.02 | 0.0027 | 2.1 | 0.6 | 3.2 | 1.5 | 4.6 | 2.6 |
| 6.22 | 0.0018 | 1.5 | 0.4 | 2.1 | 1.0 | 3.0 | 1.8 |
| 6.60 | 0.0019 | 1.5 | 0.4 | 2.1 | 1.0 | 2.8 | 1.8 |
| 6.93 | 0.0003 | 0.2 | 0.1 | 0.3 | 0.1 | 0.4 | 0.3 |
| 6.99 | 0.0006 | 0.5 | 0.1 | 0.6 | 0.3 | 0.8 | 0.6 |
| 7.40 | 0.0006 | 0.5 | 0.1 | 0.6 | 0.3 | 0.8 | 0.6 |
| 7.52 | 0.0003 | 0.2 | 0.1 | 0.3 | 0.2 | 0.4 | 0.3 |
| 7.62 | 0.0003 | 0.2 | 0.1 | 0.3 | 0.1 | 0.3 | 0.2 |
| 7.95 | 0.0008 | 0.7 | 0.2 | 0.8 | 0.4 | 0.9 | 0.7 |
| 8.06 | 0.0004 | 0.4 | 0.1 | 0.4 | 0.2 | 0.5 | 0.4 |
| 8.42 | 0.0004 | 0.3 | 0.1 | 0.4 | 0.2 | 0.4 | 0.3 |
| 8.56 | 0.0006 | 0.5 | 0.2 | 0.6 | 0.3 | 0.6 | 0.5 |
| 8.86 | 0.0009 | 0.8 | 0.2 | 0.8 | 0.5 | 0.9 | 0.8 |
| 9.18 | 0.0001 | 0.1 | 0.0 | 0.1 | 0.1 | 0.1 | 0.1 |
| 9.26 | 0.0011 | 1.0 | 0.3 | 1.0 | 0.5 | 1.0 | 0.9 |
| 9.70 | 0.0002 | 0.2 | 0.0 | 0.2 | 0.1 | 0.1 | 0.1 |
| 10.17 | 0.0009 | 0.8 | 0.2 | 0.8 | 0.4 | 0.7 | 0.7 |
| 10.32 | 0.0007 | 0.7 | 0.2 | 0.6 | 0.3 | 0.5 | 0.6 |
| 10.47 | 0.0001 | 0.1 | 0.0 | 0.1 | 0.1 | 0.1 | 0.1 |
| 10.64 | 0.0004 | 0.4 | 0.1 | 0.4 | 0.2 | 0.3 | 0.3 |
| 10.91 | 0.0003 | 0.3 | 0.1 | 0.3 | 0.1 | 0.2 | 0.2 |
| 11.06 | 0.0005 | 0.4 | 0.1 | 0.4 | 0.2 | 0.3 | 0.4 |
| 11.45 | 0.0010 | 0.9 | 0.3 | 0.8 | 0.5 | 0.6 | 0.7 |
| 11.94 | 0.0004 | 0.4 | 0.1 | 0.4 | 0.2 | 0.3 | 0.3 |
| 12.09 | 0.0005 | 0.5 | 0.1 | 0.4 | 0.2 | 0.3 | 0.4 |
| 12.28 | 0.0002 | 0.2 | 0.1 | 0.2 | 0.1 | 0.1 | 0.1 |
| 12.46 | 0.0003 | 0.3 | 0.1 | 0.3 | 0.2 | 0.2 | 0.2 |
| 12.57 | 0.0002 | 0.2 | 0.1 | 0.2 | 0.1 | 0.1 | 0.2 |
| 12.88 | 0.0002 | 0.2 | 0.1 | 0.2 | 0.1 | 0.1 | 0.2 |
| 12.94 | 0.0002 | 0.2 | 0.1 | 0.1 | 0.1 | 0.1 | 0.1 |
| 13.37 | 0.0002 | 0.2 | 0.1 | 0.2 | 0.1 | 0.1 | 0.2 |
| 13.45 | 0.0003 | 0.3 | 0.1 | 0.3 | 0.1 | 0.2 | 0.2 |
| 13.63 | 0.0003 | 0.2 | 0.1 | 0.2 | 0.1 | 0.1 | 0.2 |
| 13.79 | 0.0002 | 0.2 | 0.1 | 0.2 | 0.1 | 0.1 | 0.2 |
| 13.96 | 0.0002 | 0.2 | 0.1 | 0.2 | 0.1 | 0.1 | 0.2 |
| 14.05 | 0.0003 | 0.3 | 0.1 | 0.3 | 0.2 | 0.2 | 0.2 |
| 14.33 | 0.0005 | 0.5 | 0.2 | 0.4 | 0.3 | 0.3 | 0.4 |
| 14.59 | 0.0001 | 0.1 | 0.0 | 0.1 | 0.1 | 0.1 | 0.1 |
| 14.69 | 0.0006 | 0.6 | 0.2 | 0.5 | 0.3 | 0.3 | 0.4 |
| 14.98 | 0.0003 | 0.3 | 0.1 | 0.2 | 0.1 | 0.1 | 0.2 |
| 15.02 | 0.0003 | 0.3 | 0.1 | 0.2 | 0.1 | 0.1 | 0.2 |
| 15.21 | 0.0004 | 0.4 | 0.1 | 0.4 | 0.2 | 0.2 | 0.3 |
| 15.43 | 0.0001 | 0.1 | 0.0 | 0.1 | 0.0 | 0.1 | 0.1 |
| 15.81 | 0.0003 | 0.3 | 0.1 | 0.3 | 0.2 | 0.2 | 0.2 |
| 16.04 | 0.0005 | 0.5 | 0.2 | 0.4 | 0.2 | 0.2 | 0.3 |
| 16.29 | 0.0002 | 0.2 | 0.1 | 0.1 | 0.1 | 0.1 | 0.1 |
| 16.64 | 0.0002 | 0.2 | 0.1 | 0.1 | 0.1 | 0.1 | 0.1 |
| 16.86 | 0.0004 | 0.4 | 0.1 | 0.3 | 0.2 | 0.2 | 0.3 |
| 17.02 | 0.0002 | 0.2 | 0.1 | 0.2 | 0.1 | 0.1 | 0.2 |
| 17.10 | 0.0001 | 0.1 | 0.0 | 0.1 | 0.1 | 0.1 | 0.1 |
| 17.56 | 0.0004 | 0.5 | 0.2 | 0.4 | 0.2 | 0.2 | 0.3 |
| 18.27 | 0.0002 | 0.2 | 0.1 | 0.2 | 0.1 | 0.1 | 0.1 |
| 19.24 | 0.0004 | 0.4 | 0.1 | 0.3 | 0.2 | 0.2 | 0.2 |
| 19.38 | 0.0003 | 0.3 | 0.1 | 0.3 | 0.1 | 0.2 | 0.2 |
| 19.94 | 0.0003 | 0.3 | 0.1 | 0.2 | 0.1 | 0.1 | 0.2 |
| 20.21 | 0.0002 | 0.2 | 0.1 | 0.2 | 0.1 | 0.1 | 0.1 |
| 20.27 | 0.0003 | 0.3 | 0.1 | 0.2 | 0.1 | 0.1 | 0.2 |
| 20.35 | 0.0003 | 0.3 | 0.1 | 0.2 | 0.1 | 0.1 | 0.2 |
| 20.54 | 0.0005 | 0.5 | 0.2 | 0.4 | 0.2 | 0.3 | 0.3 |
| 20.89 | 0.0003 | 0.3 | 0.1 | 0.3 | 0.1 | 0.2 | 0.2 |
| 20.97 | 0.0003 | 0.3 | 0.1 | 0.3 | 0.1 | 0.2 | 0.2 |
| 21.25 | 0.0004 | 0.5 | 0.2 | 0.4 | 0.2 | 0.2 | 0.3 |
| 21.40 | 0.0002 | 0.3 | 0.1 | 0.2 | 0.1 | 0.1 | 0.2 |
| 21.47 | 0.0004 | 0.4 | 0.1 | 0.3 | 0.2 | 0.2 | 0.2 |
| 21.69 | 0.0003 | 0.3 | 0.1 | 0.3 | 0.1 | 0.2 | 0.2 |
| 21.91 | 0.0004 | 0.5 | 0.2 | 0.4 | 0.2 | 0.2 | 0.3 |
| 22.03 | 0.0001 | 0.1 | 0.0 | 0.1 | 0.0 | 0.1 | 0.1 |
| 22.49 | 0.0004 | 0.5 | 0.2 | 0.4 | 0.2 | 0.3 | 0.3 |
| 22.70 | 0.0002 | 0.2 | 0.1 | 0.2 | 0.1 | 0.1 | 0.1 |
| 22.82 | 0.0003 | 0.4 | 0.1 | 0.3 | 0.2 | 0.2 | 0.2 |
| 23.00 | 0.0003 | 0.3 | 0.1 | 0.3 | 0.1 | 0.2 | 0.2 |
| 23.13 | 0.0005 | 0.5 | 0.2 | 0.4 | 0.2 | 0.3 | 0.3 |
| 23.23 | 0.0004 | 0.4 | 0.2 | 0.4 | 0.2 | 0.2 | 0.2 |
| 23.37 | 0.0001 | 0.2 | 0.1 | 0.1 | 0.1 | 0.1 | 0.1 |
| 23.76 | 0.0005 | 0.5 | 0.2 | 0.5 | 0.2 | 0.3 | 0.3 |
| 23.97 | 0.0013 | 1.5 | 0.5 | 1.3 | 0.6 | 0.9 | 0.8 |
| 24.09 | 0.0004 | 0.4 | 0.2 | 0.4 | 0.2 | 0.3 | 0.2 |
| 24.20 | 0.0003 | 0.3 | 0.1 | 0.2 | 0.1 | 0.2 | 0.2 |
| 24.35 | 0.0002 | 0.2 | 0.1 | 0.2 | 0.1 | 0.1 | 0.1 |
| 24.44 | 0.0004 | 0.4 | 0.1 | 0.3 | 0.2 | 0.2 | 0.2 |
| 24.71 | 0.0006 | 0.7 | 0.2 | 0.6 | 0.3 | 0.4 | 0.4 |
| 24.92 | 0.0005 | 0.6 | 0.2 | 0.5 | 0.2 | 0.3 | 0.3 |
| 25.06 | 0.0002 | 0.2 | 0.1 | 0.2 | 0.1 | 0.1 | 0.1 |
| 25.22 | 0.0003 | 0.3 | 0.1 | 0.3 | 0.1 | 0.2 | 0.2 |
| 25.36 | 0.0003 | 0.3 | 0.1 | 0.3 | 0.1 | 0.2 | 0.2 |
| 25.62 | 0.0006 | 0.7 | 0.3 | 0.6 | 0.3 | 0.4 | 0.4 |
| 25.81 | 0.0011 | 1.2 | 0.5 | 1.1 | 0.5 | 0.8 | 0.7 |
| 25.94 | 0.0002 | 0.2 | 0.1 | 0.2 | 0.1 | 0.1 | 0.1 |
| 26.00 | 0.0003 | 0.3 | 0.1 | 0.3 | 0.1 | 0.2 | 0.2 |
| 26.19 | 0.0002 | 0.2 | 0.1 | 0.2 | 0.1 | 0.1 | 0.1 |
| 26.59 | 0.0001 | 0.1 | 0.1 | 0.1 | 0.1 | 0.1 | 0.1 |
| 26.74 | 0.0003 | 0.4 | 0.1 | 0.3 | 0.2 | 0.2 | 0.2 |
| 26.94 | 0.0007 | 0.7 | 0.3 | 0.7 | 0.3 | 0.5 | 0.4 |
| 27.15 | 0.0014 | 1.5 | 0.6 | 1.4 | 0.7 | 1.0 | 0.8 |
| 27.36 | 0.0012 | 1.3 | 0.5 | 1.2 | 0.6 | 0.9 | 0.7 |
| 27.57 | 0.0003 | 0.3 | 0.1 | 0.3 | 0.1 | 0.2 | 0.2 |
| 27.66 | 0.0006 | 0.7 | 0.3 | 0.6 | 0.3 | 0.5 | 0.4 |
| 27.81 | 0.0020 | 2.3 | 0.9 | 2.1 | 1.0 | 1.6 | 1.2 |
| 28.04 | 0.0005 | 0.5 | 0.2 | 0.5 | 0.2 | 0.4 | 0.3 |
| 28.30 | 0.0016 | 1.7 | 0.7 | 1.6 | 0.7 | 1.2 | 1.0 |
| 28.83 | 0.0002 | 0.2 | 0.1 | 0.2 | 0.1 | 0.1 | 0.1 |
| 28.94 | 0.0006 | 0.7 | 0.3 | 0.6 | 0.3 | 0.5 | 0.4 |
| 29.21 | 0.0011 | 1.2 | 0.5 | 1.1 | 0.5 | 0.9 | 0.6 |
| 29.32 | 0.0010 | 1.1 | 0.4 | 1.0 | 0.5 | 0.8 | 0.6 |
| 29.67 | 0.0004 | 0.5 | 0.2 | 0.4 | 0.2 | 0.3 | 0.3 |
| 30.04 | 0.0067 | 7.5 | 3.0 | 7.0 | 3.2 | 5.6 | 4.0 |
| 30.29 | 0.0007 | 0.8 | 0.3 | 0.7 | 0.3 | 0.6 | 0.4 |
| 30.75 | 0.0002 | 0.2 | 0.1 | 0.2 | 0.1 | 0.2 | 0.1 |
| 31.59 | 0.0007 | 0.8 | 0.3 | 0.8 | 0.4 | 0.6 | 0.4 |
| 31.79 | 0.0005 | 0.6 | 0.2 | 0.5 | 0.2 | 0.4 | 0.3 |
| 31.99 | 0.0010 | 1.1 | 0.5 | 1.1 | 0.5 | 0.9 | 0.6 |
| 32.58 | 0.0026 | 2.9 | 1.2 | 2.8 | 1.3 | 2.3 | 1.6 |
| 33.21 | 0.0012 | 1.3 | 0.5 | 1.3 | 0.6 | 1.1 | 0.7 |
| 33.34 | 0.0018 | 2.1 | 0.9 | 2.0 | 0.9 | 1.7 | 1.1 |
| 33.70 | 0.0005 | 0.6 | 0.2 | 0.6 | 0.3 | 0.5 | 0.3 |
| 34.02 | 0.0006 | 0.7 | 0.3 | 0.7 | 0.3 | 0.6 | 0.4 |
| 34.12 | 0.0002 | 0.2 | 0.1 | 0.2 | 0.1 | 0.2 | 0.1 |
| 35.18 | 0.0036 | 4.1 | 1.7 | 4.0 | 1.8 | 3.4 | 2.2 |
| 35.45 | 0.0019 | 2.1 | 0.9 | 2.1 | 0.9 | 1.8 | 1.1 |
| 36.62 | 0.0098 | 11.3 | 4.7 | 11.0 | 5.0 | 9.7 | 5.9 |
| 37.36 | 0.0096 | 11.1 | 4.7 | 10.8 | 4.9 | 9.6 | 5.8 |
| 38.72 | 0.0034 | 4.0 | 1.7 | 3.9 | 1.8 | 3.5 | 2.1 |
| 39.14 | 0.0058 | 6.8 | 2.9 | 6.6 | 3.0 | 6.0 | 3.5 |
| 39.64 | 0.0016 | 1.9 | 0.8 | 1.8 | 0.8 | 1.7 | 1.0 |
| 40.37 | 0.0031 | 3.6 | 1.6 | 3.6 | 1.6 | 3.2 | 1.9 |
| 40.70 | 0.0127 | 14.9 | 6.4 | 14.6 | 6.6 | 13.3 | 7.7 |
| 42.33 | 0.0102 | 11.9 | 5.2 | 11.8 | 5.3 | 10.8 | 6.1 |
| 42.68 | 0.0076 | 8.9 | 3.9 | 8.8 | 4.0 | 8.2 | 4.6 |
| 43.12 | 0.0067 | 7.9 | 3.5 | 7.8 | 3.5 | 7.2 | 4.1 |
| 43.79 | 0.0026 | 3.0 | 1.3 | 3.0 | 1.4 | 2.8 | 1.6 |
| 44.49 | 0.0055 | 6.5 | 2.9 | 6.4 | 2.9 | 6.0 | 3.3 |
| 45.45 | 0.0203 | 24.0 | 10.6 | 23.8 | 10.9 | 22.3 | 12.3 |
| 46.19 | 0.0373 | 44.2 | 19.7 | 43.8 | 20.1 | 41.2 | 22.6 |
| 47.51 | 0.0416 | 49.4 | 22.2 | 48.9 | 22.6 | 46.3 | 25.3 |
| Sum | 0.2618 | 294.0 | 122.0 | 294.4 | 136.5 | 276.0 | 169.2 |

Both edges move into the gap, so its shift is minus their sum. A band isn't parabolic over the whole sphere, so the sum is repeated with every mass halved and doubled, and the larger change is its error bar.

| T (K) | Shift of the gap (meV) | With the masses halved | Doubled | Error bar |
| --- | --- | --- | --- | --- |
| 0 | −416.1 | −355.0 | −474.9 | 61.1 |
| 150 | −430.8 | −376.4 | −477.1 | 54.4 |
| 300 | −445.2 | −396.0 | −485.0 | 49.2 |

Fröhlich's coupling constant, the sum of s e²k/2ħω averaged over directions, is 24.08 for holes and 4.70 for electrons with these masses. The carriers' calculation uses its own bands' thermally averaged masses and one effective phonon, so its constants differ.

### Thermal expansion

The supercells keep the static lattice. In the calculation of compression and biaxial strain, VASP's relaxations under pressure changed this polymorph's gap by dE/d ln V = −3.04 eV. The calculation of thermal expansion and heat capacity works to first order in the phonons' Grüneisen tensors, in the structure search's learned potential, which isn't PET-MAD. It gave the volume's expansion coefficient, in 10⁻⁶/K, as 78.7 at 100 K, 104.0 at 200 K and 110.6 at 300 K. That is joined by straight lines from zero at 0 K and integrated. This leaves out the expansion by zero-point motion, and takes the cell to swell in the shape in which it shrinks under pressure.

| T (K) | ΔV/V | Shift of the gap (meV) |
| --- | --- | --- |
| 150 | 0.00819 | −3.04 eV × 0.00819 = −24.9 |
| 300 | 0.02380 | −3.04 eV × 0.02380 = −72.3 |

### Error bars and the sum

The sampling error is the standard error over the patterns. The error from the choice of levels is the difference from the wide groups' mean shifts, of −33.3 meV at 0 K, −29.1 meV at 150 K and −41.8 meV at 300 K. The error from the size is the difference between the two supercells' wide groups at 300 K, |−41.8 − (+71.2)| = 113.0 meV, or that difference's standard error of 28.7 meV if it is more. It includes the smaller supercell's sampling noise and its coarser sum over the electrons' wave vectors, and tests no direction in which the two are equally long. At another temperature it is multiplied by the ratio of the wide groups' shifts, capped at 2. The error from the amplitudes is the shift times |1/√r − 1| at 0 K, and times |1/r − 1| above.

| T (K) | Sampling (meV) | Choice of levels (meV) | Supercell's size, by the wider groups (meV) | Amplitudes (meV) | In quadrature (meV) | DFT's restoring work over the harmonic one |
| --- | --- | --- | --- | --- | --- | --- |
| 0 | 15.5 | 4.9 | 90.0 | 1.3 | 91.4 | 1.07 |
| 150 | 19.3 | 11.1 | 78.7 | 5.5 | 81.9 | 1.16 |
| 300 | 28.1 | 20.8 | 113.0 | 14.9 | 119.3 | 1.31 |

The parts add up as follows, and their bars in quadrature.

| T (K) | In the supercell (meV) | By longer polar waves (meV) | By expansion (meV) | In all (meV) |
| --- | --- | --- | --- | --- |
| 0 | −38 ± 91 | −416 ± 61 | 0 | −454 ± 110 |
| 150 | −40 ± 82 | −431 ± 54 | −25 | −496 ± 98 |
| 300 | −63 ± 119 | −445 ± 49 | −72 | −580 ± 129 |
| 300, by classical dynamics | −65 ± 68 | −445 ± 49 | −72 | −582 ± 84 |

Between 150 and 300 K the slope is (−580 − (−496))/150 = −0.560 meV/K. The patterns' own slopes in the supercell are −0.033, −0.170 and −0.244 meV/K, with a standard error of 0.062. The errors from the levels, the size and the amplitudes change between those temperatures by 0.064, 0.229 and 0.063 meV/K, and all four in quadrature give ±0.254 meV/K.

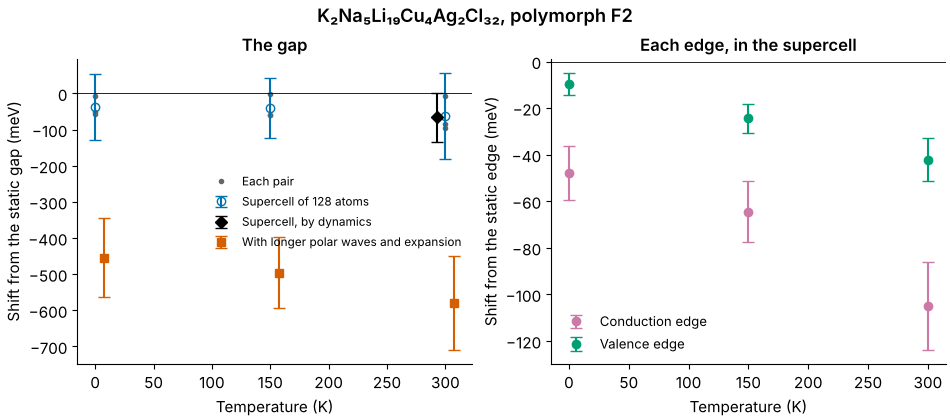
The gap's shift from its value with the atoms at rest, with its error bars (left), and each edge's shift in the main supercell, with its standard error (right). Points of one temperature are set a little apart. The diamond is measured from the potential's own structure at rest.

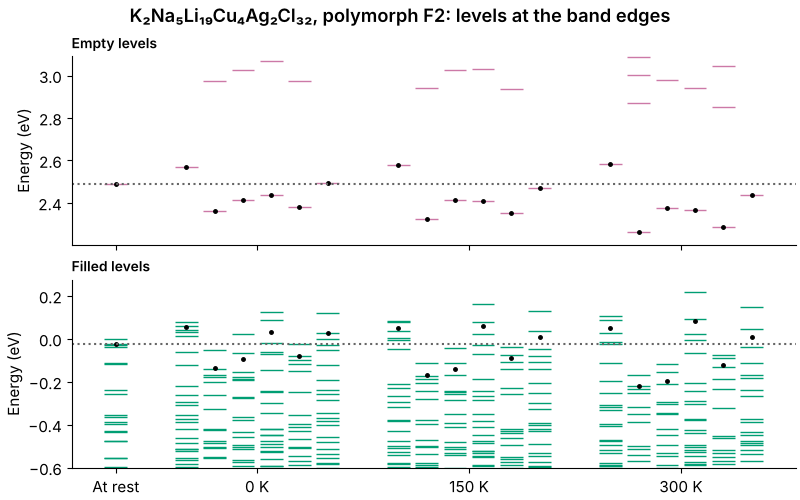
The levels at each band edge's wave vector in the main supercell, at rest and in each displaced arrangement that is used, measured from the highest filled level at rest. Black dots are the means that stand for the edges, and the dotted lines are those at rest.

### Limits

No bar covers the functional's error in the coupling, or the error of the expansion's part. Self-trapping and spin–orbit coupling are left out. Each edge is followed at one wave vector, and another may pass it.

At 300 K DFT's restoring work is over 1.25 times the harmonic one. The amplitudes' error is then one-sided, towards a smaller shift.

The row by dynamics has 8 snapshots of the potential's anharmonic motion, in which DFT's energy above rest is 1.01 times the potential's and atoms lie up to 1.18 Å from their sites. It is measured from the potential's own structure, whose gap is 2.446 eV and on which DFT's root mean square force is 0.02 eV/Å. Its bar covers that gap's difference from DFT's structure's, sampling and the choice of levels. It lacks the supercell's zero-point motion, so it can't be set against the row at 0 K.

Fröhlich's coupling constant is 24.1 for holes and 4.7 for electrons, from the masses at the very edges and summed over all polar phonons (thermally averaged masses and one effective phonon, as used for mobility, give other values). The longer polar waves are taken only to lowest order, which no bar covers.

The longer polar waves' part is for a free electron and a free hole, and would be smaller for a bound pair. Its bar is from halving and doubling the masses.

The expansion by zero-point motion is left out.

Harmonic motion would pass 25 pm at 600 K, so no harmonic displacements were made above 300 K.

Of the two rows at 300 K the harmonic one is the main result, as it has the zero-point motion, and the one by dynamics is a check on it.

### Wall time and hardware

Phonons by finite displacements in PET-MAD, supercells of 128 and 64 atoms: 209 s of wall time on 16 virtual x86-64 CPUs (AMD EPYC), loading included
VASP, r²SCAN+rVV10, self-consistent supercell of 128 atoms: a median of 21 min of wall time each (8 to 45 over 19 runs, to the nearest minute), on 60 virtual x86-64 CPUs of shared hosts
VASP, r²SCAN+rVV10, self-consistent supercell of 64 atoms: a median of 4 min of wall time each (3 to 5 over 5 runs, to the nearest minute), on 60 virtual x86-64 CPUs of shared hosts
VASP, r²SCAN+rVV10, snapshot of the dynamics in a supercell of 128 atoms: a median of 19 min of wall time each (16 to 32 over 9 runs, to the nearest minute), on 60 virtual x86-64 CPUs of shared hosts
Molecular dynamics in PET-MAD, 128 atoms, 3800 steps: 900 s of wall time on 16 virtual x86-64 CPUs (Intel(R) Xeon(R) Processor @ 2.80GHz), loading included

## Molecular dynamics of K2Na5Li19Cu4Ag2Cl32, polymorph F2

Classical molecular dynamics in a learned interatomic potential, by velocity Verlet with stochastic rescaling of the velocities and of the cell, which sample the constant-temperature, constant-pressure ensemble. It asks whether the structure survives heat, where it melts, and how its atoms move. The nuclei are classical, which overstates the heat capacity and the expansion of light or stiffly bound atoms near room temperature, and understates their motion. The potential has no explicit electrons. The runs last tens of picoseconds in small boxes, so surviving them shows that nothing happens quickly, and says nothing of slow decomposition.

Polymorph F2 has several orderings. Those run were F2-210 (75%) and F2-1 (25%), with the shares that they stand for at 300 K, by which the averages are weighted. No run is long enough for the orderings to come to equilibrium, so each keeps the one that it began with unless atoms are seen to move.

### Ordering F2-210

#### The box

Relaxed again in the learned potential, the cell has 64 atoms, with a = 9.791, b = 10.369 and c = 13.254 Å, α = 67.8°, β = 78.3° and γ = 74.8°. Its volume is 18.659 Å³ per atom, 0.4% more than in r²SCAN+rVV10. This is the smallest cell with its shortest edges, and all directions below refer to it.

| Atom | Element | x | y | z |
| --- | --- | --- | --- | --- |
| 1 | Na | 0.1960 | 0.7009 | 0.3924 |
| 2 | Cu | 0.4392 | 0.9765 | 0.2470 |
| 3 | Li | 0.0610 | 0.0870 | 0.1886 |
| 4 | Li | 0.6887 | 0.2012 | 0.1473 |
| 5 | Cu | 0.7672 | 0.3364 | 0.3205 |
| 6 | Li | 0.3181 | 0.3141 | 0.0883 |
| 7 | Li | 0.4242 | 0.4561 | 0.2586 |
| 8 | Li | 0.9347 | 0.4359 | 0.0323 |
| 9 | Li | 0.0657 | 0.5614 | 0.2021 |
| 10 | Li | 0.6870 | 0.6884 | 0.1483 |
| 11 | Li | 0.3146 | 0.8198 | 0.0865 |
| 12 | Cu | 0.5323 | 0.5796 | 0.4473 |
| 13 | Ag | 0.8169 | 0.8177 | 0.3346 |
| 14 | K | 0.5773 | 0.0505 | 0.4663 |
| 15 | K | 0.9057 | 0.4532 | 0.5263 |
| 16 | Na | 0.3156 | 0.8044 | 0.5984 |
| 17 | Ag | 0.3128 | 0.3086 | 0.5889 |
| 18 | Cu | 0.9168 | 0.9253 | 0.5765 |
| 19 | Na | 0.1658 | 0.1929 | 0.3973 |
| 20 | Li | 0.9487 | 0.9405 | 0.0231 |
| 21 | Li | 0.5576 | 0.0629 | 0.9688 |
| 22 | Li | 0.4378 | 0.4158 | 0.8004 |
| 23 | Li | 0.5606 | 0.5627 | 0.9693 |
| 24 | Na | 0.0575 | 0.5580 | 0.7248 |
| 25 | Cl | 0.4405 | 0.6791 | 0.7942 |
| 26 | Cl | 0.1873 | 0.9444 | 0.9099 |
| 27 | Cl | 0.0545 | 0.8129 | 0.7364 |
| 28 | Cl | 0.3143 | 0.5707 | 0.0924 |
| 29 | Cl | 0.6757 | 0.9197 | 0.6899 |
| 30 | Cl | 0.4400 | 0.1741 | 0.7959 |
| 31 | Cl | 0.2991 | 0.0559 | 0.6148 |
| 32 | Cl | 0.5565 | 0.8123 | 0.9757 |
| 33 | Cl | 0.9299 | 0.1479 | 0.5575 |
| 34 | Cl | 0.6724 | 0.4088 | 0.7028 |
| 35 | Cl | 0.5890 | 0.3358 | 0.4743 |
| 36 | Cl | 0.8069 | 0.0507 | 0.8606 |
| 37 | Cl | 0.1950 | 0.4469 | 0.3854 |
| 38 | Cl | 0.9458 | 0.7356 | 0.5239 |
| 39 | Cl | 0.8299 | 0.5567 | 0.3036 |
| 40 | Cl | 0.0497 | 0.2937 | 0.7380 |
| 41 | Cl | 0.4545 | 0.6739 | 0.2687 |
| 42 | Cl | 0.2551 | 0.9384 | 0.3843 |
| 43 | Cl | 0.0657 | 0.8278 | 0.1998 |
| 44 | Cl | 0.3135 | 0.5501 | 0.5993 |
| 45 | Cl | 0.6694 | 0.9446 | 0.1601 |
| 46 | Cl | 0.4461 | 0.2190 | 0.2587 |
| 47 | Cl | 0.3092 | 0.0654 | 0.0836 |
| 48 | Cl | 0.6020 | 0.7401 | 0.4971 |
| 49 | Cl | 0.9326 | 0.1902 | 0.0251 |
| 50 | Cl | 0.6880 | 0.4484 | 0.1359 |
| 51 | Cl | 0.5569 | 0.3070 | 0.9774 |
| 52 | Cl | 0.8366 | 0.1043 | 0.3095 |
| 53 | Cl | 0.1947 | 0.4220 | 0.9086 |
| 54 | Cl | 0.9260 | 0.6948 | 0.0297 |
| 55 | Cl | 0.8036 | 0.5604 | 0.8534 |
| 56 | Cl | 0.0813 | 0.3234 | 0.1889 |
| 57 | Li | 0.1858 | 0.1882 | 0.9017 |
| 58 | Li | 0.8018 | 0.8078 | 0.8588 |
| 59 | Li | 0.8072 | 0.3004 | 0.8570 |
| 60 | Na | 0.1848 | 0.6822 | 0.9138 |
| 61 | Li | 0.6668 | 0.6595 | 0.6909 |
| 62 | Li | 0.6846 | 0.1747 | 0.6862 |
| 63 | Li | 0.4325 | 0.9339 | 0.7969 |
| 64 | Li | 0.0569 | 0.0576 | 0.7297 |

It was repeated 2×2×1 times, which gives 256 atoms and a box 12.2 Å wide at its narrowest. The time step was 2 fs, set by the lightest atom.

#### Heating until it flows

Three independent runs began at 100 K and were heated at 20 K/ps at zero pressure, with the cell free to change size and shape. The first run's table has every element. Each row is a mean over 2 ps. An element's order is the projection of its 20 strongest Bragg amplitudes on those of the crystal at rest, Re Σ F(hkl) F₀(hkl)* / Σ |F₀(hkl)|². Vibration lowers it gently, and melting takes it to 0. Its move is the mean squared shift, in Å², of its atoms' mean positions since two rows before. The order counts as lost from where its mean over the atoms stays under 0.25, which sliding layers or turning groups can bring about too. The box flows from where every element's move stays over 1.5 Å².

| T (K) | Enthalpy (meV/atom) | V (Å³/atom) | Na order | Cu order | Li order | Ag order | K order | Cl order | Mean order | Na move | Cu move | Li move | Ag move | K move | Cl move |
| --- | --- | --- | --- | --- | --- | --- | --- | --- | --- | --- | --- | --- | --- | --- | --- |
| 120 | 0.0 | 18.917 | 0.98 | 0.96 | 0.96 | 0.98 | 0.99 | 0.97 | 0.97 | 0.00 | 0.00 | 0.00 | 0.00 | 0.00 | 0.00 |
| 160 | 10.9 | 19.077 | 0.98 | 0.96 | 0.95 | 0.98 | 0.99 | 0.95 | 0.95 | 0.00 | 0.01 | 0.00 | 0.00 | 0.00 | 0.00 |
| 200 | 21.4 | 19.129 | 0.97 | 0.93 | 0.93 | 0.98 | 0.99 | 0.95 | 0.95 | 0.00 | 0.03 | 0.00 | 0.00 | 0.00 | 0.00 |
| 240 | 31.5 | 19.290 | 0.96 | 0.92 | 0.91 | 0.98 | 0.98 | 0.93 | 0.93 | 0.00 | 0.02 | 0.00 | 0.00 | 0.00 | 0.00 |
| 280 | 43.6 | 19.403 | 0.95 | 0.91 | 0.90 | 0.97 | 0.98 | 0.91 | 0.91 | 0.00 | 0.06 | 0.00 | 0.01 | 0.01 | 0.01 |
| 320 | 52.3 | 19.566 | 0.95 | 0.90 | 0.88 | 0.96 | 0.98 | 0.90 | 0.90 | 0.00 | 0.04 | 0.01 | 0.00 | 0.00 | 0.01 |
| 360 | 63.3 | 19.548 | 0.94 | 0.88 | 0.86 | 0.95 | 0.97 | 0.89 | 0.89 | 0.00 | 0.10 | 0.01 | 0.02 | 0.01 | 0.01 |
| 400 | 76.4 | 19.740 | 0.94 | 0.87 | 0.85 | 0.96 | 0.97 | 0.89 | 0.88 | 0.00 | 0.05 | 0.01 | 0.01 | 0.00 | 0.01 |
| 440 | 84.8 | 19.841 | 0.94 | 0.82 | 0.83 | 0.94 | 0.96 | 0.87 | 0.86 | 0.01 | 0.13 | 0.01 | 0.02 | 0.01 | 0.01 |
| 480 | 96.9 | 19.928 | 0.92 | 0.83 | 0.81 | 0.93 | 0.95 | 0.85 | 0.85 | 0.00 | 0.13 | 0.01 | 0.01 | 0.01 | 0.01 |
| 520 | 108.4 | 20.111 | 0.92 | 0.80 | 0.79 | 0.94 | 0.95 | 0.84 | 0.84 | 0.01 | 0.14 | 0.01 | 0.03 | 0.01 | 0.01 |
| 560 | 122.4 | 20.350 | 0.92 | 0.79 | 0.75 | 0.91 | 0.95 | 0.81 | 0.81 | 0.01 | 0.16 | 0.02 | 0.02 | 0.01 | 0.02 |
| 600 | 138.8 | 20.522 | 0.88 | 0.74 | 0.76 | 0.83 | 0.92 | 0.77 | 0.78 | 0.02 | 0.24 | 0.03 | 0.36 | 0.06 | 0.04 |
| 640 | 147.2 | 20.579 | 0.87 | 0.67 | 0.73 | 0.83 | 0.93 | 0.79 | 0.78 | 0.02 | 0.64 | 0.03 | 0.19 | 0.03 | 0.04 |
| 680 | 158.9 | 21.000 | 0.84 | 0.55 | 0.71 | 0.85 | 0.91 | 0.74 | 0.74 | 0.07 | 1.81 | 0.05 | 0.43 | 0.08 | 0.05 |
| 720 | 176.7 | 21.329 | 0.81 | 0.61 | 0.63 | 0.78 | 0.87 | 0.67 | 0.68 | 0.04 | 0.44 | 0.15 | 0.54 | 0.11 | 0.06 |
| 760 | 174.5 | 21.028 | 0.81 | 0.57 | 0.66 | 0.66 | 0.89 | 0.72 | 0.71 | 0.09 | 3.44 | 0.66 | 2.49 | 0.08 | 0.05 |
| 800 | 199.1 | 21.794 | 0.76 | 0.49 | 0.54 | 0.70 | 0.86 | 0.63 | 0.62 | 0.10 | 1.83 | 0.54 | 1.09 | 0.12 | 0.11 |
| 840 | 221.9 | 22.257 | 0.69 | 0.36 | 0.46 | 0.46 | 0.79 | 0.56 | 0.53 | 0.32 | 2.93 | 1.05 | 1.15 | 0.21 | 0.14 |
| 880 | 240.1 | 22.517 | 0.66 | 0.31 | 0.46 | 0.19 | 0.76 | 0.55 | 0.51 | 0.92 | 3.43 | 2.04 | 3.67 | 0.58 | 0.19 |
| 920 | 263.4 | 23.348 | 0.48 | 0.17 | 0.34 | 0.07 | 0.65 | 0.41 | 0.37 | 2.23 | 9.58 | 3.36 | 8.60 | 3.02 | 0.55 |
| 960 | 280.4 | 23.781 | 0.23 | 0.08 | 0.10 | 0.01 | 0.28 | 0.13 | 0.13 | 2.88 | 11.20 | 7.35 | 14.84 | 5.28 | 2.10 |
| 1000 | 302.2 | 25.578 | 0.09 | -0.01 | 0.01 | 0.00 | 0.07 | 0.03 | 0.03 | 9.09 | 8.85 | 17.02 | 18.30 | 7.91 | 7.25 |
| 1040 | 323.8 | 25.972 | 0.03 | 0.01 | 0.00 | -0.02 | -0.03 | 0.00 | 0.00 | 17.77 | 14.49 | 17.57 | 12.48 | 7.06 | 9.98 |
| 1080 | 336.5 | 26.699 | 0.02 | 0.01 | 0.02 | -0.02 | 0.01 | 0.01 | 0.01 | 21.66 | 16.35 | 25.65 | 22.93 | 18.11 | 13.83 |
| 1120 | 356.0 | 27.476 | -0.02 | 0.01 | -0.01 | 0.02 | 0.01 | 0.00 | 0.00 | 35.11 | 22.27 | 25.23 | 18.98 | 18.39 | 17.66 |
| 1160 | 374.0 | 28.216 | -0.03 | 0.02 | 0.00 | -0.07 | 0.02 | 0.00 | 0.00 | 33.46 | 23.62 | 30.12 | 17.90 | 28.84 | 16.91 |

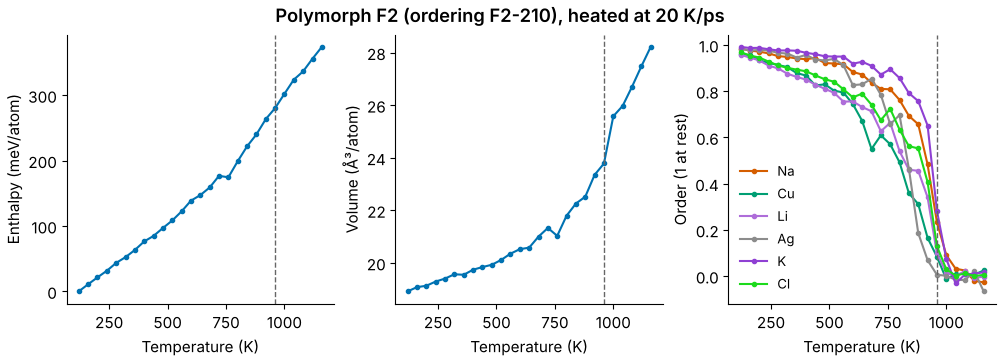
The enthalpy (from the first point), volume and each element's order as polymorph F2 (ordering F2-210) is heated at 20 K/ps in the learned potential. The dashed line, at 960 K, is where the order's mean over the atoms falls under 0.25 for good.

Heated at 20 K/ps, the crystal lost its order at about 960 K and flowed from there. A perfect crystal with no surface superheats at this rate, so it would melt below where it flowed.

Another run, with the order's mean over the atoms, and the least move among the elements:

| T (K) | Enthalpy (meV/atom) | V (Å³/atom) | Mean order | Move |
| --- | --- | --- | --- | --- |
| 120 | 0.0 | 18.903 | 0.97 | 0.00 |
| 160 | 9.9 | 18.992 | 0.96 | 0.00 |
| 200 | 20.4 | 19.117 | 0.95 | 0.00 |
| 240 | 31.4 | 19.243 | 0.93 | 0.00 |
| 280 | 43.9 | 19.406 | 0.91 | 0.00 |
| 320 | 51.3 | 19.378 | 0.91 | 0.00 |
| 360 | 63.9 | 19.598 | 0.89 | 0.00 |
| 400 | 74.8 | 19.810 | 0.88 | 0.01 |
| 440 | 87.7 | 19.806 | 0.86 | 0.00 |
| 480 | 98.9 | 19.927 | 0.86 | 0.00 |
| 520 | 106.0 | 19.988 | 0.85 | 0.00 |
| 560 | 118.5 | 20.197 | 0.82 | 0.01 |
| 600 | 130.0 | 20.477 | 0.80 | 0.01 |
| 640 | 142.6 | 20.533 | 0.78 | 0.02 |
| 680 | 162.9 | 20.977 | 0.72 | 0.02 |
| 720 | 170.1 | 21.333 | 0.70 | 0.04 |
| 760 | 183.2 | 21.558 | 0.69 | 0.05 |
| 800 | 209.4 | 21.882 | 0.59 | 0.10 |
| 840 | 218.2 | 22.052 | 0.53 | 0.18 |
| 880 | 241.8 | 22.703 | 0.35 | 0.47 |
| 920 | 266.9 | 23.430 | 0.14 | 1.45 |
| 960 | 295.7 | 24.584 | 0.03 | 4.78 |
| 1000 | 304.8 | 25.067 | 0.01 | 7.47 |
| 1040 | 315.0 | 25.964 | -0.01 | 7.52 |
| 1080 | 344.4 | 26.691 | 0.00 | 9.32 |
| 1120 | 343.1 | 26.507 | 0.00 | 11.82 |

Another run, with the order's mean over the atoms, and the least move among the elements:

| T (K) | Enthalpy (meV/atom) | V (Å³/atom) | Mean order | Move |
| --- | --- | --- | --- | --- |
| 120 | 0.0 | 18.963 | 0.97 | 0.00 |
| 160 | 10.6 | 19.077 | 0.96 | 0.00 |
| 200 | 22.5 | 19.121 | 0.94 | 0.00 |
| 240 | 32.3 | 19.217 | 0.93 | 0.00 |
| 280 | 42.4 | 19.403 | 0.91 | 0.00 |
| 320 | 51.6 | 19.507 | 0.90 | 0.01 |
| 360 | 64.3 | 19.646 | 0.89 | 0.01 |
| 400 | 75.9 | 19.729 | 0.88 | 0.01 |
| 440 | 86.1 | 19.857 | 0.86 | 0.00 |
| 480 | 97.9 | 20.132 | 0.84 | 0.01 |
| 520 | 111.1 | 20.181 | 0.82 | 0.01 |
| 560 | 118.5 | 20.311 | 0.81 | 0.02 |
| 600 | 132.1 | 20.438 | 0.79 | 0.01 |
| 640 | 156.4 | 21.005 | 0.73 | 0.05 |
| 680 | 160.9 | 21.086 | 0.70 | 0.07 |
| 720 | 176.5 | 21.199 | 0.69 | 0.04 |
| 760 | 193.5 | 21.401 | 0.66 | 0.08 |
| 800 | 208.9 | 21.947 | 0.61 | 0.08 |
| 840 | 215.2 | 21.878 | 0.61 | 0.10 |
| 880 | 232.5 | 22.150 | 0.54 | 0.18 |
| 920 | 251.6 | 22.587 | 0.48 | 0.23 |
| 960 | 279.6 | 23.553 | 0.24 | 0.84 |
| 1000 | 306.9 | 24.764 | 0.06 | 4.14 |
| 1040 | 321.2 | 25.772 | 0.00 | 9.14 |
| 1080 | 350.3 | 26.795 | 0.00 | 12.71 |
| 1120 | 368.5 | 27.661 | 0.00 | 8.35 |
| 1160 | 367.5 | 27.549 | 0.00 | 5.43 |
| 1200 | 381.2 | 27.809 | 0.00 | 10.51 |

Read in the same way, the runs give:

| Run | Order lost (K) | Flows (K) |
| --- | --- | --- |
| 1 | 960 | 960 |
| 2 | 920 | 960 |
| 3 | 960 | 1000 |

Over 3 independent heating runs the order was lost at 947 ± 20 K. That error is the runs' scatter, and leaves out the potential's own. It is the standard error of the mean, or half the step between rows if that is larger.

#### The crystal beside its own melt

A second copy of the box was melted, and cooled to 680 K. That melt and the crystal were each followed there for 8 ps at zero pressure. The enthalpy is from the crystal at rest. Errors are from five blocks, and are doubled, since blocks so short are correlated.

|  | Enthalpy (meV/atom) | V (Å³/atom) |
| --- | --- | --- |
| Crystal | 192.4 ± 4.5 | 21.241 ± 0.163 |
| Melt | 238.3 ± 5.6 | 24.245 ± 0.373 |

So the heat of melting at that temperature is 238.3 − 192.4 = 46 ± 7 meV per atom, and the volume changes by 24.245/21.241 − 1 = 14%. A melt that is thick at that temperature may not have had time to settle, which those errors leave out.

A surface takes away the barrier to melting, so such a melt was stacked on a slab of the crystal 39.1 Å thick, cut across the b axis where that leaves the least dipole. That gave 768 atoms, 62.0 Å long, with two interfaces of 275 Å². Copies settled for 4 ps at each temperature and then ran for 40 ps at zero pressure. Melting takes up heat and freezing gives it out, so the enthalpy shows which side grows. The table has it in meV per atom, from the mean of each run's first three values.

| Time (ps) | 560 K | 630 K | 700 K | 770 K | 840 K | 910 K |
| --- | --- | --- | --- | --- | --- | --- |
| 1 | -0.5 | 2.2 | -0.7 | -4.1 | -5.6 | 2.3 |
| 3 | -0.1 | 1.4 | 0.6 | 2.9 | 1.3 | -1.8 |
| 5 | 0.5 | -3.6 | 0.1 | 1.1 | 4.3 | -0.5 |
| 7 | -2.1 | 0.3 | 9.3 | 5.4 | 13.6 | 2.4 |
| 9 | -1.5 | -3.0 | 14.6 | 9.3 | 15.3 | 4.1 |
| 11 | 0.7 | 0.4 | 18.4 | 16.4 | 16.2 | 7.5 |
| 13 | -0.8 | -4.3 | 21.8 | 16.1 | 14.6 | 7.3 |
| 15 | 0.0 | 0.1 | 18.2 | 20.2 | 8.7 | 4.8 |
| 17 | -3.1 | 2.7 | 19.9 | 21.8 | 12.7 | 3.8 |
| 19 | -3.6 | 1.5 | 16.2 | 24.6 | 11.2 | 10.6 |
| 21 | -2.9 | 0.6 | 18.9 | 22.9 | 16.9 | 2.7 |
| 23 | -2.3 | -0.9 | 21.3 | 17.2 | 14.3 | 3.4 |
| 25 | -1.4 | 7.1 | 17.8 | 21.0 | 10.2 | 2.7 |
| 27 | -3.4 | 2.4 | 25.4 | 18.4 | 17.5 | 5.1 |
| 29 | -3.2 | 3.5 | 24.3 | 20.4 | 10.7 | 6.8 |
| 31 | -4.9 | 7.6 | 27.0 | 22.2 | 8.7 | 9.7 |
| 33 | -5.4 | 6.6 | 24.8 | 20.9 | 11.7 | 4.1 |
| 35 | -5.2 | 8.9 | 23.7 | 18.1 | 13.3 | -0.7 |
| 37 | -2.2 | 10.4 | 23.9 | 16.0 | 10.8 | 0.9 |
| 39 | 1.4 | 8.7 | 25.5 | 17.8 | 13.5 | 5.2 |

The mean of the last three values, over the heat of melting of 46 meV per atom, is the run's rise, which is about the share of the box that melted between those times. It misses what melted sooner, so it can be small in a hot run whose slab has gone. Its error is from the scatter between successive values, taken 1.6 times since they are correlated. The table also gives the share of each element's atoms in the slab that ended within 1.5 Å of where they began, and the share of the melt's atoms within 0.7 Å of the crystal's lattice, carried on beyond its faces, at the start and at the end. A run melts if its rise is over 6% and over twice its error. If instead no element kept 30% of its places, its slab counts as gone, by melting while it settled, provided that a colder run melted. Otherwise it has only left its places, as sliding would do too. It grows if half the melt ends on the lattice, or if the enthalpy fell by 6% and the share on the lattice rose by 10 points, since a cold melt also gives out heat by relaxing.

| T (K) | Rise (%) | Na kept (%) | Cu kept (%) | Li kept (%) | Ag kept (%) | K kept (%) | Cl kept (%) | Melt on the lattice (%) | Verdict |
| --- | --- | --- | --- | --- | --- | --- | --- | --- | --- |
| 560 | -4 ± 3 | 98 | 62 | 87 | 88 | 81 | 98 | 8 to 5 | steady |
| 630 | 20 ± 7 | 65 | 38 | 67 | 69 | 62 | 77 | 2 to 4 | melts |
| 700 | 53 ± 7 | 2 | 0 | 0 | 0 | 0 | 4 | 5 to 1 | melts |
| 770 | 38 ± 7 | 0 | 0 | 1 | 0 | 0 | 1 | 3 to 2 | melts |
| 840 | 27 ± 9 | 0 | 0 | 1 | 0 | 0 | 0 | 3 to 2 | melts |
| 910 | 4 ± 7 | 0 | 0 | 0 | 0 | 0 | 1 | 2 to 3 | slab gone |

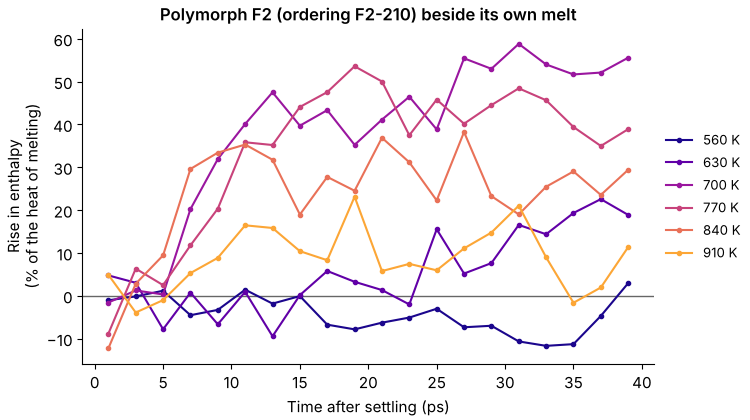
The enthalpy of a box of polymorph F2 (ordering F2-210) and its melt against time, at 6 temperatures, from each run's start and as a share of the heat of melting. A rising line is melting, and a falling one is growth or a relaxing melt. A level line is a slab that neither melts nor grows, or one that has already gone. At 910 K the slab had gone, but any rise from the run's start to its end is too small or too uncertain to show by itself that it melted.

Beside its own melt it melted from 630 K, and at 560 K did not clearly melt in 40 ps. It was never seen to grow, so the melting point may be well below 630 K, and below runs in which the slab stood. A complex crystal grows far more slowly than it melts, and a slab this thin can melt a little below the bulk. This is melting to a liquid of the same composition, and a real sample may first split into other compounds, which takes longer than any of these runs.

#### Runs at fixed temperatures

Independent runs began from the crystal at rest. Each settled for 10 ps and was measured for 20 ps at zero pressure, and then ran for 20 ps in its mean cell with a weak thermostat, so that the vibrations are undisturbed. The temperatures were chosen from the runs above. The enthalpy is measured from the crystal at rest, and errors are from five blocks.

| T set (K) | T found (K) | Enthalpy (meV/atom) | V (Å³/atom) | a (Å) | b (Å) | c (Å) | α (°) | β (°) | γ (°) |
| --- | --- | --- | --- | --- | --- | --- | --- | --- | --- |
| 300 | 299 | 80.0 ± 0.7 | 19.533 ± 0.035 | 10.002 ± 0.023 | 10.453 ± 0.039 | 13.444 ± 0.029 | 68.21 ± 0.19 | 78.26 ± 0.07 | 74.74 ± 0.13 |
| 375 | 377 | 101.2 ± 1.0 | 19.686 ± 0.014 | 9.985 ± 0.011 | 10.446 ± 0.021 | 13.581 ± 0.031 | 68.22 ± 0.25 | 78.06 ± 0.19 | 74.85 ± 0.16 |
| 450 | 447 | 120.9 ± 1.5 | 19.908 ± 0.072 | 10.028 ± 0.018 | 10.518 ± 0.014 | 13.601 ± 0.040 | 68.08 ± 0.21 | 78.24 ± 0.17 | 74.62 ± 0.11 |
| 500 | 500 | 137.1 ± 1.3 | 20.177 ± 0.071 | 10.076 ± 0.018 | 10.545 ± 0.006 | 13.677 ± 0.070 | 68.27 ± 0.19 | 77.75 ± 0.14 | 74.76 ± 0.18 |
| 575 | 573 | 159.6 ± 1.0 | 20.518 ± 0.072 | 10.162 ± 0.025 | 10.604 ± 0.029 | 13.758 ± 0.037 | 67.49 ± 0.16 | 77.67 ± 0.31 | 75.31 ± 0.10 |

A run that is still changing shows a drift. These are successive tenths of each measured stretch, as the enthalpy in meV per atom and V in Å³ per atom.

| Tenth | 300 K | 375 K | 450 K | 500 K | 575 K |
| --- | --- | --- | --- | --- | --- |
| 1 | 80.8, 19.578 | 98.9, 19.643 | 120.8, 19.763 | 135.0, 20.216 | 157.8, 20.708 |
| 2 | 82.4, 19.487 | 98.0, 19.648 | 122.4, 19.936 | 139.3, 20.563 | 162.6, 20.482 |
| 3 | 79.8, 19.468 | 103.5, 19.673 | 117.8, 19.847 | 144.6, 20.382 | 162.2, 20.604 |
| 4 | 79.1, 19.427 | 103.9, 19.697 | 114.0, 19.690 | 138.0, 20.226 | 156.3, 20.552 |
| 5 | 76.8, 19.438 | 99.9, 19.686 | 122.2, 19.913 | 134.6, 20.040 | 157.9, 20.306 |
| 6 | 78.5, 19.521 | 102.0, 19.702 | 122.1, 19.872 | 137.7, 20.100 | 154.9, 20.255 |
| 7 | 83.5, 19.574 | 103.1, 19.737 | 118.1, 19.800 | 137.2, 20.175 | 158.3, 20.400 |
| 8 | 78.2, 19.733 | 102.8, 19.615 | 121.9, 19.894 | 138.1, 19.901 | 160.3, 20.477 |
| 9 | 78.4, 19.600 | 101.5, 19.590 | 122.2, 20.194 | 133.2, 20.030 | 163.5, 20.746 |
| 10 | 82.1, 19.509 | 98.5, 19.871 | 127.9, 20.174 | 133.5, 20.135 | 161.9, 20.648 |

Straight lines were put through the runs at 300, 375, 450, 500 and 575 K. They take the two coldest runs, and further ones for as long as the framework stands, no element diffuses and the relaxed frame stays within 3 meV per atom of the coldest's (below). A line's slope is Σ (T − T̄) y / Σ (T − T̄)², where T is the temperature found and Σ (T − T̄)² = 45185 K². With y = ln V, the volume's expansion is 8.211/45185 = 182 ± 19 × 10⁻⁶/K. The same for a, b and c gives 60 ± 17, 56 ± 14 and 79 ± 13 × 10⁻⁶/K. With y the enthalpy in meV, the heat capacity is 13126/45185 = 0.2905 meV/K per atom, or 3.37 ± 0.06 k. The errors are from the blocks' errors, or from the points' scatter about the line where that is larger. These are means over that range with classical nuclei, and a classical harmonic crystal has exactly 3 k.

#### Whether it survives

The last frame of each run was relaxed at 0 K, cell and all. A crystal that only vibrated returns to its starting energy, one that gathered defects ends above it, and an end below it is a lower structure or distortion that this box can hold. The framework counts as standing if the order's mean over the atoms is over 0.2 and some element's is over 0.3.

| T (K) | Na order | Cu order | Li order | Ag order | K order | Cl order | Mean order | Relaxed energy (meV/atom) | Relaxed V (Å³/atom) | Atoms off their sites |
| --- | --- | --- | --- | --- | --- | --- | --- | --- | --- | --- |
| 300 | 0.95 | 0.88 | 0.88 | 0.96 | 0.97 | 0.91 | 0.90 | 0.0 | 18.657 | 0 |
| 375 | 0.93 | 0.81 | 0.86 | 0.93 | 0.97 | 0.88 | 0.87 | 0.2 | 18.679 | 2 Cu |
| 450 | 0.92 | 0.77 | 0.82 | 0.89 | 0.95 | 0.86 | 0.85 | 0.0 | 18.659 | 0 |
| 500 | 0.91 | 0.70 | 0.79 | 0.91 | 0.94 | 0.83 | 0.83 | 0.1 | 18.669 | 1 Cu |
| 575 | 0.87 | 0.68 | 0.75 | 0.87 | 0.93 | 0.79 | 0.79 | 0.9 | 18.815 | 4 Cu |

The framework stood for 50 ps at 300, 375, 450, 500 and 575 K. Relaxed at 0 K, the last frame from 300 and 450 K returned to the starting structure. That from 575 K ended 0.9 meV per atom above the starting structure, with 4 atoms more than 0.7 Å from any starting site of their element. That from 375 K ended level with the starting structure, with 2 atoms more than 0.7 Å from any starting site of their element, and 500 K gave such a state too. Most Cu atoms were at some time over 1 Å from their first site at 375, 450, 500 and 575 K, though no D was resolved. Wide swings, groups that turn or tilt, and a few hops can each do that. No element's own diffusion was resolved while the framework stood.

#### Thermal motion

The atoms' paths were followed over the last 40 ps of each run.

The mean squared displacement of Na, in Å²:

| Time (ps) | 300 K | 375 K | 450 K | 500 K | 575 K |
| --- | --- | --- | --- | --- | --- |
| 0.05 | 0.065 | 0.081 | 0.098 | 0.110 | 0.128 |
| 0.10 | 0.145 | 0.184 | 0.224 | 0.254 | 0.303 |
| 0.15 | 0.166 | 0.213 | 0.264 | 0.301 | 0.368 |
| 0.25 | 0.159 | 0.210 | 0.268 | 0.302 | 0.381 |
| 0.45 | 0.152 | 0.208 | 0.270 | 0.297 | 0.389 |
| 0.75 | 0.144 | 0.197 | 0.268 | 0.295 | 0.377 |
| 1.35 | 0.144 | 0.199 | 0.262 | 0.290 | 0.374 |
| 2.30 | 0.146 | 0.196 | 0.265 | 0.290 | 0.382 |
| 4.00 | 0.153 | 0.194 | 0.269 | 0.285 | 0.377 |
| 6.00 | 0.147 | 0.192 | 0.261 | 0.281 | 0.363 |
| 8.00 | 0.158 | 0.202 | 0.270 | 0.283 | 0.376 |
| 10.00 | 0.142 | 0.206 | 0.274 | 0.311 | 0.357 |
| 12.00 | 0.145 | 0.187 | 0.273 | 0.272 | 0.389 |
| 14.00 | 0.156 | 0.210 | 0.261 | 0.286 | 0.392 |
| 16.00 | 0.158 | 0.203 | 0.267 | 0.276 | 0.386 |

The mean squared displacement of Cu, in Å²:

| Time (ps) | 300 K | 375 K | 450 K | 500 K | 575 K |
| --- | --- | --- | --- | --- | --- |
| 0.05 | 0.027 | 0.034 | 0.044 | 0.046 | 0.054 |
| 0.10 | 0.091 | 0.114 | 0.148 | 0.155 | 0.182 |
| 0.15 | 0.177 | 0.220 | 0.288 | 0.302 | 0.354 |
| 0.25 | 0.349 | 0.437 | 0.581 | 0.612 | 0.722 |
| 0.45 | 0.501 | 0.645 | 0.898 | 0.975 | 1.170 |
| 0.75 | 0.461 | 0.635 | 0.920 | 1.065 | 1.312 |
| 1.35 | 0.491 | 0.669 | 0.925 | 1.135 | 1.447 |
| 2.30 | 0.515 | 0.678 | 0.960 | 1.238 | 1.626 |
| 4.00 | 0.533 | 0.651 | 1.000 | 1.261 | 1.777 |
| 6.00 | 0.504 | 0.676 | 1.023 | 1.294 | 1.820 |
| 8.00 | 0.559 | 0.698 | 1.042 | 1.290 | 1.912 |
| 10.00 | 0.491 | 0.710 | 1.151 | 1.168 | 2.116 |
| 12.00 | 0.546 | 0.651 | 0.991 | 1.275 | 2.189 |
| 14.00 | 0.539 | 0.671 | 1.097 | 1.428 | 2.418 |
| 16.00 | 0.575 | 0.631 | 1.004 | 1.323 | 2.628 |

The mean squared displacement of Li, in Å²:

| Time (ps) | 300 K | 375 K | 450 K | 500 K | 575 K |
| --- | --- | --- | --- | --- | --- |
| 0.05 | 0.170 | 0.212 | 0.255 | 0.274 | 0.323 |
| 0.10 | 0.241 | 0.298 | 0.367 | 0.404 | 0.485 |
| 0.15 | 0.207 | 0.262 | 0.336 | 0.384 | 0.478 |
| 0.25 | 0.226 | 0.289 | 0.365 | 0.413 | 0.517 |
| 0.45 | 0.222 | 0.283 | 0.367 | 0.420 | 0.537 |
| 0.75 | 0.218 | 0.280 | 0.362 | 0.417 | 0.538 |
| 1.35 | 0.217 | 0.280 | 0.359 | 0.415 | 0.540 |
| 2.30 | 0.218 | 0.280 | 0.361 | 0.414 | 0.544 |
| 4.00 | 0.220 | 0.275 | 0.364 | 0.425 | 0.541 |
| 6.00 | 0.217 | 0.282 | 0.363 | 0.420 | 0.543 |
| 8.00 | 0.216 | 0.275 | 0.376 | 0.414 | 0.524 |
| 10.00 | 0.214 | 0.280 | 0.370 | 0.415 | 0.537 |
| 12.00 | 0.223 | 0.286 | 0.376 | 0.416 | 0.551 |
| 14.00 | 0.218 | 0.289 | 0.363 | 0.426 | 0.549 |
| 16.00 | 0.220 | 0.270 | 0.373 | 0.426 | 0.534 |

The mean squared displacement of Ag, in Å²:

| Time (ps) | 300 K | 375 K | 450 K | 500 K | 575 K |
| --- | --- | --- | --- | --- | --- |
| 0.05 | 0.017 | 0.022 | 0.027 | 0.028 | 0.033 |
| 0.10 | 0.061 | 0.077 | 0.094 | 0.097 | 0.118 |
| 0.15 | 0.121 | 0.153 | 0.187 | 0.193 | 0.234 |
| 0.25 | 0.246 | 0.313 | 0.391 | 0.401 | 0.495 |
| 0.45 | 0.335 | 0.439 | 0.593 | 0.607 | 0.785 |
| 0.75 | 0.201 | 0.284 | 0.456 | 0.476 | 0.604 |
| 1.35 | 0.234 | 0.310 | 0.541 | 0.502 | 0.584 |
| 2.30 | 0.224 | 0.300 | 0.585 | 0.547 | 0.593 |
| 4.00 | 0.229 | 0.294 | 0.588 | 0.621 | 0.619 |
| 6.00 | 0.250 | 0.299 | 0.668 | 0.641 | 0.571 |
| 8.00 | 0.228 | 0.293 | 0.678 | 0.681 | 0.578 |
| 10.00 | 0.234 | 0.309 | 0.701 | 0.665 | 0.554 |
| 12.00 | 0.241 | 0.296 | 0.789 | 0.673 | 0.650 |
| 14.00 | 0.211 | 0.293 | 0.659 | 0.713 | 0.591 |
| 16.00 | 0.228 | 0.293 | 0.709 | 0.635 | 0.570 |

The mean squared displacement of K, in Å²:

| Time (ps) | 300 K | 375 K | 450 K | 500 K | 575 K |
| --- | --- | --- | --- | --- | --- |
| 0.05 | 0.042 | 0.052 | 0.065 | 0.069 | 0.081 |
| 0.10 | 0.114 | 0.141 | 0.180 | 0.193 | 0.226 |
| 0.15 | 0.154 | 0.195 | 0.254 | 0.275 | 0.325 |
| 0.25 | 0.172 | 0.227 | 0.302 | 0.333 | 0.400 |
| 0.45 | 0.167 | 0.228 | 0.319 | 0.355 | 0.427 |
| 0.75 | 0.142 | 0.196 | 0.278 | 0.325 | 0.393 |
| 1.35 | 0.151 | 0.206 | 0.287 | 0.327 | 0.402 |
| 2.30 | 0.151 | 0.207 | 0.289 | 0.336 | 0.402 |
| 4.00 | 0.161 | 0.196 | 0.295 | 0.332 | 0.380 |
| 6.00 | 0.152 | 0.205 | 0.302 | 0.352 | 0.370 |
| 8.00 | 0.150 | 0.197 | 0.286 | 0.314 | 0.360 |
| 10.00 | 0.153 | 0.179 | 0.312 | 0.325 | 0.370 |
| 12.00 | 0.163 | 0.216 | 0.306 | 0.301 | 0.393 |
| 14.00 | 0.155 | 0.201 | 0.292 | 0.303 | 0.395 |
| 16.00 | 0.171 | 0.210 | 0.255 | 0.306 | 0.425 |

The mean squared displacement of Cl, in Å²:

| Time (ps) | 300 K | 375 K | 450 K | 500 K | 575 K |
| --- | --- | --- | --- | --- | --- |
| 0.05 | 0.044 | 0.055 | 0.067 | 0.073 | 0.087 |
| 0.10 | 0.112 | 0.141 | 0.173 | 0.190 | 0.227 |
| 0.15 | 0.142 | 0.182 | 0.227 | 0.254 | 0.307 |
| 0.25 | 0.145 | 0.192 | 0.245 | 0.279 | 0.346 |
| 0.45 | 0.136 | 0.183 | 0.240 | 0.274 | 0.349 |
| 0.75 | 0.128 | 0.171 | 0.231 | 0.267 | 0.340 |
| 1.35 | 0.132 | 0.176 | 0.234 | 0.268 | 0.339 |
| 2.30 | 0.131 | 0.178 | 0.235 | 0.268 | 0.345 |
| 4.00 | 0.130 | 0.175 | 0.236 | 0.271 | 0.341 |
| 6.00 | 0.132 | 0.180 | 0.236 | 0.270 | 0.349 |
| 8.00 | 0.129 | 0.173 | 0.239 | 0.265 | 0.350 |
| 10.00 | 0.134 | 0.172 | 0.239 | 0.271 | 0.355 |
| 12.00 | 0.132 | 0.177 | 0.249 | 0.269 | 0.339 |
| 14.00 | 0.137 | 0.180 | 0.233 | 0.268 | 0.348 |
| 16.00 | 0.137 | 0.175 | 0.238 | 0.267 | 0.365 |

U is the variance of an atom's position along one direction, for the atoms that kept to one site, with their mean position over each picosecond within 1 Å of it, and B = 8π²U is the thermal factor that diffraction would measure. Their errors are from the scatter among copies of one site, and from how far the run was off its temperature, and are doubled, since the copies don't move independently. The counts and the furthest move compare an atom's mean position in the last picosecond with that in the first, so they leave out vibration and fast turning. D is a sixth of the slope of the mean squared displacement, between a tenth and four tenths of the run. It is resolved if it's over three times its error, from resampling the atoms, and ten atoms went beyond 2 Å, or if it's over twice its error and five went beyond 6 Å. The element then diffuses if two went beyond 6 Å, and otherwise D is an upper limit. Short of that, it changes place if any atom went beyond 2 Å, and strays if over a quarter of its atoms didn't keep to one site. Otherwise it vibrates, off its site if half its atoms ended over 0.5 Å from any.

| T (K) | Element | Atoms | Kept one site | Median from a site (Å) | U (Å²) | B (Å²) | Over 2 Å | Over 6 Å | Furthest (Å) | D (cm²/s) | Verdict |
| --- | --- | --- | --- | --- | --- | --- | --- | --- | --- | --- | --- |
| 300 | Na | 20 | 20 | 0.04 | 0.0243 ± 0.0009 | 1.92 ± 0.07 | 0 | 0 | 0.2 | not resolved | vibrates |
| 300 | Cu | 16 | 11 | 0.23 | 0.0665 ± 0.0048 | 5.25 ± 0.38 | 0 | 0 | 1.2 | not resolved | strays |
| 300 | Li | 76 | 76 | 0.06 | 0.0361 ± 0.0005 | 2.85 ± 0.04 | 0 | 0 | 0.3 | not resolved | vibrates |
| 300 | Ag | 8 | 8 | 0.08 | 0.0374 ± 0.0040 | 2.95 ± 0.31 | 0 | 0 | 0.2 | not resolved | vibrates |
| 300 | K | 8 | 8 | 0.06 | 0.0250 ± 0.0012 | 1.97 ± 0.10 | 0 | 0 | 0.2 | not resolved | vibrates |
| 300 | Cl | 128 | 128 | 0.04 | 0.0218 ± 0.0003 | 1.72 ± 0.02 | 0 | 0 | 0.4 | not resolved | vibrates |
| 375 | Na | 20 | 20 | 0.07 | 0.0330 ± 0.0012 | 2.60 ± 0.09 | 0 | 0 | 0.3 | not resolved | vibrates |
| 375 | Cu | 16 | 7 | 0.38 | 0.0840 ± 0.0022 | 6.64 ± 0.17 | 0 | 0 | 1.3 | not resolved | strays |
| 375 | Li | 76 | 76 | 0.08 | 0.0464 ± 0.0007 | 3.67 ± 0.06 | 0 | 0 | 0.4 | not resolved | vibrates |
| 375 | Ag | 8 | 8 | 0.11 | 0.0502 ± 0.0048 | 3.96 ± 0.38 | 0 | 0 | 0.3 | not resolved | vibrates |
| 375 | K | 8 | 8 | 0.11 | 0.0341 ± 0.0021 | 2.70 ± 0.17 | 0 | 0 | 0.2 | not resolved | vibrates |
| 375 | Cl | 128 | 128 | 0.07 | 0.0294 ± 0.0005 | 2.32 ± 0.04 | 0 | 0 | 0.5 | not resolved | vibrates |
| 450 | Na | 20 | 20 | 0.09 | 0.0438 ± 0.0016 | 3.46 ± 0.12 | 0 | 0 | 0.2 | not resolved | vibrates |
| 450 | Cu | 16 | 7 | 0.40 | 0.1314 ± 0.0204 | 10.37 ± 1.61 | 0 | 0 | 1.5 | not resolved | strays |
| 450 | Li | 76 | 76 | 0.10 | 0.0600 ± 0.0011 | 4.74 ± 0.09 | 0 | 0 | 0.5 | not resolved | vibrates |
| 450 | Ag | 8 | 5 | 0.15 | 0.0657 ± 0.0089 | 5.18 ± 0.70 | 0 | 0 | 0.3 | not resolved | strays |
| 450 | K | 8 | 8 | 0.13 | 0.0475 ± 0.0014 | 3.75 ± 0.11 | 0 | 0 | 0.5 | not resolved | vibrates |
| 450 | Cl | 128 | 128 | 0.10 | 0.0392 ± 0.0008 | 3.10 ± 0.06 | 0 | 0 | 0.8 | not resolved | vibrates |
| 500 | Na | 20 | 20 | 0.09 | 0.0492 ± 0.0017 | 3.88 ± 0.13 | 0 | 0 | 0.4 | not resolved | vibrates |
| 500 | Cu | 16 | 2 | 0.28 | none | none | 1 | 0 | 2.7 | not resolved | changes place |
| 500 | Li | 76 | 76 | 0.11 | 0.0696 ± 0.0007 | 5.49 ± 0.06 | 0 | 0 | 0.4 | not resolved | vibrates |
| 500 | Ag | 8 | 6 | 0.09 | 0.0710 ± 0.0075 | 5.60 ± 0.59 | 0 | 0 | 0.6 | not resolved | vibrates |
| 500 | K | 8 | 8 | 0.13 | 0.0542 ± 0.0020 | 4.28 ± 0.16 | 0 | 0 | 0.3 | not resolved | vibrates |
| 500 | Cl | 128 | 128 | 0.10 | 0.0452 ± 0.0004 | 3.57 ± 0.03 | 0 | 0 | 0.3 | not resolved | vibrates |
| 575 | Na | 20 | 20 | 0.10 | 0.0629 ± 0.0037 | 4.97 ± 0.29 | 0 | 0 | 0.8 | not resolved | vibrates |
| 575 | Cu | 16 | 0 | 0.36 | none | none | 2 | 0 | 5.6 | not resolved | changes place |
| 575 | Li | 76 | 72 | 0.14 | 0.0875 ± 0.0014 | 6.91 ± 0.11 | 0 | 0 | 0.9 | not resolved | vibrates |
| 575 | Ag | 8 | 7 | 0.16 | 0.0982 ± 0.0119 | 7.75 ± 0.94 | 0 | 0 | 0.8 | not resolved | vibrates |
| 575 | K | 8 | 8 | 0.18 | 0.0675 ± 0.0046 | 5.33 ± 0.36 | 0 | 0 | 0.7 | not resolved | vibrates |
| 575 | Cl | 128 | 128 | 0.13 | 0.0573 ± 0.0009 | 4.52 ± 0.07 | 0 | 0 | 0.6 | not resolved | vibrates |

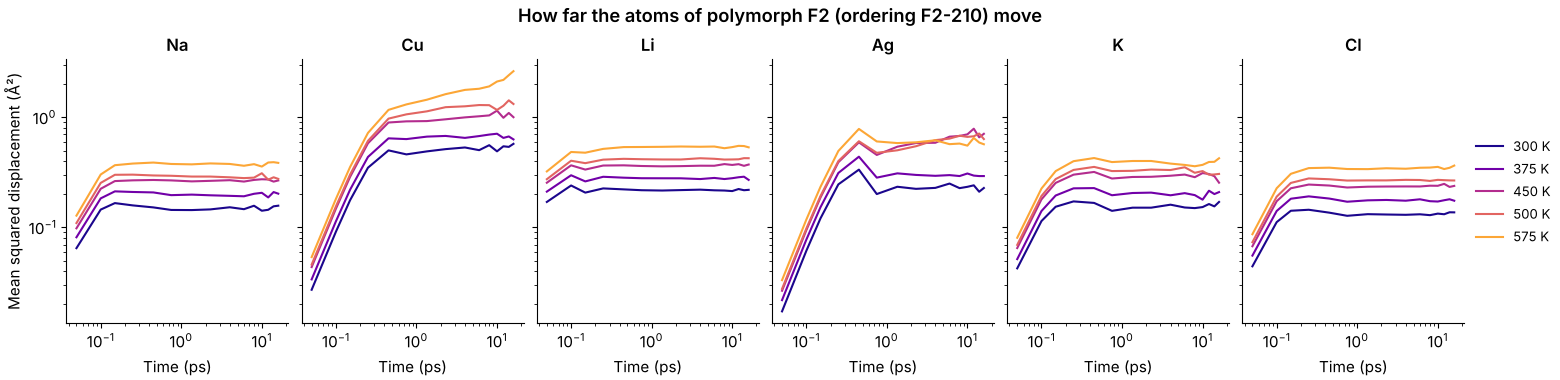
Each element's mean squared displacement against time in polymorph F2 (ordering F2-210), with no defects put in. A level line is bounded motion, such as vibration or a group's turning, and one that keeps rising is hopping, diffusion or the sliding of layers or chains.

#### Radial distributions

g(r) is the density of one element's atoms at a distance r from another's, over their mean density. It was gathered in the mean cell in steps of 0.05 Å, and is printed in steps of 0.1 Å from the first that isn't empty.

At 300 K:

| r (Å) | Na–Na | Na–Cu | Na–Li | Na–Ag | Na–K | Na–Cl | Cu–Cu | Cu–Li | Cu–Ag | Cu–K | Cu–Cl | Li–Li | Li–Ag | Li–K | Li–Cl | Ag–Ag | Ag–K | Ag–Cl | K–K | K–Cl | Cl–Cl |
| --- | --- | --- | --- | --- | --- | --- | --- | --- | --- | --- | --- | --- | --- | --- | --- | --- | --- | --- | --- | --- | --- |
| 2.05 | 0 | 0 | 0 | 0 | 0 | 0 | 0 | 0 | 0 | 0 | 0.05 | 0 | 0 | 0 | 0.01 | 0 | 0 | 0 | 0 | 0 | 0 |
| 2.15 | 0 | 0 | 0 | 0 | 0 | 0 | 0 | 0 | 0 | 0 | 1.72 | 0 | 0 | 0 | 0.17 | 0 | 0 | 0 | 0 | 0 | 0 |
| 2.25 | 0 | 0 | 0 | 0 | 0 | 0 | 0 | 0 | 0 | 0 | 5.00 | 0 | 0 | 0 | 1.31 | 0 | 0 | 0 | 0 | 0 | 0 |
| 2.35 | 0 | 0 | 0 | 0 | 0 | 0.02 | 0 | 0 | 0 | 0 | 5.08 | 0 | 0 | 0 | 3.80 | 0 | 0 | 0.13 | 0 | 0 | 0 |
| 2.45 | 0 | 0 | 0 | 0 | 0 | 0.49 | 0 | 0 | 0 | 0 | 3.40 | 0 | 0 | 0 | 5.10 | 0 | 0 | 1.40 | 0 | 0 | 0 |
| 2.55 | 0 | 0 | 0 | 0 | 0 | 2.75 | 0.10 | 0 | 0 | 0 | 2.34 | 0 | 0 | 0 | 5.10 | 0 | 0 | 3.25 | 0 | 0 | 0 |
| 2.65 | 0 | 0 | 0 | 0 | 0 | 5.69 | 0.09 | 0.02 | 0 | 0 | 1.40 | 0 | 0 | 0 | 4.08 | 0 | 0 | 4.82 | 0 | 0.04 | 0 |
| 2.75 | 0 | 0 | 0 | 0 | 0 | 6.24 | 0.33 | 0.10 | 0 | 0 | 0.89 | 0 | 0 | 0 | 2.85 | 0 | 0 | 4.13 | 0 | 0.47 | 0 |
| 2.85 | 0 | 0 | 0 | 0 | 0 | 4.27 | 0.08 | 0.08 | 0 | 0 | 0.81 | 0 | 0 | 0 | 1.86 | 0 | 0 | 3.37 | 0 | 2.31 | 0 |
| 2.95 | 0 | 0.03 | 0.01 | 0 | 0 | 2.29 | 0.22 | 0.21 | 0.07 | 0.07 | 0.64 | 0.02 | 0 | 0 | 1.19 | 0 | 0 | 2.56 | 0 | 5.16 | 0 |
| 3.05 | 0 | 0.16 | 0.01 | 0 | 0 | 1.12 | 0.34 | 0.38 | 0.07 | 0.20 | 0.57 | 0.14 | 0.01 | 0 | 0.71 | 0 | 0 | 1.72 | 0 | 5.72 | 0 |
| 3.15 | 0 | 0.42 | 0.05 | 0.05 | 0 | 0.61 | 0.62 | 0.64 | 0.13 | 0.19 | 0.62 | 0.43 | 0.05 | 0 | 0.42 | 0 | 0.12 | 1.11 | 0 | 3.73 | 0.02 |
| 3.25 | 0.04 | 0.47 | 0.14 | 0.09 | 0 | 0.33 | 0.82 | 1.13 | 0.12 | 1.29 | 0.55 | 1.02 | 0.14 | 0.01 | 0.28 | 0 | 1.29 | 0.58 | 0 | 1.72 | 0.21 |
| 3.35 | 0.25 | 1.37 | 0.44 | 0.49 | 0 | 0.19 | 1.10 | 1.47 | 1.00 | 2.00 | 0.58 | 2.02 | 0.35 | 0.06 | 0.16 | 0 | 2.44 | 0.36 | 0 | 0.94 | 0.84 |
| 3.45 | 0.47 | 2.27 | 1.12 | 0.79 | 0.33 | 0.08 | 0.99 | 2.00 | 1.25 | 3.03 | 0.58 | 3.34 | 0.78 | 0.25 | 0.10 | 0 | 5.11 | 0.14 | 0 | 0.47 | 2.06 |
| 3.55 | 1.48 | 2.86 | 2.08 | 1.57 | 0.75 | 0.05 | 1.68 | 2.27 | 1.97 | 3.79 | 0.56 | 4.35 | 1.38 | 0.49 | 0.07 | 0 | 6.61 | 0.12 | 0 | 0.32 | 3.51 |
| 3.65 | 3.10 | 3.23 | 2.91 | 3.42 | 2.20 | 0.04 | 1.73 | 2.20 | 3.02 | 6.07 | 0.64 | 5.01 | 1.90 | 0.72 | 0.04 | 0 | 8.03 | 0.06 | 0 | 0.32 | 4.43 |
| 3.75 | 4.86 | 3.91 | 3.47 | 4.14 | 3.56 | 0.02 | 2.38 | 1.97 | 3.01 | 6.14 | 0.49 | 4.74 | 2.79 | 1.52 | 0.04 | 0 | 9.72 | 0.04 | 0 | 0.34 | 4.29 |
| 3.85 | 4.51 | 4.30 | 3.32 | 4.70 | 4.80 | 0.04 | 1.39 | 1.83 | 4.32 | 4.78 | 0.59 | 3.84 | 2.94 | 1.86 | 0.05 | 0 | 10.42 | 0.01 | 0 | 0.42 | 3.32 |
| 3.95 | 4.82 | 3.12 | 2.86 | 3.92 | 5.17 | 0.07 | 1.68 | 1.53 | 3.87 | 4.19 | 0.49 | 2.78 | 2.93 | 2.28 | 0.13 | 0 | 7.43 | 0.04 | 0 | 0.35 | 2.38 |
| 4.05 | 4.68 | 2.82 | 2.07 | 3.00 | 5.40 | 0.15 | 1.06 | 1.09 | 4.43 | 3.69 | 0.49 | 1.69 | 2.19 | 2.45 | 0.26 | 0 | 5.54 | 0.09 | 0 | 0.49 | 1.50 |
| 4.15 | 2.75 | 2.27 | 1.21 | 1.88 | 3.96 | 0.27 | 1.30 | 0.84 | 2.92 | 3.14 | 0.68 | 0.91 | 1.56 | 2.19 | 0.49 | 0 | 4.20 | 0.18 | 0 | 0.51 | 0.98 |
| 4.25 | 1.55 | 2.07 | 0.61 | 1.40 | 2.23 | 0.46 | 1.54 | 0.70 | 2.13 | 1.62 | 0.66 | 0.42 | 1.06 | 1.92 | 0.81 | 0 | 2.75 | 0.39 | 0 | 0.58 | 0.68 |
| 4.35 | 1.18 | 1.33 | 0.30 | 0.48 | 1.32 | 0.78 | 1.25 | 0.51 | 1.64 | 0.76 | 0.85 | 0.21 | 0.78 | 1.13 | 1.22 | 0 | 2.04 | 0.52 | 0 | 0.62 | 0.54 |
| 4.45 | 0.58 | 0.99 | 0.11 | 0.35 | 0.78 | 1.12 | 1.10 | 0.45 | 0.91 | 0.72 | 0.91 | 0.07 | 0.48 | 0.73 | 1.54 | 0 | 1.19 | 0.86 | 0 | 0.63 | 0.41 |
| 4.55 | 0.33 | 0.60 | 0.05 | 0.14 | 0.48 | 1.48 | 0.72 | 0.40 | 0.57 | 0.63 | 1.03 | 0.06 | 0.36 | 0.29 | 1.73 | 0 | 0.60 | 1.30 | 0 | 0.63 | 0.35 |
| 4.65 | 0.20 | 0.43 | 0.03 | 0 | 0.18 | 1.55 | 1.03 | 0.36 | 0.89 | 0.26 | 0.88 | 0.11 | 0.19 | 0.11 | 1.59 | 0 | 0.23 | 1.41 | 0 | 0.78 | 0.27 |
| 4.75 | 0.12 | 0.21 | 0.05 | 0.04 | 0.07 | 1.39 | 0.53 | 0.51 | 0.60 | 0.33 | 0.86 | 0.22 | 0.18 | 0.05 | 1.26 | 0 | 0.05 | 1.47 | 0 | 1.10 | 0.26 |
| 4.85 | 0.32 | 0.23 | 0.13 | 0.04 | 0 | 1.14 | 0.53 | 0.48 | 0.84 | 0.37 | 0.79 | 0.42 | 0.18 | 0.02 | 0.92 | 0 | 0 | 1.29 | 0 | 1.06 | 0.33 |
| 4.95 | 0.44 | 0.33 | 0.31 | 0.26 | 0 | 0.88 | 0.56 | 0.57 | 1.37 | 1.12 | 0.72 | 0.61 | 0.11 | 0.06 | 0.58 | 0 | 0.05 | 0.98 | 0 | 1.16 | 0.46 |
| 5.05 | 0.62 | 0.48 | 0.64 | 0.82 | 0 | 0.60 | 0.20 | 0.58 | 1.68 | 1.68 | 0.64 | 0.80 | 0.22 | 0.16 | 0.39 | 0 | 0 | 0.83 | 0 | 0.91 | 0.59 |
| 5.15 | 0.91 | 0.55 | 0.85 | 2.14 | 0 | 0.47 | 0.19 | 0.53 | 1.85 | 3.33 | 0.68 | 0.89 | 0.29 | 0.36 | 0.31 | 0 | 0 | 0.59 | 0 | 0.72 | 0.72 |
| 5.25 | 1.26 | 0.52 | 1.01 | 2.51 | 0 | 0.36 | 0.36 | 0.51 | 1.83 | 3.43 | 0.80 | 0.96 | 0.45 | 0.62 | 0.34 | 0 | 0 | 0.51 | 0 | 0.38 | 0.78 |
| 5.35 | 1.10 | 0.61 | 0.88 | 1.98 | 0.03 | 0.41 | 0.24 | 0.47 | 1.41 | 4.11 | 0.96 | 0.85 | 0.63 | 1.01 | 0.55 | 0 | 0 | 0.53 | 0.09 | 0.26 | 0.70 |
| 5.45 | 0.58 | 0.41 | 0.71 | 1.46 | 0.02 | 0.59 | 0.27 | 0.46 | 1.07 | 1.99 | 1.23 | 0.63 | 0.61 | 1.08 | 0.91 | 0 | 0 | 0.59 | 0 | 0.31 | 0.59 |
| 5.55 | 0.36 | 0.32 | 0.65 | 1.18 | 0.02 | 0.81 | 0.28 | 0.40 | 0.81 | 1.11 | 1.43 | 0.48 | 0.60 | 0.99 | 1.44 | 0 | 0.04 | 0.76 | 0.24 | 0.49 | 0.48 |
| 5.65 | 0.11 | 0.30 | 0.50 | 1.31 | 0.14 | 1.34 | 0.47 | 0.46 | 0.47 | 0.47 | 1.67 | 0.39 | 0.50 | 0.83 | 2.06 | 0 | 0.12 | 1.16 | 0.70 | 0.72 | 0.38 |
| 5.75 | 0.04 | 0.25 | 0.41 | 0.86 | 0.15 | 1.87 | 0.45 | 0.50 | 0.49 | 0.09 | 1.82 | 0.29 | 0.39 | 0.77 | 2.50 | 0 | 0.15 | 1.49 | 1.57 | 1.13 | 0.33 |
| 5.85 | 0 | 0.31 | 0.37 | 0.63 | 0.39 | 2.46 | 0.87 | 0.77 | 0.45 | 0.15 | 1.82 | 0.34 | 0.38 | 0.44 | 2.67 | 0 | 0.33 | 1.97 | 1.81 | 1.58 | 0.40 |
| 5.95 | 0.01 | 0.56 | 0.39 | 0.70 | 0.73 | 2.71 | 1.04 | 0.94 | 0.68 | 0.05 | 1.72 | 0.52 | 0.44 | 0.33 | 2.51 | 0.14 | 0.28 | 2.42 | 2.88 | 2.09 | 0.56 |

At 375 K:

| r (Å) | Na–Na | Na–Cu | Na–Li | Na–Ag | Na–K | Na–Cl | Cu–Cu | Cu–Li | Cu–Ag | Cu–K | Cu–Cl | Li–Li | Li–Ag | Li–K | Li–Cl | Ag–Ag | Ag–K | Ag–Cl | K–K | K–Cl | Cl–Cl |
| --- | --- | --- | --- | --- | --- | --- | --- | --- | --- | --- | --- | --- | --- | --- | --- | --- | --- | --- | --- | --- | --- |
| 2.05 | 0 | 0 | 0 | 0 | 0 | 0 | 0 | 0 | 0 | 0 | 0.08 | 0 | 0 | 0 | 0.02 | 0 | 0 | 0 | 0 | 0 | 0 |
| 2.15 | 0 | 0 | 0 | 0 | 0 | 0 | 0 | 0 | 0 | 0 | 2.16 | 0 | 0 | 0 | 0.30 | 0 | 0 | 0 | 0 | 0 | 0 |
| 2.25 | 0 | 0 | 0 | 0 | 0 | 0 | 0 | 0 | 0 | 0 | 4.95 | 0 | 0 | 0 | 1.75 | 0 | 0 | 0.02 | 0 | 0 | 0 |
| 2.35 | 0 | 0 | 0 | 0 | 0 | 0.03 | 0 | 0 | 0 | 0 | 4.73 | 0 | 0 | 0 | 3.90 | 0 | 0 | 0.31 | 0 | 0 | 0 |
| 2.45 | 0 | 0 | 0 | 0 | 0 | 0.68 | 0 | 0.01 | 0 | 0 | 3.47 | 0 | 0 | 0 | 5.06 | 0 | 0 | 1.85 | 0 | 0 | 0 |
| 2.55 | 0 | 0 | 0 | 0 | 0 | 3.11 | 0 | 0.03 | 0 | 0 | 2.01 | 0 | 0 | 0 | 4.67 | 0 | 0 | 3.49 | 0 | 0 | 0 |
| 2.65 | 0 | 0 | 0 | 0 | 0 | 5.31 | 0.35 | 0.05 | 0 | 0 | 1.30 | 0 | 0 | 0 | 3.75 | 0 | 0 | 4.41 | 0 | 0.03 | 0 |
| 2.75 | 0 | 0 | 0 | 0 | 0 | 5.81 | 0.41 | 0.10 | 0 | 0 | 1.06 | 0 | 0 | 0 | 2.68 | 0 | 0 | 3.64 | 0 | 0.73 | 0 |
| 2.85 | 0 | 0 | 0 | 0 | 0 | 4.00 | 0.08 | 0.20 | 0.08 | 0 | 0.80 | 0.02 | 0.02 | 0 | 1.83 | 0 | 0 | 3.11 | 0 | 2.29 | 0 |
| 2.95 | 0 | 0.11 | 0.01 | 0 | 0 | 2.28 | 0.29 | 0.28 | 0.14 | 0 | 0.65 | 0.07 | 0.02 | 0 | 1.21 | 0 | 0 | 2.23 | 0 | 4.71 | 0 |
| 3.05 | 0 | 0.30 | 0.01 | 0 | 0 | 1.38 | 0.67 | 0.39 | 0.20 | 0.13 | 0.65 | 0.22 | 0.01 | 0 | 0.84 | 0 | 0.14 | 1.61 | 0 | 5.33 | 0 |
| 3.15 | 0 | 0.58 | 0.14 | 0.05 | 0 | 0.72 | 0.63 | 0.65 | 0.56 | 0.44 | 0.55 | 0.56 | 0.13 | 0 | 0.53 | 0 | 0.25 | 1.24 | 0 | 3.53 | 0.05 |
| 3.25 | 0.08 | 0.97 | 0.28 | 0.33 | 0 | 0.37 | 0.71 | 0.98 | 0.88 | 1.25 | 0.58 | 1.23 | 0.20 | 0.02 | 0.33 | 0 | 1.06 | 0.79 | 0 | 2.19 | 0.31 |
| 3.35 | 0.21 | 1.71 | 0.61 | 0.62 | 0.04 | 0.23 | 1.05 | 1.59 | 1.11 | 2.12 | 0.51 | 2.27 | 0.48 | 0.13 | 0.21 | 0 | 2.01 | 0.43 | 0 | 1.11 | 0.96 |
| 3.45 | 0.67 | 2.39 | 1.17 | 0.92 | 0.21 | 0.13 | 1.10 | 1.73 | 1.37 | 3.15 | 0.55 | 3.47 | 1.00 | 0.13 | 0.12 | 0 | 4.71 | 0.30 | 0 | 0.62 | 2.11 |
| 3.55 | 1.43 | 2.72 | 2.03 | 1.79 | 1.42 | 0.09 | 1.29 | 2.01 | 2.08 | 4.02 | 0.54 | 4.05 | 1.26 | 0.64 | 0.10 | 0 | 6.16 | 0.18 | 0 | 0.40 | 3.46 |
| 3.65 | 2.78 | 3.37 | 2.72 | 2.86 | 2.07 | 0.06 | 1.50 | 2.12 | 2.21 | 4.69 | 0.59 | 4.54 | 2.04 | 0.74 | 0.07 | 0 | 9.20 | 0.11 | 0 | 0.35 | 4.10 |
| 3.75 | 3.99 | 3.70 | 3.21 | 3.45 | 3.06 | 0.06 | 1.69 | 2.09 | 3.07 | 5.07 | 0.56 | 4.36 | 2.12 | 1.33 | 0.06 | 0 | 9.45 | 0.10 | 0 | 0.36 | 3.97 |
| 3.85 | 4.65 | 3.55 | 3.11 | 3.68 | 5.03 | 0.05 | 2.07 | 1.64 | 3.60 | 5.54 | 0.55 | 3.70 | 2.39 | 1.57 | 0.09 | 0 | 9.73 | 0.04 | 0 | 0.40 | 3.28 |
| 3.95 | 4.57 | 3.05 | 2.60 | 3.18 | 5.43 | 0.09 | 1.69 | 1.44 | 3.62 | 3.73 | 0.55 | 2.76 | 2.66 | 2.00 | 0.16 | 0 | 7.00 | 0.05 | 0 | 0.45 | 2.40 |
| 4.05 | 4.18 | 2.78 | 2.07 | 3.82 | 4.07 | 0.17 | 1.80 | 1.12 | 3.63 | 4.31 | 0.58 | 1.75 | 2.29 | 2.18 | 0.29 | 0 | 5.45 | 0.14 | 0 | 0.48 | 1.64 |
| 4.15 | 2.45 | 2.16 | 1.20 | 2.24 | 4.05 | 0.30 | 0.98 | 0.88 | 3.28 | 3.12 | 0.67 | 1.09 | 1.63 | 2.27 | 0.52 | 0 | 5.03 | 0.23 | 0 | 0.45 | 1.08 |
| 4.25 | 2.25 | 1.94 | 0.77 | 1.61 | 2.73 | 0.50 | 1.17 | 0.77 | 1.91 | 1.94 | 0.78 | 0.64 | 1.15 | 1.63 | 0.89 | 0 | 2.71 | 0.49 | 0 | 0.47 | 0.76 |
| 4.35 | 1.61 | 1.39 | 0.47 | 0.75 | 1.43 | 0.79 | 0.93 | 0.53 | 1.66 | 1.19 | 0.81 | 0.30 | 0.95 | 1.51 | 1.16 | 0 | 2.52 | 0.59 | 0 | 0.53 | 0.57 |
| 4.45 | 0.83 | 0.93 | 0.25 | 0.43 | 0.96 | 1.09 | 0.92 | 0.46 | 1.14 | 0.82 | 0.93 | 0.15 | 0.63 | 0.89 | 1.44 | 0 | 0.89 | 0.88 | 0 | 0.59 | 0.46 |
| 4.55 | 0.55 | 0.73 | 0.12 | 0.12 | 0.46 | 1.30 | 1.06 | 0.38 | 0.94 | 0.69 | 1.02 | 0.09 | 0.50 | 0.49 | 1.59 | 0 | 0.67 | 0.99 | 0 | 0.73 | 0.38 |
| 4.65 | 0.30 | 0.34 | 0.07 | 0.26 | 0.23 | 1.48 | 0.84 | 0.48 | 1.07 | 0.32 | 0.94 | 0.15 | 0.29 | 0.23 | 1.47 | 0 | 0.41 | 1.21 | 0 | 0.81 | 0.31 |
| 4.75 | 0.37 | 0.44 | 0.10 | 0.11 | 0.16 | 1.30 | 0.67 | 0.51 | 1.11 | 0.42 | 0.83 | 0.29 | 0.17 | 0.11 | 1.20 | 0 | 0.28 | 1.38 | 0 | 0.94 | 0.28 |
| 4.85 | 0.27 | 0.30 | 0.17 | 0.11 | 0 | 1.10 | 0.67 | 0.49 | 0.98 | 0.35 | 0.72 | 0.46 | 0.23 | 0.06 | 0.98 | 0 | 0.11 | 1.30 | 0 | 1.09 | 0.37 |
| 4.95 | 0.39 | 0.33 | 0.39 | 0.59 | 0 | 0.88 | 0.49 | 0.53 | 1.05 | 1.35 | 0.71 | 0.61 | 0.16 | 0.08 | 0.67 | 0 | 0.05 | 1.00 | 0 | 1.16 | 0.49 |
| 5.05 | 0.75 | 0.56 | 0.61 | 1.10 | 0 | 0.66 | 0.47 | 0.54 | 1.62 | 1.87 | 0.66 | 0.79 | 0.30 | 0.22 | 0.46 | 0 | 0 | 0.85 | 0.10 | 0.87 | 0.59 |
| 5.15 | 0.98 | 0.55 | 0.79 | 1.87 | 0.02 | 0.54 | 0.54 | 0.55 | 1.68 | 2.90 | 0.71 | 0.80 | 0.36 | 0.36 | 0.36 | 0 | 0 | 0.68 | 0 | 0.70 | 0.69 |
| 5.25 | 0.97 | 0.61 | 0.89 | 2.13 | 0.02 | 0.46 | 0.16 | 0.53 | 1.59 | 3.55 | 0.79 | 0.87 | 0.38 | 0.65 | 0.42 | 0 | 0 | 0.62 | 0 | 0.57 | 0.71 |
| 5.35 | 0.90 | 0.49 | 0.81 | 2.05 | 0.02 | 0.52 | 0.24 | 0.54 | 1.34 | 3.38 | 0.95 | 0.78 | 0.49 | 0.80 | 0.65 | 0 | 0.13 | 0.61 | 0 | 0.36 | 0.66 |
| 5.45 | 0.67 | 0.37 | 0.71 | 1.55 | 0.05 | 0.63 | 0.38 | 0.50 | 1.12 | 2.16 | 1.23 | 0.70 | 0.56 | 0.96 | 1.00 | 0 | 0 | 0.69 | 0.25 | 0.31 | 0.61 |
| 5.55 | 0.35 | 0.34 | 0.60 | 0.98 | 0.07 | 0.87 | 0.45 | 0.44 | 0.98 | 1.39 | 1.46 | 0.52 | 0.49 | 0.99 | 1.49 | 0 | 0.04 | 0.84 | 0.32 | 0.44 | 0.49 |
| 5.65 | 0.13 | 0.31 | 0.54 | 1.04 | 0.09 | 1.35 | 0.53 | 0.51 | 0.81 | 0.39 | 1.68 | 0.38 | 0.45 | 0.86 | 2.00 | 0 | 0.20 | 1.14 | 0.23 | 0.67 | 0.40 |
| 5.75 | 0.11 | 0.37 | 0.41 | 1.12 | 0.42 | 1.88 | 0.60 | 0.57 | 0.53 | 0.32 | 1.75 | 0.37 | 0.53 | 0.65 | 2.38 | 0 | 0.34 | 1.47 | 1.44 | 1.03 | 0.36 |
| 5.85 | 0.04 | 0.41 | 0.43 | 0.75 | 0.69 | 2.22 | 0.73 | 0.70 | 0.51 | 0.09 | 1.73 | 0.42 | 0.44 | 0.53 | 2.51 | 0.07 | 0.40 | 1.82 | 2.49 | 1.50 | 0.42 |
| 5.95 | 0.05 | 0.49 | 0.52 | 0.82 | 0.69 | 2.50 | 0.99 | 0.86 | 0.74 | 0.12 | 1.66 | 0.67 | 0.41 | 0.36 | 2.40 | 0.14 | 0.49 | 2.20 | 2.54 | 2.04 | 0.57 |

At 450 K:

| r (Å) | Na–Na | Na–Cu | Na–Li | Na–Ag | Na–K | Na–Cl | Cu–Cu | Cu–Li | Cu–Ag | Cu–K | Cu–Cl | Li–Li | Li–Ag | Li–K | Li–Cl | Ag–Ag | Ag–K | Ag–Cl | K–K | K–Cl | Cl–Cl |
| --- | --- | --- | --- | --- | --- | --- | --- | --- | --- | --- | --- | --- | --- | --- | --- | --- | --- | --- | --- | --- | --- |
| 1.95 | 0 | 0 | 0 | 0 | 0 | 0 | 0 | 0 | 0 | 0 | 0.01 | 0 | 0 | 0 | 0 | 0 | 0 | 0 | 0 | 0 | 0 |
| 2.05 | 0 | 0 | 0 | 0 | 0 | 0 | 0 | 0 | 0 | 0 | 0.28 | 0 | 0 | 0 | 0.06 | 0 | 0 | 0 | 0 | 0 | 0 |
| 2.15 | 0 | 0 | 0 | 0 | 0 | 0 | 0 | 0 | 0 | 0 | 2.23 | 0 | 0 | 0 | 0.57 | 0 | 0 | 0 | 0 | 0 | 0 |
| 2.25 | 0 | 0 | 0 | 0 | 0 | 0 | 0 | 0 | 0 | 0 | 4.92 | 0 | 0 | 0 | 2.05 | 0 | 0 | 0 | 0 | 0 | 0 |
| 2.35 | 0 | 0 | 0 | 0 | 0 | 0.09 | 0 | 0 | 0 | 0 | 4.52 | 0 | 0 | 0 | 3.88 | 0 | 0 | 0.41 | 0 | 0 | 0 |
| 2.45 | 0 | 0 | 0 | 0 | 0 | 0.93 | 0 | 0 | 0 | 0 | 3.38 | 0 | 0 | 0 | 4.65 | 0 | 0 | 2.03 | 0 | 0 | 0 |
| 2.55 | 0 | 0 | 0 | 0 | 0 | 3.29 | 0.29 | 0 | 0.10 | 0 | 2.07 | 0 | 0 | 0 | 4.31 | 0 | 0 | 3.48 | 0 | 0.01 | 0 |
| 2.65 | 0 | 0.04 | 0 | 0 | 0 | 4.90 | 0.09 | 0.03 | 0 | 0 | 1.34 | 0 | 0 | 0 | 3.49 | 0 | 0 | 4.27 | 0 | 0.07 | 0 |
| 2.75 | 0 | 0 | 0 | 0 | 0 | 5.20 | 0.33 | 0.14 | 0.42 | 0 | 0.96 | 0.01 | 0 | 0 | 2.61 | 0 | 0 | 4.07 | 0 | 0.87 | 0 |
| 2.85 | 0 | 0 | 0 | 0 | 0 | 3.88 | 0.31 | 0.25 | 0.39 | 0 | 0.74 | 0.05 | 0.02 | 0 | 1.85 | 0 | 0 | 2.40 | 0 | 2.51 | 0 |
| 2.95 | 0 | 0.17 | 0.01 | 0 | 0 | 2.58 | 0.73 | 0.33 | 0.73 | 0.14 | 0.66 | 0.14 | 0.03 | 0 | 1.29 | 0 | 0 | 2.05 | 0 | 4.47 | 0 |
| 3.05 | 0 | 0.52 | 0.03 | 0 | 0 | 1.57 | 0.41 | 0.48 | 0.55 | 0.14 | 0.68 | 0.34 | 0.12 | 0 | 0.95 | 0 | 0.14 | 1.60 | 0 | 4.68 | 0.01 |
| 3.15 | 0.08 | 0.74 | 0.10 | 0.05 | 0.05 | 0.77 | 1.27 | 0.81 | 1.28 | 0.84 | 0.58 | 0.77 | 0.20 | 0.01 | 0.64 | 0 | 0.13 | 0.95 | 0 | 3.49 | 0.09 |
| 3.25 | 0.11 | 0.79 | 0.36 | 0.19 | 0.10 | 0.48 | 0.18 | 1.17 | 1.20 | 1.50 | 0.69 | 1.45 | 0.41 | 0.05 | 0.41 | 0 | 1.08 | 0.95 | 0 | 2.09 | 0.39 |
| 3.35 | 0.29 | 2.18 | 0.75 | 0.72 | 0.18 | 0.29 | 0.68 | 1.35 | 1.13 | 2.54 | 0.61 | 2.19 | 0.64 | 0.12 | 0.27 | 0 | 3.04 | 0.47 | 0 | 1.28 | 1.05 |
| 3.45 | 0.65 | 2.49 | 1.28 | 1.27 | 0.55 | 0.17 | 1.00 | 1.70 | 1.60 | 3.46 | 0.58 | 2.95 | 0.97 | 0.21 | 0.20 | 0 | 5.00 | 0.37 | 0 | 0.83 | 2.09 |
| 3.55 | 1.86 | 2.99 | 1.96 | 1.80 | 1.00 | 0.10 | 1.15 | 1.92 | 2.52 | 3.47 | 0.56 | 3.85 | 1.69 | 0.49 | 0.13 | 0 | 4.63 | 0.31 | 0 | 0.59 | 3.07 |
| 3.65 | 2.80 | 3.50 | 2.53 | 2.25 | 1.86 | 0.09 | 1.52 | 1.90 | 2.66 | 4.00 | 0.56 | 4.09 | 1.93 | 1.06 | 0.09 | 0 | 6.93 | 0.19 | 0 | 0.47 | 3.80 |
| 3.75 | 2.71 | 3.62 | 2.84 | 3.49 | 3.81 | 0.06 | 1.72 | 1.73 | 2.43 | 4.14 | 0.59 | 4.02 | 2.06 | 1.23 | 0.09 | 0 | 8.67 | 0.11 | 0 | 0.39 | 3.85 |
| 3.85 | 4.71 | 2.63 | 2.94 | 3.49 | 4.11 | 0.09 | 1.28 | 1.55 | 2.66 | 4.67 | 0.50 | 3.44 | 2.19 | 1.47 | 0.12 | 0 | 9.25 | 0.12 | 0 | 0.43 | 3.30 |
| 3.95 | 4.32 | 3.05 | 2.47 | 3.15 | 4.58 | 0.15 | 1.91 | 1.47 | 2.52 | 4.64 | 0.50 | 2.67 | 2.13 | 1.95 | 0.21 | 0 | 7.40 | 0.13 | 0 | 0.38 | 2.49 |
| 4.05 | 4.08 | 2.49 | 1.95 | 3.31 | 3.97 | 0.23 | 1.16 | 1.18 | 2.78 | 3.52 | 0.66 | 1.96 | 1.91 | 2.06 | 0.34 | 0 | 6.56 | 0.26 | 0 | 0.47 | 1.75 |
| 4.15 | 3.18 | 2.31 | 1.43 | 2.24 | 3.90 | 0.32 | 1.29 | 0.94 | 2.46 | 3.21 | 0.66 | 1.34 | 1.63 | 2.06 | 0.57 | 0 | 4.79 | 0.35 | 0 | 0.42 | 1.25 |
| 4.25 | 2.38 | 1.67 | 0.98 | 1.57 | 2.86 | 0.53 | 1.05 | 0.79 | 2.49 | 2.39 | 0.79 | 0.89 | 1.25 | 1.88 | 0.81 | 0 | 4.00 | 0.51 | 0 | 0.50 | 0.86 |
| 4.35 | 1.59 | 1.51 | 0.53 | 1.26 | 2.20 | 0.77 | 1.37 | 0.72 | 1.61 | 1.38 | 0.74 | 0.53 | 0.95 | 1.47 | 1.08 | 0 | 2.61 | 0.72 | 0 | 0.54 | 0.62 |
| 4.45 | 0.86 | 0.88 | 0.38 | 0.64 | 0.95 | 0.97 | 1.35 | 0.62 | 1.34 | 0.99 | 0.89 | 0.32 | 0.72 | 0.92 | 1.32 | 0 | 0.96 | 0.71 | 0 | 0.62 | 0.50 |
| 4.55 | 0.53 | 0.88 | 0.20 | 0.39 | 0.59 | 1.21 | 1.16 | 0.49 | 1.10 | 0.82 | 0.79 | 0.23 | 0.46 | 0.48 | 1.38 | 0 | 1.05 | 0.95 | 0 | 0.58 | 0.39 |
| 4.65 | 0.41 | 0.65 | 0.13 | 0.30 | 0.35 | 1.28 | 0.73 | 0.49 | 0.77 | 0.62 | 0.92 | 0.25 | 0.40 | 0.29 | 1.36 | 0 | 0.71 | 1.20 | 0 | 0.84 | 0.33 |
| 4.75 | 0.31 | 0.34 | 0.14 | 0.36 | 0.16 | 1.27 | 0.67 | 0.46 | 0.96 | 0.76 | 0.87 | 0.31 | 0.39 | 0.14 | 1.19 | 0 | 0.11 | 1.27 | 0 | 0.84 | 0.31 |
| 4.85 | 0.26 | 0.43 | 0.24 | 0.17 | 0.15 | 1.13 | 0.64 | 0.56 | 1.24 | 0.78 | 0.83 | 0.47 | 0.28 | 0.15 | 1.00 | 0 | 0.27 | 1.08 | 0 | 1.06 | 0.40 |
| 4.95 | 0.38 | 0.38 | 0.38 | 0.48 | 0.06 | 0.92 | 0.54 | 0.61 | 1.37 | 1.11 | 0.78 | 0.61 | 0.35 | 0.13 | 0.81 | 0 | 0.05 | 1.05 | 0 | 1.06 | 0.46 |
| 5.05 | 0.64 | 0.59 | 0.60 | 1.29 | 0.06 | 0.79 | 0.52 | 0.51 | 1.32 | 1.76 | 0.80 | 0.68 | 0.31 | 0.31 | 0.58 | 0 | 0.05 | 0.86 | 0.10 | 0.98 | 0.59 |
| 5.15 | 0.87 | 0.46 | 0.69 | 1.41 | 0.02 | 0.59 | 0.48 | 0.52 | 1.36 | 2.60 | 0.82 | 0.75 | 0.35 | 0.41 | 0.47 | 0 | 0.05 | 0.77 | 0.09 | 0.70 | 0.64 |
| 5.25 | 0.88 | 0.41 | 0.77 | 1.80 | 0.04 | 0.51 | 0.41 | 0.50 | 1.52 | 2.99 | 0.89 | 0.76 | 0.45 | 0.62 | 0.54 | 0 | 0.05 | 0.77 | 0.18 | 0.63 | 0.66 |
| 5.35 | 1.10 | 0.43 | 0.88 | 1.91 | 0.07 | 0.54 | 0.46 | 0.49 | 1.42 | 2.44 | 0.96 | 0.76 | 0.42 | 0.87 | 0.72 | 0.09 | 0 | 0.58 | 0.09 | 0.45 | 0.66 |
| 5.45 | 0.78 | 0.44 | 0.73 | 1.76 | 0.10 | 0.64 | 0.21 | 0.51 | 0.92 | 2.22 | 1.20 | 0.59 | 0.47 | 0.91 | 1.04 | 0.09 | 0.04 | 0.77 | 0.51 | 0.46 | 0.59 |
| 5.55 | 0.40 | 0.26 | 0.59 | 1.30 | 0.30 | 0.90 | 0.53 | 0.53 | 1.01 | 1.59 | 1.41 | 0.54 | 0.52 | 0.88 | 1.41 | 0 | 0.08 | 0.92 | 0.33 | 0.56 | 0.50 |
| 5.65 | 0.28 | 0.42 | 0.52 | 1.37 | 0.19 | 1.27 | 0.66 | 0.57 | 0.99 | 0.96 | 1.53 | 0.47 | 0.47 | 0.68 | 1.83 | 0.16 | 0.16 | 1.09 | 0.87 | 0.72 | 0.44 |
| 5.75 | 0.12 | 0.31 | 0.46 | 1.04 | 0.37 | 1.74 | 0.73 | 0.67 | 0.81 | 0.61 | 1.71 | 0.52 | 0.52 | 0.64 | 2.16 | 0 | 0.46 | 1.34 | 1.38 | 1.02 | 0.42 |
| 5.85 | 0 | 0.47 | 0.49 | 0.80 | 0.64 | 2.04 | 0.72 | 0.72 | 0.80 | 0.33 | 1.61 | 0.57 | 0.50 | 0.58 | 2.23 | 0 | 0.33 | 1.81 | 2.00 | 1.43 | 0.49 |
| 5.95 | 0.06 | 0.51 | 0.56 | 0.76 | 0.83 | 2.35 | 1.27 | 0.90 | 1.07 | 0.30 | 1.60 | 0.74 | 0.49 | 0.44 | 2.23 | 0.07 | 0.39 | 2.04 | 2.72 | 1.85 | 0.61 |

At 500 K:

| r (Å) | Na–Na | Na–Cu | Na–Li | Na–Ag | Na–K | Na–Cl | Cu–Cu | Cu–Li | Cu–Ag | Cu–K | Cu–Cl | Li–Li | Li–Ag | Li–K | Li–Cl | Ag–Ag | Ag–K | Ag–Cl | K–K | K–Cl | Cl–Cl |
| --- | --- | --- | --- | --- | --- | --- | --- | --- | --- | --- | --- | --- | --- | --- | --- | --- | --- | --- | --- | --- | --- |
| 1.95 | 0 | 0 | 0 | 0 | 0 | 0 | 0 | 0 | 0 | 0 | 0.01 | 0 | 0 | 0 | 0 | 0 | 0 | 0 | 0 | 0 | 0 |
| 2.05 | 0 | 0 | 0 | 0 | 0 | 0 | 0 | 0 | 0 | 0 | 0.39 | 0 | 0 | 0 | 0.05 | 0 | 0 | 0 | 0 | 0 | 0 |
| 2.15 | 0 | 0 | 0 | 0 | 0 | 0 | 0 | 0 | 0 | 0 | 2.41 | 0 | 0 | 0 | 0.65 | 0 | 0 | 0 | 0 | 0 | 0 |
| 2.25 | 0 | 0 | 0 | 0 | 0 | 0 | 0 | 0 | 0 | 0 | 4.87 | 0 | 0 | 0 | 2.16 | 0 | 0 | 0.03 | 0 | 0 | 0 |
| 2.35 | 0 | 0 | 0 | 0 | 0 | 0.10 | 0.11 | 0 | 0 | 0 | 4.64 | 0 | 0 | 0 | 3.87 | 0 | 0 | 0.40 | 0 | 0 | 0 |
| 2.45 | 0 | 0 | 0 | 0 | 0 | 0.91 | 0.21 | 0.01 | 0.11 | 0 | 3.03 | 0 | 0 | 0 | 4.61 | 0 | 0 | 1.83 | 0 | 0 | 0 |
| 2.55 | 0 | 0 | 0 | 0 | 0 | 2.86 | 0.39 | 0.04 | 0.10 | 0 | 2.28 | 0 | 0 | 0 | 4.09 | 0 | 0 | 3.60 | 0 | 0 | 0 |
| 2.65 | 0 | 0 | 0 | 0 | 0 | 5.03 | 0.27 | 0.06 | 0.18 | 0 | 1.31 | 0 | 0 | 0 | 3.46 | 0 | 0 | 4.50 | 0 | 0.10 | 0 |
| 2.75 | 0 | 0 | 0 | 0 | 0 | 4.99 | 0.69 | 0.16 | 0.51 | 0 | 0.82 | 0.01 | 0.02 | 0 | 2.50 | 0 | 0 | 3.71 | 0 | 0.74 | 0 |
| 2.85 | 0 | 0.09 | 0.01 | 0 | 0 | 4.13 | 0.39 | 0.23 | 0.63 | 0 | 0.75 | 0.06 | 0.03 | 0 | 1.83 | 0 | 0 | 2.88 | 0 | 2.72 | 0 |
| 2.95 | 0 | 0.20 | 0.03 | 0 | 0 | 2.50 | 0.59 | 0.46 | 0.37 | 0.22 | 0.70 | 0.19 | 0.03 | 0 | 1.38 | 0 | 0 | 2.09 | 0 | 4.05 | 0 |
| 3.05 | 0 | 0.55 | 0.05 | 0 | 0 | 1.68 | 0.62 | 0.60 | 0.62 | 0.62 | 0.61 | 0.40 | 0.12 | 0 | 0.96 | 0 | 0.41 | 1.44 | 0 | 4.48 | 0.01 |
| 3.15 | 0 | 0.82 | 0.13 | 0.41 | 0 | 0.81 | 0.84 | 0.85 | 1.23 | 0.77 | 0.62 | 0.85 | 0.19 | 0.01 | 0.70 | 0 | 0.38 | 1.08 | 0 | 3.46 | 0.11 |
| 3.25 | 0.08 | 1.33 | 0.39 | 0.24 | 0.05 | 0.58 | 0.67 | 1.01 | 0.97 | 1.15 | 0.54 | 1.49 | 0.42 | 0.05 | 0.51 | 0 | 1.82 | 0.94 | 0 | 2.39 | 0.37 |
| 3.35 | 0.33 | 1.85 | 0.63 | 0.50 | 0.18 | 0.33 | 0.97 | 1.35 | 1.66 | 2.85 | 0.50 | 2.15 | 0.80 | 0.17 | 0.31 | 0 | 1.82 | 0.48 | 0 | 1.52 | 0.98 |
| 3.45 | 0.72 | 2.29 | 1.25 | 1.59 | 0.52 | 0.20 | 0.86 | 1.56 | 1.29 | 2.81 | 0.63 | 3.05 | 1.04 | 0.27 | 0.23 | 0 | 4.00 | 0.42 | 0 | 0.84 | 1.98 |
| 3.55 | 1.70 | 2.95 | 1.92 | 1.55 | 1.46 | 0.14 | 1.06 | 1.78 | 1.52 | 4.18 | 0.59 | 3.49 | 1.52 | 0.53 | 0.17 | 0 | 5.70 | 0.27 | 0 | 0.61 | 3.03 |
| 3.65 | 2.55 | 2.97 | 2.42 | 2.23 | 1.77 | 0.08 | 1.79 | 1.64 | 2.03 | 3.09 | 0.62 | 3.90 | 1.59 | 0.75 | 0.12 | 0 | 6.83 | 0.21 | 0 | 0.39 | 3.63 |
| 3.75 | 3.21 | 2.70 | 2.78 | 3.03 | 2.99 | 0.07 | 1.96 | 1.50 | 2.47 | 3.71 | 0.62 | 3.68 | 1.93 | 1.10 | 0.11 | 0 | 8.13 | 0.18 | 0 | 0.40 | 3.68 |
| 3.85 | 3.96 | 3.38 | 2.53 | 2.84 | 3.71 | 0.10 | 1.52 | 1.56 | 2.94 | 4.50 | 0.58 | 3.28 | 2.43 | 1.54 | 0.12 | 0 | 8.24 | 0.16 | 0 | 0.47 | 3.28 |
| 3.95 | 4.21 | 2.58 | 2.50 | 3.23 | 4.28 | 0.17 | 1.44 | 1.32 | 2.72 | 4.33 | 0.55 | 2.96 | 2.25 | 1.95 | 0.21 | 0 | 7.66 | 0.12 | 0 | 0.42 | 2.59 |
| 4.05 | 4.09 | 2.68 | 2.07 | 3.16 | 4.37 | 0.22 | 1.22 | 1.24 | 2.58 | 3.80 | 0.63 | 2.11 | 1.86 | 1.93 | 0.36 | 0 | 6.65 | 0.17 | 0 | 0.45 | 1.90 |
| 4.15 | 3.32 | 2.31 | 1.71 | 2.78 | 4.07 | 0.35 | 1.41 | 1.00 | 2.95 | 3.43 | 0.63 | 1.50 | 1.80 | 1.93 | 0.53 | 0 | 5.67 | 0.32 | 0 | 0.46 | 1.38 |
| 4.25 | 2.28 | 1.92 | 0.95 | 1.79 | 2.96 | 0.50 | 1.17 | 0.77 | 2.16 | 1.99 | 0.75 | 1.00 | 1.25 | 1.84 | 0.79 | 0 | 3.84 | 0.50 | 0 | 0.47 | 0.97 |
| 4.35 | 1.78 | 1.37 | 0.73 | 1.39 | 1.93 | 0.72 | 1.05 | 0.76 | 1.66 | 1.94 | 0.79 | 0.60 | 0.84 | 1.40 | 1.03 | 0 | 2.52 | 0.61 | 0 | 0.54 | 0.71 |
| 4.45 | 1.41 | 1.20 | 0.38 | 0.75 | 1.33 | 0.93 | 1.04 | 0.73 | 1.85 | 1.53 | 0.82 | 0.36 | 0.68 | 1.09 | 1.23 | 0 | 1.82 | 0.75 | 0 | 0.66 | 0.52 |
| 4.55 | 0.58 | 0.86 | 0.23 | 0.52 | 1.02 | 1.14 | 0.72 | 0.58 | 1.21 | 0.90 | 0.90 | 0.28 | 0.61 | 0.70 | 1.34 | 0 | 1.05 | 0.98 | 0 | 0.68 | 0.41 |
| 4.65 | 0.44 | 0.61 | 0.16 | 0.26 | 0.48 | 1.23 | 0.95 | 0.56 | 1.07 | 0.86 | 0.86 | 0.31 | 0.44 | 0.35 | 1.35 | 0 | 0.65 | 1.00 | 0 | 0.70 | 0.36 |
| 4.75 | 0.29 | 0.53 | 0.25 | 0.14 | 0.18 | 1.24 | 0.83 | 0.58 | 1.02 | 0.85 | 0.88 | 0.37 | 0.34 | 0.32 | 1.21 | 0 | 0.40 | 1.23 | 0 | 0.86 | 0.35 |
| 4.85 | 0.31 | 0.47 | 0.25 | 0.20 | 0.07 | 1.19 | 0.79 | 0.49 | 1.37 | 0.79 | 0.90 | 0.49 | 0.25 | 0.16 | 1.00 | 0 | 0.22 | 1.01 | 0 | 0.86 | 0.39 |
| 4.95 | 0.29 | 0.51 | 0.37 | 0.50 | 0.08 | 0.98 | 0.39 | 0.57 | 1.50 | 0.84 | 0.81 | 0.56 | 0.30 | 0.17 | 0.84 | 0 | 0.11 | 1.09 | 0 | 1.08 | 0.48 |
| 5.05 | 0.74 | 0.53 | 0.57 | 1.15 | 0.04 | 0.81 | 0.58 | 0.58 | 1.53 | 2.22 | 0.83 | 0.69 | 0.30 | 0.20 | 0.63 | 0 | 0.05 | 0.85 | 0 | 0.87 | 0.54 |
| 5.15 | 0.76 | 0.48 | 0.68 | 1.41 | 0.06 | 0.61 | 0.44 | 0.62 | 1.26 | 2.54 | 0.80 | 0.69 | 0.26 | 0.39 | 0.56 | 0 | 0 | 0.82 | 0 | 0.81 | 0.60 |
| 5.25 | 1.16 | 0.52 | 0.76 | 1.66 | 0.04 | 0.55 | 0.42 | 0.53 | 1.28 | 2.92 | 0.86 | 0.68 | 0.46 | 0.55 | 0.61 | 0 | 0 | 0.66 | 0.09 | 0.71 | 0.64 |
| 5.35 | 0.95 | 0.49 | 0.75 | 1.72 | 0 | 0.59 | 0.40 | 0.48 | 1.15 | 2.65 | 1.04 | 0.70 | 0.44 | 0.69 | 0.74 | 0 | 0 | 0.74 | 0.09 | 0.49 | 0.65 |
| 5.45 | 0.75 | 0.42 | 0.78 | 1.70 | 0.10 | 0.64 | 0.41 | 0.49 | 1.13 | 1.95 | 1.19 | 0.62 | 0.55 | 0.85 | 1.00 | 0 | 0.04 | 0.73 | 0.09 | 0.52 | 0.57 |
| 5.55 | 0.41 | 0.43 | 0.64 | 1.37 | 0.12 | 0.82 | 0.65 | 0.54 | 0.94 | 1.69 | 1.39 | 0.57 | 0.55 | 0.95 | 1.36 | 0 | 0.13 | 0.84 | 0.33 | 0.56 | 0.54 |
| 5.65 | 0.19 | 0.29 | 0.49 | 1.42 | 0.21 | 1.25 | 0.54 | 0.59 | 0.62 | 1.01 | 1.38 | 0.53 | 0.47 | 0.81 | 1.73 | 0 | 0.28 | 1.15 | 1.29 | 0.80 | 0.46 |
| 5.75 | 0.14 | 0.37 | 0.49 | 0.96 | 0.25 | 1.59 | 0.81 | 0.59 | 1.17 | 0.56 | 1.61 | 0.55 | 0.43 | 0.60 | 2.02 | 0 | 0.47 | 1.53 | 1.48 | 1.01 | 0.44 |
| 5.85 | 0.13 | 0.46 | 0.44 | 1.17 | 0.44 | 2.02 | 0.86 | 0.75 | 0.84 | 0.75 | 1.58 | 0.65 | 0.46 | 0.57 | 2.12 | 0.07 | 0.45 | 1.77 | 1.81 | 1.30 | 0.48 |
| 5.95 | 0.06 | 0.66 | 0.61 | 1.03 | 0.77 | 2.25 | 0.92 | 0.86 | 0.94 | 0.24 | 1.59 | 0.73 | 0.56 | 0.57 | 2.16 | 0.15 | 0.22 | 1.93 | 2.61 | 1.76 | 0.60 |

At 575 K:

| r (Å) | Na–Na | Na–Cu | Na–Li | Na–Ag | Na–K | Na–Cl | Cu–Cu | Cu–Li | Cu–Ag | Cu–K | Cu–Cl | Li–Li | Li–Ag | Li–K | Li–Cl | Ag–Ag | Ag–K | Ag–Cl | K–K | K–Cl | Cl–Cl |
| --- | --- | --- | --- | --- | --- | --- | --- | --- | --- | --- | --- | --- | --- | --- | --- | --- | --- | --- | --- | --- | --- |
| 1.95 | 0 | 0 | 0 | 0 | 0 | 0 | 0 | 0 | 0 | 0 | 0.02 | 0 | 0 | 0 | 0 | 0 | 0 | 0 | 0 | 0 | 0 |
| 2.05 | 0 | 0 | 0 | 0 | 0 | 0 | 0 | 0 | 0 | 0 | 0.58 | 0 | 0 | 0 | 0.13 | 0 | 0 | 0 | 0 | 0 | 0 |
| 2.15 | 0 | 0 | 0 | 0 | 0 | 0 | 0 | 0 | 0 | 0 | 2.78 | 0 | 0 | 0 | 0.90 | 0 | 0 | 0 | 0 | 0 | 0 |
| 2.25 | 0 | 0 | 0 | 0 | 0 | 0 | 0.13 | 0 | 0 | 0 | 4.85 | 0 | 0 | 0 | 2.51 | 0 | 0 | 0.05 | 0 | 0 | 0 |
| 2.35 | 0 | 0 | 0 | 0 | 0 | 0.23 | 0.24 | 0.01 | 0 | 0 | 4.31 | 0 | 0 | 0 | 3.75 | 0 | 0 | 0.84 | 0 | 0 | 0 |
| 2.45 | 0 | 0 | 0 | 0 | 0 | 1.24 | 0.54 | 0.02 | 0 | 0 | 2.98 | 0 | 0 | 0 | 4.19 | 0 | 0 | 2.05 | 0 | 0 | 0 |
| 2.55 | 0 | 0 | 0 | 0 | 0 | 3.00 | 1.10 | 0.09 | 0.30 | 0 | 1.87 | 0 | 0 | 0 | 3.83 | 0 | 0 | 3.94 | 0 | 0.01 | 0 |
| 2.65 | 0 | 0 | 0 | 0 | 0 | 4.53 | 1.21 | 0.15 | 0.65 | 0 | 1.25 | 0.01 | 0.02 | 0 | 3.16 | 0 | 0 | 3.96 | 0 | 0.17 | 0 |
| 2.75 | 0 | 0.04 | 0 | 0 | 0 | 4.79 | 0.86 | 0.24 | 1.03 | 0 | 1.08 | 0.05 | 0 | 0 | 2.40 | 0 | 0 | 3.51 | 0 | 0.97 | 0 |
| 2.85 | 0 | 0.19 | 0.01 | 0 | 0 | 3.74 | 0.56 | 0.40 | 0.96 | 0.16 | 0.81 | 0.13 | 0 | 0 | 1.87 | 0 | 0 | 2.44 | 0 | 2.53 | 0 |
| 2.95 | 0 | 0.24 | 0.03 | 0 | 0 | 2.75 | 0.98 | 0.53 | 1.42 | 0.15 | 0.69 | 0.21 | 0.09 | 0.02 | 1.45 | 0 | 0.15 | 2.07 | 0 | 4.08 | 0 |
| 3.05 | 0.04 | 0.53 | 0.06 | 0.17 | 0 | 1.54 | 0.64 | 0.86 | 0.77 | 0.56 | 0.63 | 0.44 | 0.21 | 0 | 1.07 | 0 | 0.14 | 1.35 | 0 | 4.22 | 0.02 |
| 3.15 | 0.17 | 0.97 | 0.24 | 0.26 | 0.05 | 1.12 | 1.06 | 0.77 | 0.85 | 0.46 | 0.58 | 1.06 | 0.31 | 0.01 | 0.75 | 0 | 0.39 | 1.11 | 0 | 3.36 | 0.14 |
| 3.25 | 0.16 | 0.99 | 0.45 | 0.59 | 0.20 | 0.60 | 1.30 | 1.04 | 1.05 | 1.61 | 0.57 | 1.39 | 0.59 | 0.03 | 0.57 | 0 | 1.10 | 0.78 | 0 | 2.46 | 0.45 |
| 3.35 | 0.70 | 1.68 | 0.74 | 0.84 | 0.42 | 0.39 | 1.34 | 1.35 | 1.28 | 2.68 | 0.64 | 2.17 | 0.87 | 0.17 | 0.43 | 0 | 1.85 | 0.68 | 0 | 1.46 | 1.08 |
| 3.45 | 1.09 | 2.33 | 1.39 | 1.53 | 0.35 | 0.26 | 0.55 | 1.27 | 1.98 | 2.85 | 0.56 | 2.83 | 1.06 | 0.31 | 0.32 | 0 | 3.18 | 0.58 | 0 | 1.06 | 1.92 |
| 3.55 | 2.09 | 2.24 | 1.83 | 1.53 | 0.79 | 0.23 | 1.24 | 1.62 | 1.40 | 2.90 | 0.54 | 3.18 | 1.23 | 0.60 | 0.21 | 0 | 5.69 | 0.35 | 0 | 0.72 | 2.73 |
| 3.65 | 2.63 | 3.09 | 2.04 | 2.24 | 1.57 | 0.14 | 1.22 | 1.43 | 2.60 | 3.18 | 0.53 | 3.37 | 1.80 | 1.01 | 0.17 | 0 | 5.01 | 0.29 | 0 | 0.47 | 3.33 |
| 3.75 | 3.50 | 2.92 | 2.50 | 2.89 | 2.78 | 0.14 | 1.16 | 1.52 | 2.41 | 3.94 | 0.62 | 3.44 | 1.93 | 1.22 | 0.17 | 0 | 8.26 | 0.18 | 0 | 0.34 | 3.39 |
| 3.85 | 3.50 | 3.33 | 2.49 | 2.96 | 2.60 | 0.15 | 1.58 | 1.33 | 2.51 | 3.61 | 0.62 | 3.24 | 1.94 | 1.60 | 0.19 | 0 | 6.80 | 0.23 | 0 | 0.35 | 3.16 |
| 3.95 | 4.23 | 2.60 | 2.27 | 3.06 | 3.92 | 0.21 | 0.83 | 1.31 | 2.38 | 3.31 | 0.57 | 2.76 | 1.91 | 1.96 | 0.26 | 0 | 8.36 | 0.27 | 0 | 0.29 | 2.58 |
| 4.05 | 3.39 | 2.77 | 1.97 | 2.51 | 3.57 | 0.22 | 1.27 | 1.09 | 2.39 | 3.39 | 0.58 | 2.10 | 1.98 | 1.86 | 0.38 | 0 | 7.26 | 0.29 | 0 | 0.51 | 2.07 |
| 4.15 | 3.05 | 2.25 | 1.64 | 2.31 | 4.01 | 0.37 | 0.95 | 1.01 | 1.75 | 2.88 | 0.64 | 1.70 | 1.56 | 1.77 | 0.52 | 0 | 6.00 | 0.33 | 0 | 0.48 | 1.59 |
| 4.25 | 2.46 | 1.90 | 1.21 | 1.68 | 3.33 | 0.51 | 0.90 | 0.90 | 2.21 | 2.85 | 0.71 | 1.25 | 1.36 | 1.60 | 0.72 | 0 | 3.61 | 0.48 | 0 | 0.51 | 1.12 |
| 4.35 | 1.68 | 1.63 | 0.87 | 1.52 | 2.68 | 0.63 | 0.65 | 0.78 | 2.10 | 2.07 | 0.86 | 0.83 | 1.11 | 1.40 | 0.91 | 0 | 2.70 | 0.54 | 0 | 0.54 | 0.91 |
| 4.45 | 1.06 | 1.36 | 0.54 | 1.13 | 1.62 | 0.87 | 0.63 | 0.75 | 1.45 | 2.02 | 0.84 | 0.65 | 0.83 | 1.02 | 1.07 | 0 | 2.58 | 0.64 | 0 | 0.51 | 0.63 |
| 4.55 | 0.97 | 0.94 | 0.36 | 0.58 | 1.54 | 1.06 | 0.60 | 0.59 | 1.80 | 1.29 | 0.97 | 0.47 | 0.54 | 0.76 | 1.21 | 0 | 1.39 | 0.94 | 0 | 0.73 | 0.48 |
| 4.65 | 0.56 | 0.77 | 0.24 | 0.56 | 0.63 | 1.14 | 0.76 | 0.62 | 1.36 | 1.24 | 0.92 | 0.39 | 0.39 | 0.45 | 1.26 | 0 | 1.09 | 1.02 | 0 | 0.83 | 0.39 |
| 4.75 | 0.46 | 0.67 | 0.25 | 0.32 | 0.39 | 1.21 | 0.84 | 0.61 | 1.48 | 1.10 | 0.92 | 0.42 | 0.37 | 0.35 | 1.20 | 0 | 0.87 | 1.02 | 0 | 0.85 | 0.39 |
| 4.85 | 0.30 | 0.74 | 0.30 | 0.51 | 0.31 | 1.09 | 0.58 | 0.57 | 1.56 | 0.94 | 0.92 | 0.49 | 0.44 | 0.18 | 1.04 | 0 | 0.33 | 1.06 | 0 | 0.97 | 0.40 |
| 4.95 | 0.43 | 0.58 | 0.42 | 0.51 | 0.06 | 1.07 | 0.61 | 0.62 | 1.12 | 1.12 | 0.89 | 0.51 | 0.31 | 0.22 | 0.89 | 0 | 0.26 | 0.97 | 0.11 | 1.00 | 0.45 |
| 5.05 | 0.54 | 0.64 | 0.59 | 0.78 | 0.08 | 0.90 | 0.69 | 0.52 | 1.48 | 1.87 | 0.92 | 0.65 | 0.42 | 0.29 | 0.76 | 0 | 0.05 | 0.82 | 0 | 0.85 | 0.50 |
| 5.15 | 0.74 | 0.71 | 0.63 | 1.20 | 0.24 | 0.70 | 0.52 | 0.56 | 1.08 | 2.41 | 0.87 | 0.67 | 0.44 | 0.55 | 0.68 | 0 | 0.05 | 0.86 | 0.30 | 0.78 | 0.58 |
| 5.25 | 0.82 | 0.50 | 0.74 | 1.63 | 0.06 | 0.65 | 0.47 | 0.55 | 1.18 | 2.79 | 0.98 | 0.67 | 0.42 | 0.59 | 0.71 | 0 | 0.05 | 0.83 | 0 | 0.66 | 0.60 |
| 5.35 | 0.86 | 0.54 | 0.71 | 1.61 | 0.04 | 0.60 | 0.57 | 0.59 | 0.82 | 2.15 | 1.04 | 0.63 | 0.44 | 0.72 | 0.82 | 0 | 0.09 | 0.86 | 0.36 | 0.67 | 0.60 |
| 5.45 | 0.68 | 0.54 | 0.71 | 1.79 | 0.16 | 0.66 | 0.79 | 0.57 | 0.79 | 2.33 | 1.08 | 0.64 | 0.42 | 0.80 | 1.03 | 0 | 0.09 | 0.83 | 0.44 | 0.54 | 0.60 |
| 5.55 | 0.54 | 0.43 | 0.64 | 1.36 | 0.12 | 0.88 | 0.70 | 0.56 | 0.68 | 1.36 | 1.22 | 0.56 | 0.48 | 0.75 | 1.31 | 0.08 | 0.21 | 0.96 | 0.17 | 0.56 | 0.53 |
| 5.65 | 0.43 | 0.38 | 0.60 | 1.34 | 0.13 | 1.15 | 0.94 | 0.70 | 0.94 | 1.37 | 1.27 | 0.60 | 0.45 | 0.64 | 1.58 | 0.08 | 0.12 | 1.26 | 1.06 | 0.75 | 0.49 |
| 5.75 | 0.23 | 0.50 | 0.52 | 1.08 | 0.33 | 1.50 | 0.83 | 0.77 | 0.71 | 0.93 | 1.45 | 0.57 | 0.54 | 0.63 | 1.81 | 0 | 0.39 | 1.37 | 1.26 | 0.98 | 0.50 |
| 5.85 | 0.13 | 0.51 | 0.56 | 1.19 | 0.50 | 1.79 | 0.70 | 0.78 | 0.74 | 0.72 | 1.48 | 0.62 | 0.61 | 0.61 | 1.94 | 0.15 | 0.31 | 1.63 | 1.75 | 1.29 | 0.52 |
| 5.95 | 0.13 | 0.55 | 0.65 | 1.15 | 0.55 | 2.04 | 0.81 | 0.86 | 0.79 | 0.61 | 1.54 | 0.75 | 0.56 | 0.61 | 1.99 | 0.15 | 0.41 | 1.68 | 2.87 | 1.67 | 0.63 |

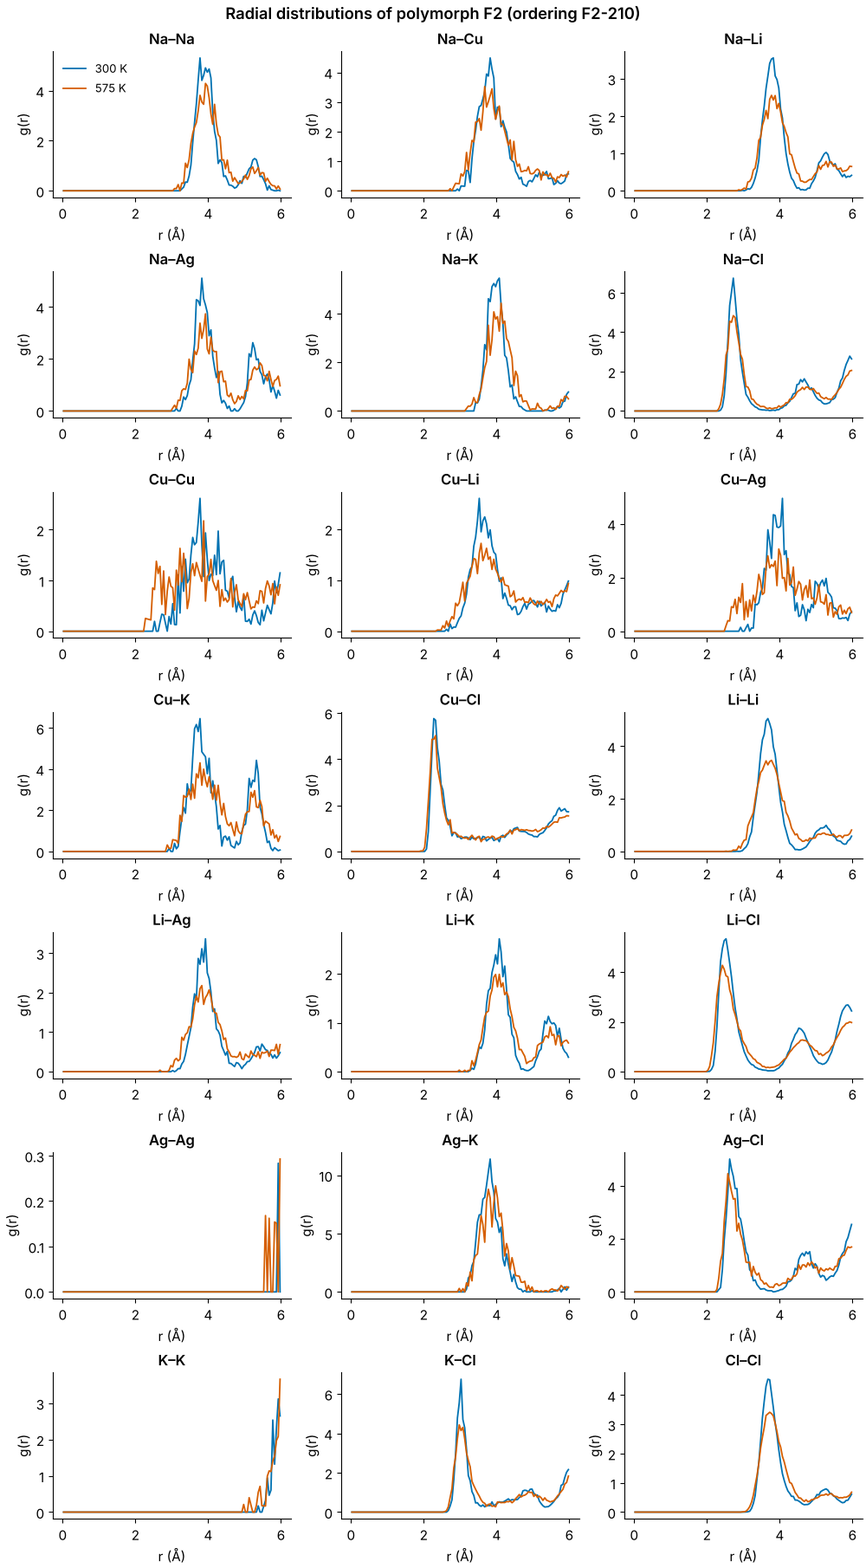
The radial distribution of each pair of elements in polymorph F2 (ordering F2-210), at 300 and 575 K.

The number of neighbours is the integral of 4πr²ρ g(r) out to the minimum after the first peak, on the finer steps. A peak under 0.8 doesn't count, and a pair is left out unless g(r), smoothed, then falls to under 1 and under 0.6 of the peak within the range gathered.

| T (K) | Pair | Peak (Å) | Height | Minimum (Å) | Of the second round the first | Of the first round the second |
| --- | --- | --- | --- | --- | --- | --- |
| 300 | Na–Na | 3.93 | 4.9 | 4.75 | 2.40 | 2.40 |
| 375 | Na–Na | 3.88 | 5.1 | 4.70 | 2.39 | 2.39 |
| 450 | Na–Na | 3.83 | 4.8 | 4.90 | 2.43 | 2.43 |
| 500 | Na–Na | 3.98 | 4.5 | 4.90 | 2.44 | 2.44 |
| 575 | Na–Na | 3.93 | 4.3 | 4.90 | 2.43 | 2.43 |
| 300 | Na–Cu | 3.83 | 4.5 | 4.85 | 1.99 | 2.49 |
| 375 | Na–Cu | 3.78 | 4.1 | 4.90 | 2.00 | 2.50 |
| 450 | Na–Cu | 3.78 | 3.9 | 5.60 | 2.31 | 2.89 |
| 500 | Na–Cu | 3.83 | 3.7 | 5.70 | 2.36 | 2.96 |
| 575 | Na–Cu | 3.88 | 3.4 | 5.65 | 2.42 | 3.03 |
| 300 | Na–Li | 3.83 | 3.6 | 4.70 | 5.79 | 1.52 |
| 375 | Na–Li | 3.78 | 3.2 | 4.70 | 5.79 | 1.52 |
| 450 | Na–Li | 3.83 | 3.0 | 4.70 | 5.77 | 1.52 |
| 500 | Na–Li | 3.78 | 2.9 | 4.70 | 5.73 | 1.51 |
| 575 | Na–Li | 3.78 | 2.6 | 4.70 | 5.69 | 1.50 |
| 300 | Na–Ag | 3.83 | 5.1 | 4.80 | 0.80 | 2.00 |
| 375 | Na–Ag | 3.88 | 3.9 | 4.80 | 0.80 | 1.99 |
| 450 | Na–Ag | 3.83 | 3.9 | 4.85 | 0.81 | 2.02 |
| 500 | Na–Ag | 3.93 | 3.7 | 4.80 | 0.79 | 1.99 |
| 575 | Na–Ag | 3.93 | 3.7 | 4.80 | 0.79 | 1.98 |
| 300 | Na–K | 4.08 | 5.5 | 4.95 | 1.00 | 2.50 |
| 375 | Na–K | 3.98 | 5.5 | 4.95 | 1.00 | 2.50 |
| 450 | Na–K | 4.03 | 5.1 | 5.25 | 1.00 | 2.51 |
| 500 | Na–K | 4.08 | 5.4 | 5.35 | 1.00 | 2.51 |
| 575 | Na–K | 4.12 | 4.4 | 5.35 | 1.00 | 2.51 |
| 300 | Na–Cl | 2.73 | 6.7 | 3.75 | 6.02 | 0.94 |
| 375 | Na–Cl | 2.73 | 5.9 | 3.70 | 6.00 | 0.94 |
| 450 | Na–Cl | 2.73 | 5.6 | 3.75 | 6.01 | 0.94 |
| 500 | Na–Cl | 2.68 | 5.3 | 3.75 | 5.98 | 0.93 |
| 575 | Na–Cl | 2.73 | 4.8 | 3.80 | 6.01 | 0.94 |
| 375 | Cu–Cu | 3.83 | 2.3 | 5.30 | 1.55 | 1.55 |
| 450 | Cu–Cu | 3.18 | 1.5 | 3.35 | 0.14 | 0.14 |
| 500 | Cu–Cu | 3.78 | 2.1 | 5.40 | 1.60 | 1.60 |
| 300 | Cu–Li | 3.53 | 2.6 | 4.65 | 5.30 | 1.12 |
| 375 | Cu–Li | 3.58 | 2.3 | 4.55 | 5.01 | 1.05 |
| 450 | Cu–Li | 3.53 | 1.9 | 4.70 | 5.30 | 1.11 |
| 500 | Cu–Li | 3.48 | 1.8 | 5.40 | 6.98 | 1.47 |
| 575 | Cu–Li | 3.58 | 1.7 | 5.10 | 6.03 | 1.27 |
| 300 | Cu–Ag | 4.08 | 4.9 | 4.75 | 1.02 | 2.04 |
| 450 | Cu–Ag | 3.83 | 3.2 | 4.70 | 0.96 | 1.91 |
| 300 | Cu–K | 3.78 | 6.5 | 4.75 | 1.25 | 2.50 |
| 375 | Cu–K | 3.78 | 5.9 | 4.75 | 1.26 | 2.51 |
| 450 | Cu–K | 3.83 | 5.5 | 4.70 | 1.23 | 2.47 |
| 500 | Cu–K | 3.93 | 5.1 | 4.90 | 1.31 | 2.62 |
| 300 | Cu–Cl | 2.27 | 5.8 | 4.00 | 6.28 | 0.79 |
| 375 | Cu–Cl | 2.27 | 5.3 | 3.55 | 5.04 | 0.63 |
| 450 | Cu–Cl | 2.27 | 5.4 | 3.90 | 5.90 | 0.74 |
| 500 | Cu–Cl | 2.27 | 5.1 | 3.35 | 4.49 | 0.56 |
| 575 | Cu–Cl | 2.33 | 5.0 | 3.65 | 5.05 | 0.63 |
| 300 | Li–Li | 3.68 | 5.1 | 4.55 | 8.10 | 8.10 |
| 375 | Li–Li | 3.68 | 4.6 | 4.55 | 8.10 | 8.10 |
| 450 | Li–Li | 3.73 | 4.2 | 4.60 | 8.10 | 8.10 |
| 500 | Li–Li | 3.68 | 4.2 | 4.60 | 8.06 | 8.06 |
| 575 | Li–Li | 3.78 | 3.5 | 4.70 | 8.15 | 8.15 |
| 300 | Li–Ag | 3.93 | 3.4 | 4.95 | 0.63 | 5.98 |
| 375 | Li–Ag | 3.93 | 2.7 | 4.95 | 0.63 | 5.99 |
| 450 | Li–Ag | 3.83 | 2.3 | 5.10 | 0.66 | 6.23 |
| 500 | Li–Ag | 3.88 | 2.6 | 5.10 | 0.65 | 6.14 |
| 575 | Li–Ag | 3.83 | 2.2 | 5.00 | 0.63 | 5.96 |
| 300 | Li–K | 4.08 | 2.7 | 4.85 | 0.53 | 5.00 |
| 375 | Li–K | 4.12 | 2.5 | 4.90 | 0.53 | 5.00 |
| 450 | Li–K | 4.03 | 2.4 | 4.90 | 0.53 | 4.99 |
| 500 | Li–K | 4.23 | 2.1 | 4.95 | 0.53 | 5.03 |
| 575 | Li–K | 4.08 | 2.0 | 4.90 | 0.52 | 4.96 |
| 300 | Li–Cl | 2.53 | 5.3 | 3.75 | 5.99 | 3.56 |
| 375 | Li–Cl | 2.48 | 5.1 | 3.75 | 5.98 | 3.55 |
| 450 | Li–Cl | 2.48 | 4.7 | 3.75 | 5.98 | 3.55 |
| 500 | Li–Cl | 2.48 | 4.6 | 3.80 | 5.99 | 3.56 |
| 575 | Li–Cl | 2.43 | 4.3 | 3.75 | 5.95 | 3.53 |
| 300 | Ag–K | 3.83 | 11.4 | 5.15 | 2.00 | 2.00 |
| 375 | Ag–K | 3.68 | 10.4 | 5.15 | 2.00 | 2.00 |
| 450 | Ag–K | 3.83 | 10.2 | 5.45 | 2.00 | 2.00 |
| 500 | Ag–K | 3.78 | 8.5 | 5.20 | 2.00 | 2.00 |
| 575 | Ag–K | 3.98 | 9.1 | 5.30 | 1.99 | 1.99 |
| 300 | Ag–Cl | 2.62 | 5.0 | 3.85 | 6.00 | 0.37 |
| 375 | Ag–Cl | 2.62 | 4.5 | 3.90 | 6.01 | 0.38 |
| 450 | Ag–Cl | 2.73 | 4.5 | 3.85 | 5.93 | 0.37 |
| 500 | Ag–Cl | 2.62 | 4.6 | 4.00 | 6.08 | 0.38 |
| 575 | Ag–Cl | 2.58 | 4.5 | 3.80 | 5.89 | 0.37 |
| 300 | K–Cl | 3.03 | 6.7 | 3.70 | 6.44 | 0.40 |
| 375 | K–Cl | 3.03 | 5.5 | 3.70 | 6.47 | 0.40 |
| 450 | K–Cl | 3.03 | 5.1 | 3.90 | 6.83 | 0.43 |
| 500 | K–Cl | 3.08 | 4.5 | 3.75 | 6.44 | 0.40 |
| 575 | K–Cl | 2.98 | 4.4 | 3.90 | 6.67 | 0.42 |
| 300 | Cl–Cl | 3.68 | 4.5 | 4.75 | 12.04 | 12.04 |
| 375 | Cl–Cl | 3.68 | 4.1 | 4.75 | 12.01 | 12.01 |
| 450 | Cl–Cl | 3.78 | 3.9 | 4.75 | 11.97 | 11.97 |
| 500 | Cl–Cl | 3.68 | 3.8 | 4.75 | 11.93 | 11.93 |
| 575 | Cl–Cl | 3.73 | 3.4 | 4.80 | 12.04 | 12.04 |

#### Vibrational spectra

Each element's spectrum is the power of the Fourier transform of its velocities, in overlapping windows of 4 ps, with the frequencies corrected for the time step. For comparison the 768 harmonic modes of the same box were found at 0 K by finite displacements, up to 11.7 THz, and none is imaginary beyond 0.3i THz. The difference between the two is from expansion and anharmonic motion.

The spectrum of Na in 1/THz, smoothed by a Gaussian of σ = 0.15 THz, up to 13.4 THz and without the empty rows:

| THz | Harmonic | 300 K | 375 K | 450 K | 500 K | 575 K |
| --- | --- | --- | --- | --- | --- | --- |
| 0.12 | 0.006 | 0.001 | 0.001 | 0.001 | 0.001 | 0.002 |
| 0.38 | 0.001 | 0.002 | 0.003 | 0.005 | 0.005 | 0.006 |
| 0.62 | 0.002 | 0.006 | 0.008 | 0.014 | 0.012 | 0.016 |
| 0.88 | 0.013 | 0.016 | 0.018 | 0.026 | 0.023 | 0.030 |
| 1.12 | 0.027 | 0.029 | 0.032 | 0.037 | 0.034 | 0.044 |
| 1.38 | 0.032 | 0.042 | 0.044 | 0.049 | 0.045 | 0.055 |
| 1.62 | 0.039 | 0.056 | 0.054 | 0.063 | 0.062 | 0.066 |
| 1.88 | 0.062 | 0.070 | 0.074 | 0.081 | 0.084 | 0.085 |
| 2.12 | 0.085 | 0.091 | 0.099 | 0.100 | 0.103 | 0.111 |
| 2.38 | 0.100 | 0.114 | 0.119 | 0.121 | 0.125 | 0.139 |
| 2.62 | 0.104 | 0.130 | 0.132 | 0.142 | 0.151 | 0.161 |
| 2.88 | 0.124 | 0.149 | 0.148 | 0.162 | 0.170 | 0.175 |
| 3.12 | 0.146 | 0.171 | 0.170 | 0.179 | 0.175 | 0.185 |
| 3.38 | 0.162 | 0.184 | 0.187 | 0.183 | 0.181 | 0.187 |
| 3.62 | 0.184 | 0.190 | 0.188 | 0.181 | 0.194 | 0.179 |
| 3.88 | 0.190 | 0.189 | 0.178 | 0.178 | 0.198 | 0.182 |
| 4.12 | 0.196 | 0.189 | 0.177 | 0.178 | 0.190 | 0.189 |
| 4.38 | 0.177 | 0.187 | 0.186 | 0.187 | 0.186 | 0.184 |
| 4.62 | 0.171 | 0.177 | 0.189 | 0.184 | 0.182 | 0.177 |
| 4.88 | 0.169 | 0.166 | 0.175 | 0.171 | 0.170 | 0.168 |
| 5.12 | 0.167 | 0.157 | 0.159 | 0.167 | 0.153 | 0.162 |
| 5.38 | 0.146 | 0.152 | 0.152 | 0.158 | 0.147 | 0.162 |
| 5.62 | 0.132 | 0.154 | 0.152 | 0.152 | 0.155 | 0.160 |
| 5.88 | 0.131 | 0.161 | 0.154 | 0.161 | 0.166 | 0.153 |
| 6.12 | 0.144 | 0.157 | 0.153 | 0.157 | 0.160 | 0.142 |
| 6.38 | 0.182 | 0.147 | 0.147 | 0.137 | 0.138 | 0.127 |
| 6.62 | 0.173 | 0.143 | 0.135 | 0.120 | 0.118 | 0.108 |
| 6.88 | 0.155 | 0.133 | 0.130 | 0.108 | 0.104 | 0.092 |
| 7.12 | 0.120 | 0.115 | 0.122 | 0.100 | 0.090 | 0.080 |
| 7.38 | 0.102 | 0.103 | 0.102 | 0.087 | 0.078 | 0.069 |
| 7.62 | 0.103 | 0.088 | 0.077 | 0.066 | 0.065 | 0.058 |
| 7.88 | 0.138 | 0.063 | 0.058 | 0.051 | 0.050 | 0.049 |
| 8.12 | 0.154 | 0.042 | 0.042 | 0.041 | 0.038 | 0.041 |
| 8.38 | 0.048 | 0.032 | 0.032 | 0.032 | 0.032 | 0.033 |
| 8.62 | 0.023 | 0.027 | 0.027 | 0.026 | 0.028 | 0.028 |
| 8.88 | 0.012 | 0.022 | 0.024 | 0.025 | 0.024 | 0.025 |
| 9.12 | 0.009 | 0.019 | 0.021 | 0.023 | 0.021 | 0.021 |
| 9.38 | 0.011 | 0.017 | 0.019 | 0.020 | 0.019 | 0.019 |
| 9.62 | 0.012 | 0.015 | 0.016 | 0.017 | 0.017 | 0.017 |
| 9.88 | 0.008 | 0.013 | 0.014 | 0.015 | 0.014 | 0.015 |
| 10.12 | 0.008 | 0.012 | 0.012 | 0.013 | 0.012 | 0.013 |
| 10.38 | 0.009 | 0.011 | 0.010 | 0.012 | 0.011 | 0.011 |
| 10.62 | 0.008 | 0.009 | 0.009 | 0.011 | 0.011 | 0.009 |
| 10.88 | 0.003 | 0.008 | 0.007 | 0.009 | 0.009 | 0.009 |
| 11.12 | 0.003 | 0.007 | 0.006 | 0.007 | 0.007 | 0.008 |
| 11.38 | 0.003 | 0.005 | 0.005 | 0.006 | 0.006 | 0.006 |
| 11.62 | 0.002 | 0.004 | 0.004 | 0.005 | 0.005 | 0.005 |
| 11.88 | 0.001 | 0.003 | 0.003 | 0.004 | 0.004 | 0.004 |
| 12.12 | 0.000 | 0.002 | 0.003 | 0.003 | 0.003 | 0.004 |
| 12.38 | 0.000 | 0.002 | 0.002 | 0.003 | 0.002 | 0.003 |
| 12.62 | 0.000 | 0.002 | 0.002 | 0.002 | 0.002 | 0.003 |
| 12.88 | 0.000 | 0.001 | 0.002 | 0.002 | 0.002 | 0.002 |
| 13.12 | 0.000 | 0.001 | 0.001 | 0.002 | 0.002 | 0.002 |
| 13.38 | 0.000 | 0.001 | 0.001 | 0.001 | 0.001 | 0.002 |

The spectrum of Cu in 1/THz, smoothed by a Gaussian of σ = 0.15 THz, up to 13.4 THz and without the empty rows:

| THz | Harmonic | 300 K | 375 K | 450 K | 500 K | 575 K |
| --- | --- | --- | --- | --- | --- | --- |
| 0.12 | 0.017 | 0.038 | 0.046 | 0.043 | 0.068 | 0.074 |
| 0.38 | 0.002 | 0.108 | 0.121 | 0.133 | 0.150 | 0.166 |
| 0.62 | 0.025 | 0.220 | 0.236 | 0.285 | 0.270 | 0.289 |
| 0.88 | 0.222 | 0.371 | 0.363 | 0.427 | 0.396 | 0.379 |
| 1.12 | 0.512 | 0.488 | 0.457 | 0.476 | 0.464 | 0.434 |
| 1.38 | 0.520 | 0.503 | 0.478 | 0.448 | 0.443 | 0.453 |
| 1.62 | 0.471 | 0.438 | 0.414 | 0.393 | 0.373 | 0.384 |
| 1.88 | 0.497 | 0.328 | 0.320 | 0.313 | 0.301 | 0.286 |
| 2.12 | 0.332 | 0.235 | 0.246 | 0.226 | 0.232 | 0.213 |
| 2.38 | 0.234 | 0.183 | 0.183 | 0.163 | 0.166 | 0.154 |
| 2.62 | 0.174 | 0.132 | 0.130 | 0.116 | 0.120 | 0.114 |
| 2.88 | 0.118 | 0.087 | 0.093 | 0.081 | 0.090 | 0.086 |
| 3.12 | 0.073 | 0.064 | 0.070 | 0.064 | 0.069 | 0.070 |
| 3.38 | 0.059 | 0.053 | 0.057 | 0.053 | 0.055 | 0.063 |
| 3.62 | 0.050 | 0.045 | 0.048 | 0.045 | 0.046 | 0.054 |
| 3.88 | 0.033 | 0.040 | 0.042 | 0.037 | 0.039 | 0.045 |
| 4.12 | 0.030 | 0.039 | 0.036 | 0.032 | 0.035 | 0.040 |
| 4.38 | 0.036 | 0.035 | 0.031 | 0.029 | 0.030 | 0.034 |
| 4.62 | 0.040 | 0.030 | 0.027 | 0.026 | 0.026 | 0.029 |
| 4.88 | 0.034 | 0.025 | 0.025 | 0.024 | 0.023 | 0.026 |
| 5.12 | 0.025 | 0.022 | 0.023 | 0.023 | 0.022 | 0.025 |
| 5.38 | 0.023 | 0.020 | 0.021 | 0.022 | 0.022 | 0.025 |
| 5.62 | 0.023 | 0.020 | 0.022 | 0.022 | 0.022 | 0.024 |
| 5.88 | 0.024 | 0.022 | 0.023 | 0.023 | 0.023 | 0.025 |
| 6.12 | 0.022 | 0.024 | 0.024 | 0.025 | 0.025 | 0.025 |
| 6.38 | 0.018 | 0.025 | 0.026 | 0.027 | 0.028 | 0.027 |
| 6.62 | 0.020 | 0.028 | 0.029 | 0.030 | 0.030 | 0.029 |
| 6.88 | 0.019 | 0.031 | 0.030 | 0.033 | 0.033 | 0.029 |
| 7.12 | 0.026 | 0.034 | 0.032 | 0.034 | 0.035 | 0.029 |
| 7.38 | 0.063 | 0.036 | 0.031 | 0.033 | 0.033 | 0.031 |
| 7.62 | 0.063 | 0.032 | 0.032 | 0.032 | 0.032 | 0.032 |
| 7.88 | 0.030 | 0.030 | 0.033 | 0.031 | 0.031 | 0.031 |
| 8.12 | 0.016 | 0.032 | 0.032 | 0.031 | 0.029 | 0.028 |
| 8.38 | 0.019 | 0.032 | 0.029 | 0.031 | 0.026 | 0.026 |
| 8.62 | 0.056 | 0.028 | 0.029 | 0.027 | 0.025 | 0.025 |
| 8.88 | 0.034 | 0.022 | 0.026 | 0.022 | 0.024 | 0.023 |
| 9.12 | 0.007 | 0.017 | 0.020 | 0.018 | 0.021 | 0.021 |
| 9.38 | 0.005 | 0.014 | 0.016 | 0.016 | 0.017 | 0.018 |
| 9.62 | 0.004 | 0.011 | 0.014 | 0.014 | 0.014 | 0.015 |
| 9.88 | 0.002 | 0.008 | 0.012 | 0.012 | 0.012 | 0.013 |
| 10.12 | 0.002 | 0.006 | 0.010 | 0.010 | 0.011 | 0.011 |
| 10.38 | 0.002 | 0.005 | 0.007 | 0.008 | 0.009 | 0.010 |
| 10.62 | 0.002 | 0.005 | 0.006 | 0.007 | 0.007 | 0.008 |
| 10.88 | 0.001 | 0.004 | 0.005 | 0.006 | 0.006 | 0.007 |
| 11.12 | 0.001 | 0.003 | 0.003 | 0.004 | 0.005 | 0.006 |
| 11.38 | 0.001 | 0.003 | 0.003 | 0.004 | 0.004 | 0.005 |
| 11.62 | 0.001 | 0.002 | 0.003 | 0.003 | 0.004 | 0.004 |
| 11.88 | 0.000 | 0.002 | 0.002 | 0.003 | 0.003 | 0.003 |
| 12.12 | 0.000 | 0.001 | 0.002 | 0.002 | 0.003 | 0.003 |
| 12.38 | 0.000 | 0.001 | 0.002 | 0.002 | 0.002 | 0.002 |
| 12.62 | 0.000 | 0.001 | 0.001 | 0.002 | 0.002 | 0.002 |
| 12.88 | 0.000 | 0.001 | 0.001 | 0.001 | 0.002 | 0.002 |
| 13.12 | 0.000 | 0.001 | 0.001 | 0.001 | 0.001 | 0.001 |
| 13.38 | 0.000 | 0.001 | 0.001 | 0.001 | 0.001 | 0.001 |

The spectrum of Li in 1/THz, smoothed by a Gaussian of σ = 0.15 THz, up to 13.4 THz and without the empty rows:

| THz | Harmonic | 300 K | 375 K | 450 K | 500 K | 575 K |
| --- | --- | --- | --- | --- | --- | --- |
| 0.12 | 0.002 | 0.000 | 0.000 | 0.000 | 0.001 | 0.001 |
| 0.38 | 0.000 | 0.001 | 0.001 | 0.001 | 0.002 | 0.002 |
| 0.62 | 0.001 | 0.002 | 0.003 | 0.004 | 0.004 | 0.005 |
| 0.88 | 0.004 | 0.005 | 0.006 | 0.007 | 0.008 | 0.009 |
| 1.12 | 0.006 | 0.008 | 0.009 | 0.010 | 0.011 | 0.013 |
| 1.38 | 0.007 | 0.011 | 0.011 | 0.013 | 0.015 | 0.017 |
| 1.62 | 0.009 | 0.015 | 0.014 | 0.016 | 0.020 | 0.021 |
| 1.88 | 0.012 | 0.019 | 0.018 | 0.021 | 0.024 | 0.026 |
| 2.12 | 0.018 | 0.022 | 0.023 | 0.025 | 0.028 | 0.030 |
| 2.38 | 0.020 | 0.025 | 0.026 | 0.029 | 0.032 | 0.034 |
| 2.62 | 0.023 | 0.028 | 0.030 | 0.033 | 0.038 | 0.040 |
| 2.88 | 0.027 | 0.034 | 0.035 | 0.039 | 0.044 | 0.046 |
| 3.12 | 0.031 | 0.041 | 0.041 | 0.046 | 0.052 | 0.054 |
| 3.38 | 0.037 | 0.049 | 0.048 | 0.054 | 0.060 | 0.063 |
| 3.62 | 0.046 | 0.058 | 0.056 | 0.063 | 0.068 | 0.070 |
| 3.88 | 0.054 | 0.067 | 0.063 | 0.072 | 0.077 | 0.076 |
| 4.12 | 0.077 | 0.080 | 0.075 | 0.084 | 0.088 | 0.084 |
| 4.38 | 0.122 | 0.100 | 0.094 | 0.099 | 0.103 | 0.095 |
| 4.62 | 0.158 | 0.120 | 0.115 | 0.118 | 0.115 | 0.109 |
| 4.88 | 0.165 | 0.137 | 0.133 | 0.131 | 0.123 | 0.119 |
| 5.12 | 0.163 | 0.152 | 0.146 | 0.139 | 0.132 | 0.127 |
| 5.38 | 0.182 | 0.165 | 0.158 | 0.147 | 0.141 | 0.135 |
| 5.62 | 0.199 | 0.174 | 0.164 | 0.151 | 0.147 | 0.140 |
| 5.88 | 0.231 | 0.173 | 0.165 | 0.155 | 0.147 | 0.141 |
| 6.12 | 0.212 | 0.163 | 0.162 | 0.157 | 0.146 | 0.142 |
| 6.38 | 0.169 | 0.152 | 0.156 | 0.154 | 0.143 | 0.139 |
| 6.62 | 0.156 | 0.146 | 0.147 | 0.146 | 0.136 | 0.132 |
| 6.88 | 0.154 | 0.141 | 0.141 | 0.137 | 0.128 | 0.129 |
| 7.12 | 0.143 | 0.132 | 0.133 | 0.128 | 0.121 | 0.125 |
| 7.38 | 0.117 | 0.121 | 0.125 | 0.121 | 0.118 | 0.118 |
| 7.62 | 0.100 | 0.113 | 0.120 | 0.114 | 0.115 | 0.115 |
| 7.88 | 0.089 | 0.108 | 0.115 | 0.107 | 0.112 | 0.113 |
| 8.12 | 0.088 | 0.103 | 0.107 | 0.102 | 0.108 | 0.108 |
| 8.38 | 0.086 | 0.098 | 0.101 | 0.098 | 0.104 | 0.099 |
| 8.62 | 0.104 | 0.098 | 0.097 | 0.095 | 0.098 | 0.093 |
| 8.88 | 0.080 | 0.095 | 0.094 | 0.094 | 0.093 | 0.091 |
| 9.12 | 0.070 | 0.090 | 0.092 | 0.090 | 0.090 | 0.091 |
| 9.38 | 0.085 | 0.088 | 0.091 | 0.085 | 0.089 | 0.089 |
| 9.62 | 0.104 | 0.087 | 0.088 | 0.085 | 0.086 | 0.084 |
| 9.88 | 0.085 | 0.084 | 0.085 | 0.086 | 0.083 | 0.081 |
| 10.12 | 0.098 | 0.081 | 0.083 | 0.083 | 0.079 | 0.080 |
| 10.38 | 0.105 | 0.082 | 0.080 | 0.078 | 0.077 | 0.078 |
| 10.62 | 0.094 | 0.082 | 0.075 | 0.075 | 0.076 | 0.072 |
| 10.88 | 0.059 | 0.077 | 0.070 | 0.069 | 0.070 | 0.066 |
| 11.12 | 0.080 | 0.069 | 0.062 | 0.062 | 0.061 | 0.061 |
| 11.38 | 0.068 | 0.059 | 0.051 | 0.055 | 0.053 | 0.053 |
| 11.62 | 0.049 | 0.046 | 0.043 | 0.046 | 0.045 | 0.046 |
| 11.88 | 0.012 | 0.034 | 0.037 | 0.037 | 0.037 | 0.040 |
| 12.12 | 0.000 | 0.025 | 0.030 | 0.031 | 0.031 | 0.034 |
| 12.38 | 0.000 | 0.020 | 0.024 | 0.026 | 0.026 | 0.028 |
| 12.62 | 0.000 | 0.015 | 0.019 | 0.021 | 0.021 | 0.023 |
| 12.88 | 0.000 | 0.012 | 0.016 | 0.017 | 0.017 | 0.020 |
| 13.12 | 0.000 | 0.010 | 0.013 | 0.014 | 0.015 | 0.018 |
| 13.38 | 0.000 | 0.009 | 0.011 | 0.013 | 0.013 | 0.016 |

The spectrum of Ag in 1/THz, smoothed by a Gaussian of σ = 0.15 THz, up to 13.4 THz and without the empty rows:

| THz | Harmonic | 300 K | 375 K | 450 K | 500 K | 575 K |
| --- | --- | --- | --- | --- | --- | --- |
| 0.12 | 0.029 | 0.008 | 0.010 | 0.030 | 0.018 | 0.021 |
| 0.38 | 0.003 | 0.037 | 0.053 | 0.085 | 0.071 | 0.095 |
| 0.62 | 0.045 | 0.158 | 0.213 | 0.250 | 0.255 | 0.302 |
| 0.88 | 0.411 | 0.443 | 0.509 | 0.549 | 0.556 | 0.616 |
| 1.12 | 0.815 | 0.732 | 0.699 | 0.721 | 0.705 | 0.766 |
| 1.38 | 0.693 | 0.747 | 0.652 | 0.629 | 0.596 | 0.619 |
| 1.62 | 0.544 | 0.526 | 0.496 | 0.459 | 0.444 | 0.396 |
| 1.88 | 0.385 | 0.335 | 0.328 | 0.302 | 0.322 | 0.245 |
| 2.12 | 0.246 | 0.230 | 0.203 | 0.180 | 0.197 | 0.160 |
| 2.38 | 0.191 | 0.143 | 0.127 | 0.111 | 0.116 | 0.113 |
| 2.62 | 0.103 | 0.085 | 0.089 | 0.074 | 0.084 | 0.080 |
| 2.88 | 0.062 | 0.056 | 0.067 | 0.055 | 0.068 | 0.058 |
| 3.12 | 0.040 | 0.044 | 0.054 | 0.044 | 0.052 | 0.046 |
| 3.38 | 0.032 | 0.038 | 0.041 | 0.036 | 0.043 | 0.044 |
| 3.62 | 0.030 | 0.035 | 0.031 | 0.034 | 0.040 | 0.039 |
| 3.88 | 0.025 | 0.032 | 0.030 | 0.032 | 0.038 | 0.033 |
| 4.12 | 0.030 | 0.029 | 0.034 | 0.031 | 0.035 | 0.030 |
| 4.38 | 0.026 | 0.028 | 0.034 | 0.032 | 0.034 | 0.029 |
| 4.62 | 0.026 | 0.027 | 0.030 | 0.033 | 0.031 | 0.028 |
| 4.88 | 0.030 | 0.026 | 0.028 | 0.031 | 0.027 | 0.025 |
| 5.12 | 0.027 | 0.023 | 0.028 | 0.027 | 0.027 | 0.023 |
| 5.38 | 0.020 | 0.021 | 0.026 | 0.025 | 0.025 | 0.020 |
| 5.62 | 0.015 | 0.019 | 0.023 | 0.024 | 0.024 | 0.019 |
| 5.88 | 0.015 | 0.018 | 0.020 | 0.024 | 0.024 | 0.021 |
| 6.12 | 0.011 | 0.018 | 0.018 | 0.023 | 0.024 | 0.023 |
| 6.38 | 0.009 | 0.020 | 0.019 | 0.020 | 0.022 | 0.020 |
| 6.62 | 0.012 | 0.023 | 0.021 | 0.019 | 0.018 | 0.016 |
| 6.88 | 0.020 | 0.022 | 0.020 | 0.017 | 0.016 | 0.016 |
| 7.12 | 0.027 | 0.015 | 0.016 | 0.014 | 0.014 | 0.015 |
| 7.38 | 0.015 | 0.010 | 0.013 | 0.012 | 0.011 | 0.011 |
| 7.62 | 0.006 | 0.009 | 0.011 | 0.010 | 0.009 | 0.009 |
| 7.88 | 0.009 | 0.008 | 0.009 | 0.008 | 0.007 | 0.007 |
| 8.12 | 0.009 | 0.006 | 0.006 | 0.006 | 0.006 | 0.006 |
| 8.38 | 0.002 | 0.004 | 0.004 | 0.005 | 0.005 | 0.006 |
| 8.62 | 0.002 | 0.003 | 0.004 | 0.004 | 0.005 | 0.005 |
| 8.88 | 0.001 | 0.003 | 0.003 | 0.004 | 0.004 | 0.004 |
| 9.12 | 0.001 | 0.002 | 0.003 | 0.003 | 0.003 | 0.003 |
| 9.38 | 0.001 | 0.002 | 0.002 | 0.003 | 0.003 | 0.003 |
| 9.62 | 0.001 | 0.002 | 0.002 | 0.002 | 0.002 | 0.002 |
| 9.88 | 0.001 | 0.001 | 0.002 | 0.002 | 0.002 | 0.002 |
| 10.12 | 0.001 | 0.001 | 0.002 | 0.002 | 0.002 | 0.002 |
| 10.38 | 0.001 | 0.001 | 0.001 | 0.001 | 0.001 | 0.001 |
| 10.62 | 0.001 | 0.001 | 0.001 | 0.001 | 0.001 | 0.001 |
| 10.88 | 0.000 | 0.001 | 0.001 | 0.001 | 0.001 | 0.001 |
| 11.12 | 0.000 | 0.001 | 0.001 | 0.001 | 0.001 | 0.001 |
| 11.38 | 0.000 | 0.001 | 0.001 | 0.001 | 0.001 | 0.001 |
| 11.62 | 0.000 | 0.000 | 0.001 | 0.001 | 0.001 | 0.001 |
| 11.88 | 0.000 | 0.000 | 0.000 | 0.001 | 0.001 | 0.001 |
| 12.12 | 0.000 | 0.000 | 0.000 | 0.000 | 0.000 | 0.001 |

The spectrum of K in 1/THz, smoothed by a Gaussian of σ = 0.15 THz, up to 13.4 THz and without the empty rows:

| THz | Harmonic | 300 K | 375 K | 450 K | 500 K | 575 K |
| --- | --- | --- | --- | --- | --- | --- |
| 0.12 | 0.010 | 0.001 | 0.002 | 0.003 | 0.004 | 0.004 |
| 0.38 | 0.001 | 0.005 | 0.007 | 0.010 | 0.013 | 0.013 |
| 0.62 | 0.006 | 0.016 | 0.021 | 0.033 | 0.035 | 0.035 |
| 0.88 | 0.032 | 0.041 | 0.054 | 0.070 | 0.069 | 0.074 |
| 1.12 | 0.058 | 0.081 | 0.097 | 0.109 | 0.110 | 0.112 |
| 1.38 | 0.085 | 0.119 | 0.126 | 0.134 | 0.140 | 0.138 |
| 1.62 | 0.122 | 0.137 | 0.138 | 0.144 | 0.160 | 0.161 |
| 1.88 | 0.153 | 0.148 | 0.146 | 0.158 | 0.176 | 0.186 |
| 2.12 | 0.142 | 0.166 | 0.163 | 0.175 | 0.189 | 0.204 |
| 2.38 | 0.138 | 0.185 | 0.195 | 0.196 | 0.207 | 0.212 |
| 2.62 | 0.204 | 0.191 | 0.212 | 0.199 | 0.221 | 0.216 |
| 2.88 | 0.215 | 0.196 | 0.211 | 0.200 | 0.225 | 0.226 |
| 3.12 | 0.173 | 0.224 | 0.212 | 0.231 | 0.224 | 0.230 |
| 3.38 | 0.208 | 0.243 | 0.224 | 0.247 | 0.214 | 0.214 |
| 3.62 | 0.229 | 0.231 | 0.236 | 0.232 | 0.213 | 0.200 |
| 3.88 | 0.190 | 0.225 | 0.227 | 0.222 | 0.215 | 0.202 |
| 4.12 | 0.174 | 0.235 | 0.213 | 0.214 | 0.204 | 0.195 |
| 4.38 | 0.214 | 0.222 | 0.199 | 0.193 | 0.191 | 0.177 |
| 4.62 | 0.233 | 0.191 | 0.180 | 0.173 | 0.167 | 0.165 |
| 4.88 | 0.186 | 0.163 | 0.168 | 0.154 | 0.140 | 0.151 |
| 5.12 | 0.149 | 0.145 | 0.151 | 0.134 | 0.123 | 0.136 |
| 5.38 | 0.133 | 0.139 | 0.135 | 0.112 | 0.118 | 0.128 |
| 5.62 | 0.133 | 0.128 | 0.128 | 0.095 | 0.115 | 0.112 |
| 5.88 | 0.133 | 0.108 | 0.116 | 0.099 | 0.108 | 0.088 |
| 6.12 | 0.132 | 0.091 | 0.091 | 0.100 | 0.089 | 0.074 |
| 6.38 | 0.120 | 0.078 | 0.067 | 0.076 | 0.062 | 0.061 |
| 6.62 | 0.117 | 0.065 | 0.052 | 0.050 | 0.045 | 0.046 |
| 6.88 | 0.094 | 0.048 | 0.040 | 0.040 | 0.035 | 0.037 |
| 7.12 | 0.070 | 0.034 | 0.032 | 0.033 | 0.028 | 0.031 |
| 7.38 | 0.053 | 0.026 | 0.027 | 0.026 | 0.023 | 0.026 |
| 7.62 | 0.023 | 0.019 | 0.022 | 0.021 | 0.019 | 0.022 |
| 7.88 | 0.011 | 0.015 | 0.017 | 0.018 | 0.017 | 0.018 |
| 8.12 | 0.009 | 0.011 | 0.013 | 0.015 | 0.015 | 0.015 |
| 8.38 | 0.006 | 0.009 | 0.010 | 0.012 | 0.012 | 0.013 |
| 8.62 | 0.008 | 0.009 | 0.009 | 0.009 | 0.009 | 0.011 |
| 8.88 | 0.005 | 0.007 | 0.009 | 0.008 | 0.008 | 0.010 |
| 9.12 | 0.004 | 0.006 | 0.007 | 0.007 | 0.007 | 0.008 |
| 9.38 | 0.004 | 0.005 | 0.006 | 0.006 | 0.006 | 0.006 |
| 9.62 | 0.004 | 0.005 | 0.005 | 0.005 | 0.005 | 0.005 |
| 9.88 | 0.003 | 0.004 | 0.004 | 0.004 | 0.004 | 0.005 |
| 10.12 | 0.002 | 0.003 | 0.004 | 0.004 | 0.004 | 0.004 |
| 10.38 | 0.001 | 0.002 | 0.003 | 0.003 | 0.003 | 0.003 |
| 10.62 | 0.001 | 0.002 | 0.003 | 0.003 | 0.003 | 0.003 |
| 10.88 | 0.001 | 0.002 | 0.002 | 0.002 | 0.003 | 0.002 |
| 11.12 | 0.001 | 0.002 | 0.002 | 0.002 | 0.002 | 0.002 |
| 11.38 | 0.001 | 0.001 | 0.002 | 0.002 | 0.002 | 0.002 |
| 11.62 | 0.001 | 0.001 | 0.001 | 0.001 | 0.002 | 0.001 |
| 11.88 | 0.000 | 0.001 | 0.001 | 0.001 | 0.001 | 0.001 |
| 12.12 | 0.000 | 0.001 | 0.001 | 0.001 | 0.001 | 0.001 |
| 12.38 | 0.000 | 0.001 | 0.001 | 0.001 | 0.001 | 0.001 |
| 12.62 | 0.000 | 0.000 | 0.000 | 0.001 | 0.001 | 0.001 |
| 12.88 | 0.000 | 0.000 | 0.000 | 0.001 | 0.001 | 0.001 |
| 13.12 | 0.000 | 0.000 | 0.000 | 0.000 | 0.000 | 0.001 |

The spectrum of Cl in 1/THz, smoothed by a Gaussian of σ = 0.15 THz, up to 13.4 THz and without the empty rows:

| THz | Harmonic | 300 K | 375 K | 450 K | 500 K | 575 K |
| --- | --- | --- | --- | --- | --- | --- |
| 0.12 | 0.009 | 0.001 | 0.002 | 0.002 | 0.003 | 0.003 |
| 0.38 | 0.001 | 0.004 | 0.005 | 0.007 | 0.008 | 0.009 |
| 0.62 | 0.003 | 0.011 | 0.013 | 0.018 | 0.021 | 0.023 |
| 0.88 | 0.019 | 0.026 | 0.030 | 0.037 | 0.040 | 0.046 |
| 1.12 | 0.038 | 0.048 | 0.055 | 0.059 | 0.062 | 0.071 |
| 1.38 | 0.055 | 0.071 | 0.076 | 0.081 | 0.085 | 0.096 |
| 1.62 | 0.069 | 0.093 | 0.094 | 0.105 | 0.112 | 0.120 |
| 1.88 | 0.090 | 0.118 | 0.120 | 0.129 | 0.137 | 0.141 |
| 2.12 | 0.115 | 0.141 | 0.147 | 0.150 | 0.157 | 0.157 |
| 2.38 | 0.136 | 0.159 | 0.165 | 0.170 | 0.176 | 0.173 |
| 2.62 | 0.163 | 0.172 | 0.184 | 0.185 | 0.194 | 0.190 |
| 2.88 | 0.188 | 0.184 | 0.197 | 0.197 | 0.204 | 0.203 |
| 3.12 | 0.198 | 0.204 | 0.206 | 0.205 | 0.210 | 0.211 |
| 3.38 | 0.216 | 0.219 | 0.211 | 0.208 | 0.214 | 0.217 |
| 3.62 | 0.223 | 0.222 | 0.210 | 0.206 | 0.213 | 0.213 |
| 3.88 | 0.206 | 0.213 | 0.200 | 0.198 | 0.208 | 0.202 |
| 4.12 | 0.211 | 0.205 | 0.195 | 0.192 | 0.199 | 0.193 |
| 4.38 | 0.205 | 0.202 | 0.198 | 0.192 | 0.193 | 0.185 |
| 4.62 | 0.206 | 0.194 | 0.194 | 0.190 | 0.182 | 0.177 |
| 4.88 | 0.195 | 0.185 | 0.185 | 0.180 | 0.169 | 0.166 |
| 5.12 | 0.191 | 0.176 | 0.175 | 0.165 | 0.155 | 0.153 |
| 5.38 | 0.188 | 0.163 | 0.158 | 0.147 | 0.137 | 0.140 |
| 5.62 | 0.164 | 0.144 | 0.137 | 0.128 | 0.120 | 0.122 |
| 5.88 | 0.144 | 0.123 | 0.115 | 0.114 | 0.106 | 0.103 |
| 6.12 | 0.124 | 0.103 | 0.098 | 0.101 | 0.093 | 0.087 |
| 6.38 | 0.102 | 0.091 | 0.088 | 0.085 | 0.079 | 0.076 |
| 6.62 | 0.102 | 0.081 | 0.078 | 0.073 | 0.068 | 0.067 |
| 6.88 | 0.085 | 0.069 | 0.068 | 0.065 | 0.061 | 0.059 |
| 7.12 | 0.062 | 0.058 | 0.060 | 0.058 | 0.055 | 0.050 |
| 7.38 | 0.059 | 0.051 | 0.051 | 0.051 | 0.046 | 0.043 |
| 7.62 | 0.047 | 0.043 | 0.042 | 0.042 | 0.038 | 0.038 |
| 7.88 | 0.034 | 0.034 | 0.034 | 0.034 | 0.032 | 0.033 |
| 8.12 | 0.034 | 0.027 | 0.027 | 0.028 | 0.027 | 0.028 |
| 8.38 | 0.018 | 0.022 | 0.022 | 0.023 | 0.023 | 0.023 |
| 8.62 | 0.023 | 0.018 | 0.019 | 0.020 | 0.020 | 0.020 |
| 8.88 | 0.013 | 0.015 | 0.017 | 0.017 | 0.018 | 0.018 |
| 9.12 | 0.006 | 0.012 | 0.014 | 0.015 | 0.015 | 0.016 |
| 9.38 | 0.007 | 0.011 | 0.012 | 0.013 | 0.013 | 0.014 |
| 9.62 | 0.007 | 0.009 | 0.011 | 0.011 | 0.011 | 0.012 |
| 9.88 | 0.005 | 0.008 | 0.010 | 0.010 | 0.010 | 0.011 |
| 10.12 | 0.005 | 0.007 | 0.008 | 0.009 | 0.009 | 0.009 |
| 10.38 | 0.005 | 0.007 | 0.007 | 0.008 | 0.008 | 0.008 |
| 10.62 | 0.005 | 0.006 | 0.007 | 0.007 | 0.007 | 0.007 |
| 10.88 | 0.003 | 0.006 | 0.006 | 0.007 | 0.007 | 0.007 |
| 11.12 | 0.004 | 0.005 | 0.005 | 0.006 | 0.006 | 0.006 |
| 11.38 | 0.004 | 0.005 | 0.004 | 0.005 | 0.005 | 0.005 |
| 11.62 | 0.003 | 0.004 | 0.004 | 0.004 | 0.004 | 0.005 |
| 11.88 | 0.001 | 0.003 | 0.003 | 0.004 | 0.004 | 0.004 |
| 12.12 | 0.000 | 0.002 | 0.003 | 0.003 | 0.003 | 0.003 |
| 12.38 | 0.000 | 0.002 | 0.002 | 0.003 | 0.003 | 0.003 |
| 12.62 | 0.000 | 0.002 | 0.002 | 0.002 | 0.002 | 0.003 |
| 12.88 | 0.000 | 0.001 | 0.002 | 0.002 | 0.002 | 0.002 |
| 13.12 | 0.000 | 0.001 | 0.002 | 0.002 | 0.002 | 0.002 |
| 13.38 | 0.000 | 0.001 | 0.001 | 0.002 | 0.002 | 0.002 |

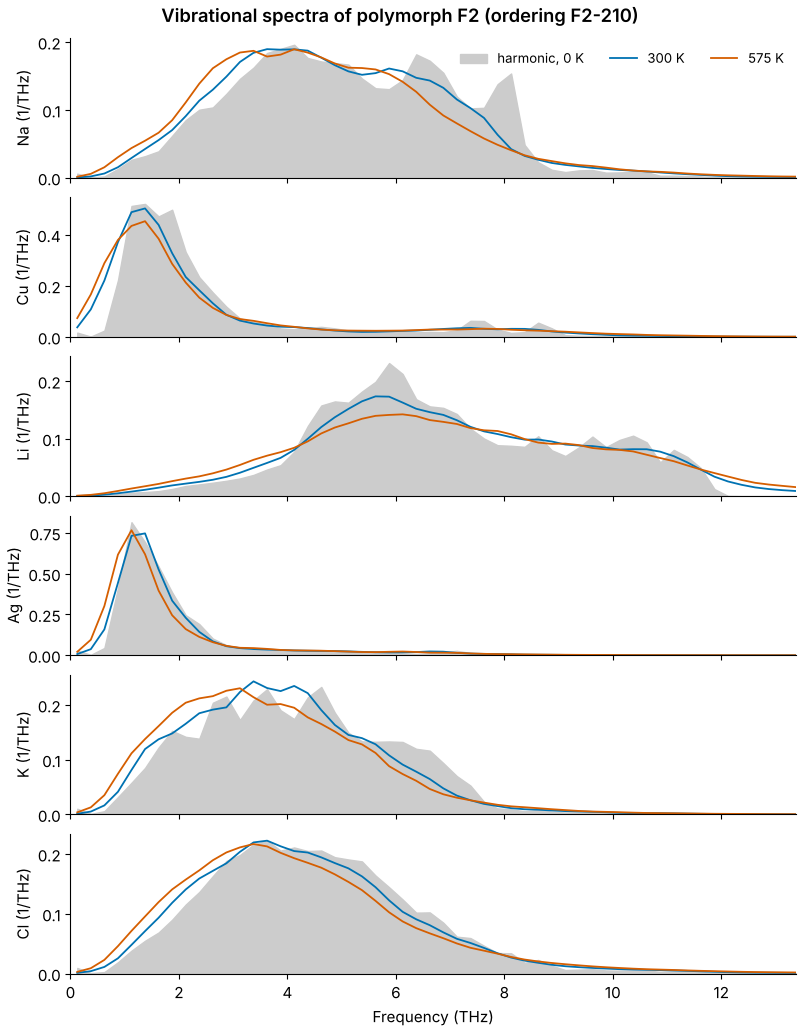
Each element's vibrational spectrum in polymorph F2 (ordering F2-210), from its velocities at 300 and 575 K, over the harmonic spectrum of the same box at 0 K (grey). Each curve has an area of 1.

Each element's mean frequency is the first moment of its spectrum before smoothing, from 0.2 THz to a quarter above the highest harmonic mode. Broad tails count in it, so it can rise while the peaks fall. The table has it in THz, with the error from the scatter between parts of the run, and its change from the harmonic one.

| Element | Harmonic | 300 K | 375 K | 450 K | 500 K | 575 K |
| --- | --- | --- | --- | --- | --- | --- |
| Na | 5.13 | 4.95 ± 0.05 (−3.5%) | 4.93 ± 0.04 (−3.9%) | 4.85 ± 0.04 (−5.5%) | 4.81 ± 0.03 (−6.3%) | 4.73 ± 0.04 (−7.7%) |
| Cu | 2.59 | 2.48 ± 0.05 (−4.1%) | 2.54 ± 0.05 (−1.7%) | 2.50 ± 0.05 (−3.3%) | 2.53 ± 0.06 (−2.0%) | 2.55 ± 0.03 (−1.4%) |
| Li | 6.94 | 7.13 ± 0.03 (+2.7%) | 7.17 ± 0.04 (+3.3%) | 7.15 ± 0.02 (+3.0%) | 7.11 ± 0.05 (+2.4%) | 7.13 ± 0.03 (+2.7%) |
| Ag | 1.90 | 1.91 ± 0.05 (+0.3%) | 1.94 ± 0.06 (+1.7%) | 1.89 ± 0.01 (−0.7%) | 1.91 ± 0.02 (+0.6%) | 1.83 ± 0.01 (−4.0%) |
| K | 4.13 | 3.90 ± 0.06 (−5.7%) | 3.86 ± 0.06 (−6.8%) | 3.78 ± 0.06 (−8.6%) | 3.71 ± 0.03 (−10.2%) | 3.70 ± 0.03 (−10.5%) |
| Cl | 4.45 | 4.36 ± 0.02 (−2.2%) | 4.34 ± 0.01 (−2.5%) | 4.31 ± 0.01 (−3.3%) | 4.23 ± 0.03 (−5.0%) | 4.21 ± 0.02 (−5.5%) |

### Ordering F2-1

#### The box

Relaxed again in the learned potential, the cell has 64 atoms, with a = 9.742, b = 10.343 and c = 13.360 Å, α = 68.1°, β = 78.7° and γ = 74.9°. Its volume is 18.719 Å³ per atom, 0.4% more than in r²SCAN+rVV10. This is the smallest cell with its shortest edges, and all directions below refer to it.

| Atom | Element | x | y | z |
| --- | --- | --- | --- | --- |
| 1 | Li | 0.2026 | 0.6886 | 0.3962 |
| 2 | Li | 0.4320 | 0.9398 | 0.2792 |
| 3 | Li | 0.0580 | 0.0562 | 0.2308 |
| 4 | Li | 0.6762 | 0.1813 | 0.1679 |
| 5 | Li | 0.8081 | 0.3120 | 0.3443 |
| 6 | Li | 0.3150 | 0.3015 | 0.1160 |
| 7 | Li | 0.4342 | 0.4357 | 0.2854 |
| 8 | Li | 0.9144 | 0.4129 | 0.0685 |
| 9 | Li | 0.0582 | 0.5539 | 0.2322 |
| 10 | Li | 0.6774 | 0.6806 | 0.1718 |
| 11 | Li | 0.3160 | 0.7993 | 0.1119 |
| 12 | Li | 0.5605 | 0.5720 | 0.4550 |
| 13 | Li | 0.8084 | 0.8149 | 0.3440 |
| 14 | Li | 0.5676 | 0.0716 | 0.4587 |
| 15 | Li | 0.9407 | 0.4380 | 0.5155 |
| 16 | Li | 0.3114 | 0.8338 | 0.5608 |
| 17 | Li | 0.3134 | 0.3255 | 0.5648 |
| 18 | Li | 0.9407 | 0.9590 | 0.5150 |
| 19 | Li | 0.1901 | 0.1937 | 0.3959 |
| 20 | Na | 0.9324 | 0.9241 | 0.0543 |
| 21 | Na | 0.5555 | 0.0585 | 0.9775 |
| 22 | Na | 0.4519 | 0.4451 | 0.7754 |
| 23 | Na | 0.5616 | 0.5541 | 0.9780 |
| 24 | Na | 0.0696 | 0.5695 | 0.7097 |
| 25 | Cl | 0.5142 | 0.6950 | 0.7570 |
| 26 | Cl | 0.1930 | 0.8860 | 0.9265 |
| 27 | Cl | 0.0852 | 0.8357 | 0.6806 |
| 28 | Cl | 0.3057 | 0.5494 | 0.1219 |
| 29 | Cl | 0.7021 | 0.9831 | 0.6251 |
| 30 | Cl | 0.4442 | 0.1807 | 0.7753 |
| 31 | Cl | 0.3279 | 0.0754 | 0.5643 |
| 32 | Cl | 0.5525 | 0.7958 | 0.0023 |
| 33 | Cl | 0.9538 | 0.2046 | 0.4959 |
| 34 | Cl | 0.7057 | 0.4092 | 0.6432 |
| 35 | Cl | 0.5545 | 0.3277 | 0.4544 |
| 36 | Cl | 0.8277 | 0.0899 | 0.8607 |
| 37 | Cl | 0.1874 | 0.4462 | 0.4006 |
| 38 | Cl | 0.9156 | 0.6934 | 0.5317 |
| 39 | Cl | 0.8077 | 0.5631 | 0.3488 |
| 40 | Cl | 0.0824 | 0.3249 | 0.6777 |
| 41 | Cl | 0.4360 | 0.6859 | 0.2862 |
| 42 | Cl | 0.1867 | 0.9373 | 0.3985 |
| 43 | Cl | 0.0614 | 0.7980 | 0.2384 |
| 44 | Cl | 0.3259 | 0.5721 | 0.5756 |
| 45 | Cl | 0.6761 | 0.9264 | 0.1778 |
| 46 | Cl | 0.4351 | 0.1851 | 0.2851 |
| 47 | Cl | 0.2999 | 0.0490 | 0.1149 |
| 48 | Cl | 0.5563 | 0.8188 | 0.4583 |
| 49 | Cl | 0.9181 | 0.1716 | 0.0810 |
| 50 | Cl | 0.6816 | 0.4279 | 0.1773 |
| 51 | Cl | 0.5395 | 0.3022 | 0.9962 |
| 52 | Cl | 0.8072 | 0.0585 | 0.3505 |
| 53 | Cl | 0.1993 | 0.4760 | 0.9016 |
| 54 | Cl | 0.9253 | 0.6587 | 0.0620 |
| 55 | Cl | 0.8433 | 0.4933 | 0.8729 |
| 56 | Cl | 0.0682 | 0.3114 | 0.2210 |
| 57 | K | 0.1534 | 0.1958 | 0.9063 |
| 58 | K | 0.8136 | 0.8081 | 0.8378 |
| 59 | Cu | 0.8051 | 0.3327 | 0.8111 |
| 60 | Cu | 0.1706 | 0.6608 | 0.9585 |
| 61 | Cu | 0.6915 | 0.7239 | 0.6186 |
| 62 | Cu | 0.6558 | 0.2076 | 0.6350 |
| 63 | Ag | 0.4013 | 0.9468 | 0.7653 |
| 64 | Ag | 0.0376 | 0.0793 | 0.6995 |

It was repeated 2×2×1 times, which gives 256 atoms and a box 12.3 Å wide at its narrowest. The time step was 2 fs, set by the lightest atom.

#### Heating until it flows

Three independent runs began at 100 K and were heated at 20 K/ps at zero pressure, with the cell free to change size and shape. The first run's table has every element. Each row is a mean over 2 ps. An element's order is the projection of its 20 strongest Bragg amplitudes on those of the crystal at rest, Re Σ F(hkl) F₀(hkl)* / Σ |F₀(hkl)|². Vibration lowers it gently, and melting takes it to 0. Its move is the mean squared shift, in Å², of its atoms' mean positions since two rows before. The order counts as lost from where its mean over the atoms stays under 0.25, which sliding layers or turning groups can bring about too. The box flows from where every element's move stays over 1.5 Å².

| T (K) | Enthalpy (meV/atom) | V (Å³/atom) | Li order | Na order | Cl order | K order | Cu order | Ag order | Mean order | Li move | Na move | Cl move | K move | Cu move | Ag move |
| --- | --- | --- | --- | --- | --- | --- | --- | --- | --- | --- | --- | --- | --- | --- | --- |
| 120 | 0.0 | 19.031 | 0.96 | 0.98 | 0.97 | 0.99 | 0.91 | 0.98 | 0.96 | 0.00 | 0.00 | 0.00 | 0.00 | 0.00 | 0.00 |
| 160 | 10.2 | 19.080 | 0.94 | 0.98 | 0.95 | 0.99 | 0.92 | 0.98 | 0.95 | 0.00 | 0.00 | 0.00 | 0.00 | 0.01 | 0.00 |
| 200 | 20.9 | 19.284 | 0.93 | 0.97 | 0.94 | 0.99 | 0.93 | 0.98 | 0.94 | 0.00 | 0.00 | 0.00 | 0.00 | 0.07 | 0.00 |
| 240 | 34.3 | 19.314 | 0.92 | 0.97 | 0.94 | 0.98 | 0.94 | 0.97 | 0.94 | 0.00 | 0.00 | 0.00 | 0.00 | 0.07 | 0.01 |
| 280 | 45.5 | 19.262 | 0.90 | 0.96 | 0.93 | 0.98 | 0.89 | 0.96 | 0.92 | 0.00 | 0.00 | 0.00 | 0.00 | 0.09 | 0.03 |
| 320 | 53.6 | 19.487 | 0.90 | 0.95 | 0.92 | 0.98 | 0.89 | 0.97 | 0.92 | 0.00 | 0.00 | 0.00 | 0.01 | 0.06 | 0.01 |
| 360 | 63.3 | 19.485 | 0.88 | 0.95 | 0.91 | 0.97 | 0.86 | 0.95 | 0.90 | 0.00 | 0.00 | 0.00 | 0.00 | 0.08 | 0.01 |
| 400 | 77.2 | 19.655 | 0.87 | 0.94 | 0.88 | 0.97 | 0.85 | 0.94 | 0.88 | 0.01 | 0.00 | 0.00 | 0.01 | 0.08 | 0.02 |
| 440 | 86.6 | 19.768 | 0.84 | 0.94 | 0.87 | 0.96 | 0.87 | 0.92 | 0.87 | 0.01 | 0.00 | 0.00 | 0.01 | 0.12 | 0.03 |
| 480 | 98.4 | 19.896 | 0.83 | 0.92 | 0.87 | 0.96 | 0.84 | 0.93 | 0.86 | 0.01 | 0.00 | 0.00 | 0.01 | 0.08 | 0.05 |
| 520 | 104.5 | 20.049 | 0.82 | 0.91 | 0.84 | 0.95 | 0.81 | 0.92 | 0.84 | 0.01 | 0.01 | 0.01 | 0.01 | 0.16 | 0.07 |
| 560 | 118.1 | 20.097 | 0.81 | 0.90 | 0.83 | 0.96 | 0.73 | 0.91 | 0.83 | 0.01 | 0.01 | 0.01 | 0.02 | 0.13 | 0.03 |
| 600 | 131.7 | 20.335 | 0.78 | 0.89 | 0.82 | 0.93 | 0.75 | 0.92 | 0.81 | 0.02 | 0.02 | 0.01 | 0.02 | 0.22 | 0.09 |
| 640 | 146.7 | 20.590 | 0.75 | 0.87 | 0.78 | 0.94 | 0.74 | 0.86 | 0.78 | 0.02 | 0.02 | 0.01 | 0.01 | 0.12 | 0.15 |
| 680 | 163.0 | 20.956 | 0.71 | 0.87 | 0.78 | 0.92 | 0.62 | 0.71 | 0.76 | 0.05 | 0.02 | 0.03 | 0.03 | 0.95 | 1.44 |
| 720 | 175.8 | 21.272 | 0.67 | 0.83 | 0.76 | 0.91 | 0.45 | 0.78 | 0.73 | 0.06 | 0.29 | 0.06 | 0.11 | 1.98 | 0.22 |
| 760 | 189.6 | 21.342 | 0.63 | 0.79 | 0.70 | 0.87 | 0.39 | 0.67 | 0.67 | 0.46 | 0.85 | 0.08 | 0.21 | 2.62 | 4.05 |
| 800 | 203.8 | 21.700 | 0.59 | 0.81 | 0.69 | 0.85 | 0.42 | 0.68 | 0.66 | 1.01 | 0.16 | 0.08 | 0.16 | 2.59 | 4.86 |
| 840 | 215.9 | 21.993 | 0.58 | 0.77 | 0.66 | 0.86 | 0.32 | 0.61 | 0.63 | 0.68 | 0.08 | 0.09 | 0.09 | 2.58 | 1.78 |
| 880 | 240.4 | 22.216 | 0.46 | 0.68 | 0.57 | 0.80 | 0.27 | 0.49 | 0.53 | 2.05 | 0.74 | 0.25 | 0.34 | 9.03 | 3.04 |
| 920 | 257.7 | 23.348 | 0.31 | 0.52 | 0.48 | 0.70 | 0.16 | 0.49 | 0.42 | 4.62 | 2.46 | 0.23 | 0.71 | 9.54 | 2.43 |
| 960 | 285.3 | 23.824 | 0.10 | 0.24 | 0.22 | 0.30 | 0.02 | 0.26 | 0.18 | 8.99 | 4.29 | 1.03 | 8.18 | 5.69 | 6.70 |
| 1000 | 313.2 | 25.007 | 0.04 | 0.07 | 0.04 | 0.09 | 0.05 | 0.05 | 0.05 | 11.52 | 6.93 | 4.05 | 11.85 | 10.42 | 24.25 |
| 1040 | 333.5 | 26.706 | 0.02 | 0.01 | 0.02 | 0.11 | -0.01 | -0.02 | 0.02 | 13.22 | 9.80 | 8.14 | 6.75 | 10.37 | 27.85 |
| 1080 | 346.6 | 27.175 | 0.02 | -0.02 | 0.00 | 0.02 | 0.02 | -0.02 | 0.00 | 17.40 | 16.65 | 10.38 | 18.63 | 11.97 | 24.34 |
| 1120 | 348.4 | 27.523 | -0.01 | -0.02 | -0.01 | 0.09 | 0.03 | 0.01 | 0.00 | 19.63 | 27.84 | 11.62 | 23.71 | 14.74 | 27.76 |
| 1160 | 373.5 | 27.613 | 0.01 | 0.01 | 0.00 | 0.06 | 0.02 | 0.06 | 0.01 | 22.13 | 24.84 | 13.44 | 14.52 | 19.05 | 20.29 |

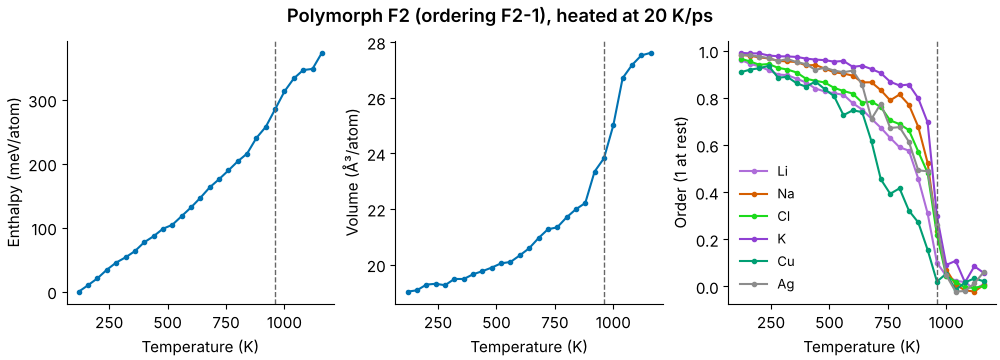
The enthalpy (from the first point), volume and each element's order as polymorph F2 (ordering F2-1) is heated at 20 K/ps in the learned potential. The dashed line, at 960 K, is where the order's mean over the atoms falls under 0.25 for good.

Heated at 20 K/ps, the crystal lost its order at about 960 K, and all its atoms flowed from about 1000 K. A perfect crystal with no surface superheats at this rate, so it would melt below where it flowed.

Another run, with the order's mean over the atoms, and the least move among the elements:

| T (K) | Enthalpy (meV/atom) | V (Å³/atom) | Mean order | Move |
| --- | --- | --- | --- | --- |
| 120 | 0.0 | 18.996 | 0.96 | 0.00 |
| 160 | 10.2 | 19.127 | 0.95 | 0.00 |
| 200 | 18.6 | 19.201 | 0.94 | 0.00 |
| 240 | 29.9 | 19.256 | 0.93 | 0.00 |
| 280 | 39.4 | 19.291 | 0.93 | 0.00 |
| 320 | 54.7 | 19.561 | 0.90 | 0.00 |
| 360 | 65.2 | 19.704 | 0.89 | 0.00 |
| 400 | 70.3 | 19.690 | 0.88 | 0.00 |
| 440 | 87.7 | 19.828 | 0.87 | 0.01 |
| 480 | 93.9 | 19.789 | 0.87 | 0.00 |
| 520 | 107.3 | 20.006 | 0.84 | 0.01 |
| 560 | 114.7 | 20.040 | 0.84 | 0.01 |
| 600 | 124.2 | 20.129 | 0.84 | 0.01 |
| 640 | 144.4 | 20.594 | 0.78 | 0.01 |
| 680 | 157.7 | 20.793 | 0.77 | 0.02 |
| 720 | 173.3 | 21.000 | 0.75 | 0.04 |
| 760 | 184.2 | 21.108 | 0.72 | 0.05 |
| 800 | 199.4 | 21.550 | 0.65 | 0.06 |
| 840 | 213.5 | 21.809 | 0.65 | 0.05 |
| 880 | 232.4 | 22.541 | 0.57 | 0.12 |
| 920 | 264.5 | 23.156 | 0.41 | 0.36 |
| 960 | 295.3 | 24.827 | 0.19 | 1.34 |
| 1000 | 322.1 | 25.535 | 0.03 | 5.87 |
| 1040 | 338.6 | 26.891 | 0.01 | 9.11 |
| 1080 | 349.0 | 27.586 | 0.00 | 12.94 |
| 1120 | 355.3 | 27.409 | 0.00 | 12.99 |
| 1160 | 366.1 | 27.256 | -0.01 | 12.09 |

Another run, with the order's mean over the atoms, and the least move among the elements:

| T (K) | Enthalpy (meV/atom) | V (Å³/atom) | Mean order | Move |
| --- | --- | --- | --- | --- |
| 120 | 0.0 | 18.971 | 0.97 | 0.00 |
| 160 | 10.3 | 19.068 | 0.95 | 0.00 |
| 200 | 19.2 | 19.154 | 0.94 | 0.00 |
| 240 | 31.5 | 19.241 | 0.94 | 0.00 |
| 280 | 43.9 | 19.458 | 0.92 | 0.00 |
| 320 | 53.8 | 19.514 | 0.90 | 0.00 |
| 360 | 64.6 | 19.546 | 0.90 | 0.00 |
| 400 | 73.4 | 19.664 | 0.89 | 0.01 |
| 440 | 86.4 | 19.861 | 0.87 | 0.01 |
| 480 | 92.2 | 20.004 | 0.87 | 0.01 |
| 520 | 111.0 | 20.280 | 0.83 | 0.01 |
| 560 | 118.8 | 20.314 | 0.82 | 0.01 |
| 600 | 128.1 | 20.451 | 0.81 | 0.02 |
| 640 | 142.0 | 20.533 | 0.80 | 0.01 |
| 680 | 160.8 | 20.660 | 0.77 | 0.02 |
| 720 | 177.7 | 21.018 | 0.75 | 0.03 |
| 760 | 186.8 | 21.247 | 0.72 | 0.03 |
| 800 | 199.2 | 21.717 | 0.67 | 0.06 |
| 840 | 219.4 | 21.953 | 0.63 | 0.07 |
| 880 | 232.5 | 22.391 | 0.57 | 0.15 |
| 920 | 256.7 | 22.713 | 0.45 | 0.27 |
| 960 | 281.5 | 23.718 | 0.27 | 0.72 |
| 1000 | 311.0 | 25.021 | 0.10 | 2.52 |
| 1040 | 325.0 | 25.715 | 0.02 | 7.94 |
| 1080 | 356.8 | 25.977 | 0.00 | 12.17 |
| 1120 | 348.2 | 26.721 | 0.00 | 11.46 |
| 1160 | 375.1 | 27.451 | 0.00 | 11.84 |
| 1200 | 399.3 | 28.096 | 0.01 | 14.81 |

Read in the same way, the runs give:

| Run | Order lost (K) | Flows (K) |
| --- | --- | --- |
| 1 | 960 | 1000 |
| 2 | 960 | 1000 |
| 3 | 1000 | 1000 |

Over 3 independent heating runs the order was lost at 973 ± 20 K. That error is the runs' scatter, and leaves out the potential's own. It is the standard error of the mean, or half the step between rows if that is larger.

#### The crystal beside its own melt

A second copy of the box was melted, and cooled to 680 K. That melt and the crystal were each followed there for 8 ps at zero pressure. The enthalpy is from the crystal at rest. Errors are from five blocks, and are doubled, since blocks so short are correlated.

|  | Enthalpy (meV/atom) | V (Å³/atom) |
| --- | --- | --- |
| Crystal | 198.6 ± 3.7 | 21.024 ± 0.170 |
| Melt | 247.1 ± 2.0 | 24.423 ± 0.118 |

So the heat of melting at that temperature is 247.1 − 198.6 = 48 ± 4 meV per atom, and the volume changes by 24.423/21.024 − 1 = 16%. A melt that is thick at that temperature may not have had time to settle, which those errors leave out.

A surface takes away the barrier to melting, so such a melt was stacked on a slab of the crystal 39.0 Å thick, cut across the b axis where that leaves the least dipole. That gave 768 atoms, 62.1 Å long, with two interfaces of 275 Å². Copies settled for 4 ps at each temperature and then ran for 40 ps at zero pressure. Melting takes up heat and freezing gives it out, so the enthalpy shows which side grows. The table has it in meV per atom, from the mean of each run's first three values.

| Time (ps) | 560 K | 630 K | 700 K | 770 K | 840 K | 910 K |
| --- | --- | --- | --- | --- | --- | --- |
| 1 | -1.9 | -1.7 | -1.6 | -3.5 | -5.1 | -10.6 |
| 3 | 2.6 | 2.5 | 1.6 | -0.7 | 5.7 | 2.5 |
| 5 | -0.6 | -0.9 | 0.0 | 4.2 | -0.6 | 8.1 |
| 7 | -1.7 | 1.0 | 3.4 | 12.4 | -3.8 | 10.2 |
| 9 | 2.0 | -1.4 | 4.0 | 19.8 | 6.1 | 17.6 |
| 11 | 1.4 | 0.8 | 3.5 | 16.6 | 7.1 | 11.1 |
| 13 | 0.6 | 5.4 | 3.1 | 15.9 | 7.9 | 19.2 |
| 15 | 0.5 | 4.3 | 6.4 | 27.9 | 4.7 | 22.1 |
| 17 | -2.4 | 2.3 | 10.2 | 34.5 | 4.7 | 21.0 |
| 19 | -0.9 | -0.5 | 7.5 | 29.4 | 6.3 | 20.5 |
| 21 | -2.1 | 2.8 | 7.1 | 29.2 | 8.2 | 19.9 |
| 23 | -5.9 | 0.1 | 14.9 | 33.8 | 7.9 | 16.3 |
| 25 | -0.7 | 4.7 | 12.9 | 28.4 | 9.4 | 9.0 |
| 27 | 0.9 | 3.2 | 11.9 | 27.0 | 8.7 | 18.3 |
| 29 | 1.1 | 1.9 | 17.8 | 31.5 | 6.8 | 17.7 |
| 31 | 1.9 | 7.4 | 19.9 | 29.5 | 6.5 | 16.7 |
| 33 | -0.9 | 3.4 | 23.1 | 29.3 | 2.2 | 9.5 |
| 35 | -6.2 | 7.5 | 27.2 | 31.2 | 8.1 | 10.1 |
| 37 | -5.5 | 9.9 | 24.6 | 36.6 | 8.7 | 17.3 |
| 39 | -3.6 | 6.9 | 23.5 | 36.6 | 6.2 | 13.7 |

The mean of the last three values, over the heat of melting of 48 meV per atom, is the run's rise, which is about the share of the box that melted between those times. It misses what melted sooner, so it can be small in a hot run whose slab has gone. Its error is from the scatter between successive values, taken 1.6 times since they are correlated. The table also gives the share of each element's atoms in the slab that ended within 1.5 Å of where they began, and the share of the melt's atoms within 0.7 Å of the crystal's lattice, carried on beyond its faces, at the start and at the end. A run melts if its rise is over 6% and over twice its error. If instead no element kept 30% of its places, its slab counts as gone, by melting while it settled, provided that a colder run melted. Otherwise it has only left its places, as sliding would do too. It grows if half the melt ends on the lattice, or if the enthalpy fell by 6% and the share on the lattice rose by 10 points, since a cold melt also gives out heat by relaxing.

| T (K) | Rise (%) | Li kept (%) | Na kept (%) | Cl kept (%) | K kept (%) | Cu kept (%) | Ag kept (%) | Melt on the lattice (%) | Verdict |
| --- | --- | --- | --- | --- | --- | --- | --- | --- | --- |
| 560 | -11 ± 5 | 84 | 82 | 95 | 75 | 78 | 69 | 8 to 8 | steady |
| 630 | 17 ± 6 | 74 | 68 | 90 | 69 | 41 | 56 | 5 to 3 | melts |
| 700 | 52 ± 6 | 4 | 10 | 13 | 0 | 6 | 0 | 1 to 2 | melts |
| 770 | 72 ± 9 | 0 | 0 | 1 | 0 | 0 | 0 | 3 to 2 | melts |
| 840 | 16 ± 8 | 0 | 0 | 0 | 0 | 0 | 0 | 4 to 2 | slab gone |
| 910 | 28 ± 11 | 0 | 0 | 0 | 0 | 0 | 0 | 4 to 2 | melts |

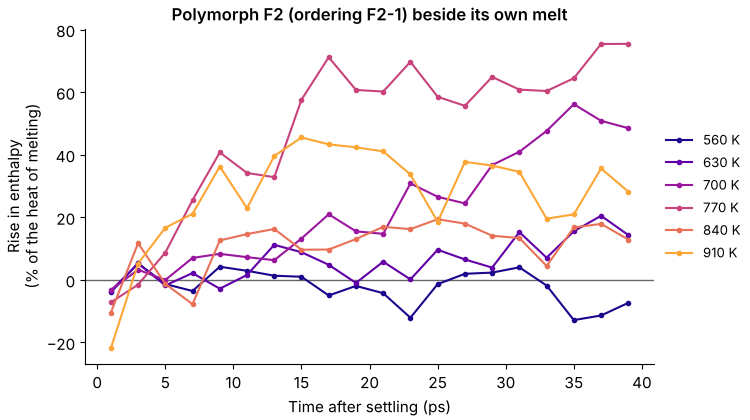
The enthalpy of a box of polymorph F2 (ordering F2-1) and its melt against time, at 6 temperatures, from each run's start and as a share of the heat of melting. A rising line is melting, and a falling one is growth or a relaxing melt. A level line is a slab that neither melts nor grows, or one that has already gone. At 840 K the slab had gone, but any rise from the run's start to its end is too small or too uncertain to show by itself that it melted.

Beside its own melt it melted from 630 K, and at 560 K did not clearly melt in 40 ps. It was never seen to grow, so the melting point may be well below 630 K, and below runs in which the slab stood. A complex crystal grows far more slowly than it melts, and a slab this thin can melt a little below the bulk. This is melting to a liquid of the same composition, and a real sample may first split into other compounds, which takes longer than any of these runs.

#### Runs at fixed temperatures

Independent runs began from the crystal at rest. Each settled for 10 ps and was measured for 20 ps at zero pressure, and then ran for 20 ps in its mean cell with a weak thermostat, so that the vibrations are undisturbed. The temperatures were chosen from the runs above. The enthalpy is measured from the crystal at rest, and errors are from five blocks.

| T set (K) | T found (K) | Enthalpy (meV/atom) | V (Å³/atom) | a (Å) | b (Å) | c (Å) | α (°) | β (°) | γ (°) |
| --- | --- | --- | --- | --- | --- | --- | --- | --- | --- |
| 300 | 294 | 77.7 ± 0.5 | 19.417 ± 0.016 | 9.875 ± 0.016 | 10.494 ± 0.017 | 13.503 ± 0.017 | 67.82 ± 0.22 | 78.40 ± 0.17 | 74.91 ± 0.15 |
| 375 | 373 | 100.3 ± 0.7 | 19.727 ± 0.043 | 9.978 ± 0.017 | 10.490 ± 0.036 | 13.574 ± 0.039 | 67.95 ± 0.25 | 78.18 ± 0.11 | 74.99 ± 0.15 |
| 450 | 442 | 119.2 ± 0.5 | 19.899 ± 0.019 | 9.988 ± 0.014 | 10.528 ± 0.024 | 13.645 ± 0.013 | 67.86 ± 0.12 | 78.10 ± 0.26 | 74.89 ± 0.22 |
| 500 | 500 | 137.6 ± 1.4 | 20.249 ± 0.035 | 10.044 ± 0.015 | 10.532 ± 0.018 | 13.793 ± 0.007 | 67.94 ± 0.08 | 78.10 ± 0.24 | 74.93 ± 0.16 |
| 575 | 580 | 160.9 ± 1.1 | 20.440 ± 0.064 | 10.029 ± 0.024 | 10.620 ± 0.043 | 13.915 ± 0.060 | 67.44 ± 0.19 | 77.56 ± 0.40 | 74.58 ± 0.20 |

A run that is still changing shows a drift. These are successive tenths of each measured stretch, as the enthalpy in meV per atom and V in Å³ per atom.

| Tenth | 300 K | 375 K | 450 K | 500 K | 575 K |
| --- | --- | --- | --- | --- | --- |
| 1 | 79.2, 19.567 | 102.3, 19.730 | 119.2, 19.849 | 136.5, 20.294 | 155.9, 20.279 |
| 2 | 74.2, 19.298 | 100.5, 19.710 | 117.5, 19.915 | 129.4, 20.236 | 160.7, 20.348 |
| 3 | 76.3, 19.505 | 98.0, 19.619 | 120.1, 19.904 | 136.5, 20.226 | 166.6, 20.469 |
| 4 | 77.0, 19.437 | 98.2, 19.583 | 119.6, 19.824 | 140.4, 20.373 | 159.9, 20.240 |
| 5 | 78.5, 19.420 | 103.5, 19.895 | 119.7, 19.916 | 140.8, 20.496 | 155.0, 20.454 |
| 6 | 78.8, 19.390 | 101.2, 19.839 | 115.9, 19.824 | 136.4, 20.159 | 165.0, 20.776 |
| 7 | 81.1, 19.470 | 99.6, 19.615 | 118.4, 19.862 | 137.6, 20.079 | 162.4, 20.718 |
| 8 | 76.7, 19.303 | 100.0, 19.775 | 121.0, 20.069 | 135.0, 20.167 | 165.0, 20.437 |
| 9 | 75.7, 19.360 | 100.7, 19.756 | 123.8, 20.032 | 139.2, 20.244 | 160.2, 20.486 |
| 10 | 79.2, 19.418 | 98.9, 19.750 | 117.0, 19.796 | 143.6, 20.213 | 158.7, 20.193 |

Straight lines were put through the runs at 300, 375, 450, 500 and 575 K. They take the two coldest runs, and further ones for as long as the framework stands, no element diffuses and the relaxed frame stays within 3 meV per atom of the coldest's (below). A line's slope is Σ (T − T̄) y / Σ (T − T̄)², where T is the temperature found and Σ (T − T̄)² = 48985 K². With y = ln V, the volume's expansion is 8.989/48985 = 183 ± 13 × 10⁻⁶/K. The same for a, b and c gives 54 ± 16, 40 ± 14 and 108 ± 14 × 10⁻⁶/K. With y the enthalpy in meV, the heat capacity is 14276/48985 = 0.2914 meV/K per atom, or 3.38 ± 0.05 k. The errors are from the blocks' errors, or from the points' scatter about the line where that is larger. These are means over that range with classical nuclei, and a classical harmonic crystal has exactly 3 k.

#### Whether it survives

The last frame of each run was relaxed at 0 K, cell and all. A crystal that only vibrated returns to its starting energy, one that gathered defects ends above it, and an end below it is a lower structure or distortion that this box can hold. The framework counts as standing if the order's mean over the atoms is over 0.2 and some element's is over 0.3.

| T (K) | Li order | Na order | Cl order | K order | Cu order | Ag order | Mean order | Relaxed energy (meV/atom) | Relaxed V (Å³/atom) | Atoms off their sites |
| --- | --- | --- | --- | --- | --- | --- | --- | --- | --- | --- |
| 300 | 0.89 | 0.96 | 0.92 | 0.97 | 0.87 | 0.96 | 0.92 | -0.1 | 18.748 | 2 Cu |
| 375 | 0.87 | 0.94 | 0.90 | 0.97 | 0.85 | 0.94 | 0.89 | -0.1 | 18.739 | 2 Cu |
| 450 | 0.83 | 0.93 | 0.88 | 0.96 | 0.80 | 0.94 | 0.87 | -0.1 | 18.744 | 2 Cu |
| 500 | 0.80 | 0.91 | 0.84 | 0.95 | 0.77 | 0.91 | 0.83 | 0.3 | 18.767 | 4 Cu |
| 575 | 0.79 | 0.90 | 0.80 | 0.94 | 0.75 | 0.89 | 0.81 | 1.0 | 18.783 | 3 Cu |

The framework stood for 50 ps at 300, 375, 450, 500 and 575 K. That from 575 K ended 1.0 meV per atom above the starting structure, with 3 atoms more than 0.7 Å from any starting site of their element. That from 500 K ended level with the starting structure, with 4 atoms more than 0.7 Å from any starting site of their element, and 300, 375 and 450 K gave such a state too. Most Cu atoms were at some time over 1 Å from their first site at 500 and 575 K, though no D was resolved. Wide swings, groups that turn or tilt, and a few hops can each do that. Most Ag atoms were at some time over 1 Å from their first site at 575 K, though no D was resolved. Wide swings, groups that turn or tilt, and a few hops can each do that. No element's own diffusion was resolved while the framework stood.

#### Thermal motion

The atoms' paths were followed over the last 40 ps of each run.

The mean squared displacement of Li, in Å²:

| Time (ps) | 300 K | 375 K | 450 K | 500 K | 575 K |
| --- | --- | --- | --- | --- | --- |
| 0.05 | 0.169 | 0.206 | 0.244 | 0.281 | 0.318 |
| 0.10 | 0.232 | 0.292 | 0.350 | 0.412 | 0.471 |
| 0.15 | 0.188 | 0.250 | 0.307 | 0.379 | 0.449 |
| 0.25 | 0.214 | 0.277 | 0.332 | 0.407 | 0.478 |
| 0.45 | 0.202 | 0.268 | 0.330 | 0.407 | 0.485 |
| 0.75 | 0.195 | 0.258 | 0.318 | 0.396 | 0.481 |
| 1.35 | 0.198 | 0.261 | 0.318 | 0.400 | 0.476 |
| 2.30 | 0.199 | 0.260 | 0.320 | 0.402 | 0.478 |
| 4.00 | 0.197 | 0.259 | 0.312 | 0.410 | 0.483 |
| 6.00 | 0.200 | 0.258 | 0.310 | 0.394 | 0.485 |
| 8.00 | 0.200 | 0.259 | 0.322 | 0.411 | 0.496 |
| 10.00 | 0.196 | 0.263 | 0.319 | 0.397 | 0.492 |
| 12.00 | 0.197 | 0.257 | 0.321 | 0.397 | 0.488 |
| 14.00 | 0.195 | 0.262 | 0.318 | 0.403 | 0.487 |
| 16.00 | 0.197 | 0.257 | 0.314 | 0.412 | 0.519 |

The mean squared displacement of Na, in Å²:

| Time (ps) | 300 K | 375 K | 450 K | 500 K | 575 K |
| --- | --- | --- | --- | --- | --- |
| 0.05 | 0.065 | 0.081 | 0.097 | 0.111 | 0.131 |
| 0.10 | 0.146 | 0.186 | 0.226 | 0.263 | 0.315 |
| 0.15 | 0.162 | 0.213 | 0.261 | 0.316 | 0.384 |
| 0.25 | 0.143 | 0.198 | 0.240 | 0.306 | 0.383 |
| 0.45 | 0.144 | 0.198 | 0.243 | 0.307 | 0.390 |
| 0.75 | 0.131 | 0.177 | 0.227 | 0.286 | 0.370 |
| 1.35 | 0.139 | 0.190 | 0.232 | 0.291 | 0.376 |
| 2.30 | 0.137 | 0.188 | 0.229 | 0.290 | 0.381 |
| 4.00 | 0.134 | 0.187 | 0.228 | 0.293 | 0.371 |
| 6.00 | 0.137 | 0.182 | 0.227 | 0.303 | 0.364 |
| 8.00 | 0.140 | 0.182 | 0.234 | 0.287 | 0.361 |
| 10.00 | 0.136 | 0.174 | 0.242 | 0.301 | 0.392 |
| 12.00 | 0.139 | 0.183 | 0.231 | 0.299 | 0.380 |
| 14.00 | 0.126 | 0.193 | 0.247 | 0.313 | 0.365 |
| 16.00 | 0.135 | 0.195 | 0.221 | 0.292 | 0.360 |

The mean squared displacement of Cl, in Å²:

| Time (ps) | 300 K | 375 K | 450 K | 500 K | 575 K |
| --- | --- | --- | --- | --- | --- |
| 0.05 | 0.044 | 0.055 | 0.065 | 0.075 | 0.086 |
| 0.10 | 0.110 | 0.140 | 0.167 | 0.194 | 0.225 |
| 0.15 | 0.137 | 0.179 | 0.215 | 0.256 | 0.302 |
| 0.25 | 0.132 | 0.182 | 0.220 | 0.273 | 0.330 |
| 0.45 | 0.120 | 0.168 | 0.205 | 0.261 | 0.322 |
| 0.75 | 0.112 | 0.155 | 0.194 | 0.244 | 0.308 |
| 1.35 | 0.118 | 0.161 | 0.198 | 0.245 | 0.311 |
| 2.30 | 0.117 | 0.160 | 0.200 | 0.244 | 0.318 |
| 4.00 | 0.114 | 0.162 | 0.197 | 0.249 | 0.322 |
| 6.00 | 0.117 | 0.159 | 0.195 | 0.245 | 0.329 |
| 8.00 | 0.117 | 0.162 | 0.199 | 0.245 | 0.323 |
| 10.00 | 0.115 | 0.165 | 0.198 | 0.243 | 0.324 |
| 12.00 | 0.112 | 0.165 | 0.199 | 0.239 | 0.319 |
| 14.00 | 0.116 | 0.162 | 0.194 | 0.250 | 0.312 |
| 16.00 | 0.117 | 0.164 | 0.207 | 0.245 | 0.327 |

The mean squared displacement of K, in Å²:

| Time (ps) | 300 K | 375 K | 450 K | 500 K | 575 K |
| --- | --- | --- | --- | --- | --- |
| 0.05 | 0.042 | 0.053 | 0.063 | 0.071 | 0.080 |
| 0.10 | 0.113 | 0.147 | 0.174 | 0.200 | 0.226 |
| 0.15 | 0.153 | 0.202 | 0.243 | 0.284 | 0.330 |
| 0.25 | 0.169 | 0.227 | 0.275 | 0.331 | 0.399 |
| 0.45 | 0.167 | 0.225 | 0.281 | 0.339 | 0.435 |
| 0.75 | 0.133 | 0.193 | 0.242 | 0.305 | 0.398 |
| 1.35 | 0.149 | 0.197 | 0.248 | 0.302 | 0.400 |
| 2.30 | 0.144 | 0.200 | 0.248 | 0.307 | 0.397 |
| 4.00 | 0.145 | 0.196 | 0.241 | 0.310 | 0.364 |
| 6.00 | 0.143 | 0.193 | 0.258 | 0.319 | 0.409 |
| 8.00 | 0.146 | 0.193 | 0.267 | 0.329 | 0.379 |
| 10.00 | 0.152 | 0.190 | 0.271 | 0.346 | 0.385 |
| 12.00 | 0.137 | 0.203 | 0.247 | 0.317 | 0.365 |
| 14.00 | 0.132 | 0.214 | 0.223 | 0.311 | 0.392 |
| 16.00 | 0.145 | 0.199 | 0.233 | 0.296 | 0.398 |

The mean squared displacement of Cu, in Å²:

| Time (ps) | 300 K | 375 K | 450 K | 500 K | 575 K |
| --- | --- | --- | --- | --- | --- |
| 0.05 | 0.027 | 0.035 | 0.042 | 0.046 | 0.054 |
| 0.10 | 0.089 | 0.117 | 0.140 | 0.155 | 0.184 |
| 0.15 | 0.173 | 0.228 | 0.274 | 0.304 | 0.362 |
| 0.25 | 0.341 | 0.453 | 0.548 | 0.614 | 0.741 |
| 0.45 | 0.469 | 0.640 | 0.797 | 0.922 | 1.184 |
| 0.75 | 0.406 | 0.540 | 0.731 | 0.874 | 1.233 |
| 1.35 | 0.450 | 0.582 | 0.771 | 0.897 | 1.215 |
| 2.30 | 0.451 | 0.589 | 0.781 | 0.908 | 1.348 |
| 4.00 | 0.449 | 0.579 | 0.759 | 0.920 | 1.416 |
| 6.00 | 0.411 | 0.589 | 0.804 | 0.914 | 1.422 |
| 8.00 | 0.415 | 0.587 | 0.791 | 0.918 | 1.512 |
| 10.00 | 0.438 | 0.632 | 0.809 | 0.915 | 1.481 |
| 12.00 | 0.419 | 0.573 | 0.862 | 0.873 | 1.503 |
| 14.00 | 0.436 | 0.578 | 0.765 | 0.918 | 1.687 |
| 16.00 | 0.410 | 0.641 | 0.831 | 1.047 | 1.676 |

The mean squared displacement of Ag, in Å²:

| Time (ps) | 300 K | 375 K | 450 K | 500 K | 575 K |
| --- | --- | --- | --- | --- | --- |
| 0.05 | 0.016 | 0.021 | 0.025 | 0.028 | 0.034 |
| 0.10 | 0.058 | 0.073 | 0.087 | 0.100 | 0.119 |
| 0.15 | 0.114 | 0.145 | 0.171 | 0.199 | 0.235 |
| 0.25 | 0.234 | 0.303 | 0.357 | 0.424 | 0.498 |
| 0.45 | 0.351 | 0.473 | 0.544 | 0.697 | 0.809 |
| 0.75 | 0.294 | 0.424 | 0.465 | 0.662 | 0.775 |
| 1.35 | 0.228 | 0.329 | 0.409 | 0.504 | 0.696 |
| 2.30 | 0.260 | 0.380 | 0.421 | 0.578 | 0.758 |
| 4.00 | 0.261 | 0.384 | 0.417 | 0.545 | 0.745 |
| 6.00 | 0.253 | 0.400 | 0.402 | 0.587 | 0.742 |
| 8.00 | 0.263 | 0.387 | 0.417 | 0.582 | 0.808 |
| 10.00 | 0.257 | 0.356 | 0.404 | 0.540 | 0.768 |
| 12.00 | 0.244 | 0.321 | 0.415 | 0.545 | 0.692 |
| 14.00 | 0.229 | 0.383 | 0.421 | 0.570 | 0.871 |
| 16.00 | 0.271 | 0.368 | 0.374 | 0.556 | 0.855 |

U is the variance of an atom's position along one direction, for the atoms that kept to one site, with their mean position over each picosecond within 1 Å of it, and B = 8π²U is the thermal factor that diffraction would measure. Their errors are from the scatter among copies of one site, and from how far the run was off its temperature, and are doubled, since the copies don't move independently. The counts and the furthest move compare an atom's mean position in the last picosecond with that in the first, so they leave out vibration and fast turning. D is a sixth of the slope of the mean squared displacement, between a tenth and four tenths of the run. It is resolved if it's over three times its error, from resampling the atoms, and ten atoms went beyond 2 Å, or if it's over twice its error and five went beyond 6 Å. The element then diffuses if two went beyond 6 Å, and otherwise D is an upper limit. Short of that, it changes place if any atom went beyond 2 Å, and strays if over a quarter of its atoms didn't keep to one site. Otherwise it vibrates, off its site if half its atoms ended over 0.5 Å from any.

| T (K) | Element | Atoms | Kept one site | Median from a site (Å) | U (Å²) | B (Å²) | Over 2 Å | Over 6 Å | Furthest (Å) | D (cm²/s) | Verdict |
| --- | --- | --- | --- | --- | --- | --- | --- | --- | --- | --- | --- |
| 300 | Li | 76 | 76 | 0.05 | 0.0328 ± 0.0015 | 2.59 ± 0.12 | 0 | 0 | 0.2 | not resolved | vibrates |
| 300 | Na | 20 | 20 | 0.06 | 0.0227 ± 0.0011 | 1.79 ± 0.09 | 0 | 0 | 0.2 | not resolved | vibrates |
| 300 | Cl | 128 | 128 | 0.05 | 0.0192 ± 0.0009 | 1.52 ± 0.07 | 0 | 0 | 0.3 | not resolved | vibrates |
| 300 | K | 8 | 8 | 0.05 | 0.0239 ± 0.0015 | 1.89 ± 0.12 | 0 | 0 | 0.1 | not resolved | vibrates |
| 300 | Cu | 16 | 11 | 0.13 | 0.0563 ± 0.0069 | 4.44 ± 0.54 | 0 | 0 | 1.0 | not resolved | strays |
| 300 | Ag | 8 | 8 | 0.17 | 0.0422 ± 0.0033 | 3.33 ± 0.26 | 0 | 0 | 0.4 | not resolved | vibrates |
| 375 | Li | 76 | 76 | 0.07 | 0.0433 ± 0.0006 | 3.42 ± 0.05 | 0 | 0 | 0.2 | not resolved | vibrates |
| 375 | Na | 20 | 20 | 0.05 | 0.0308 ± 0.0007 | 2.43 ± 0.06 | 0 | 0 | 0.1 | not resolved | vibrates |
| 375 | Cl | 128 | 128 | 0.06 | 0.0264 ± 0.0003 | 2.09 ± 0.03 | 0 | 0 | 0.3 | not resolved | vibrates |
| 375 | K | 8 | 8 | 0.05 | 0.0328 ± 0.0006 | 2.59 ± 0.05 | 0 | 0 | 0.1 | not resolved | vibrates |
| 375 | Cu | 16 | 10 | 0.21 | 0.0749 ± 0.0044 | 5.91 ± 0.35 | 0 | 0 | 0.6 | not resolved | strays |
| 375 | Ag | 8 | 8 | 0.09 | 0.0599 ± 0.0085 | 4.73 ± 0.68 | 0 | 0 | 0.2 | not resolved | vibrates |
| 450 | Li | 76 | 76 | 0.08 | 0.0530 ± 0.0020 | 4.19 ± 0.16 | 0 | 0 | 0.3 | not resolved | vibrates |
| 450 | Na | 20 | 20 | 0.06 | 0.0379 ± 0.0017 | 2.99 ± 0.13 | 0 | 0 | 0.2 | not resolved | vibrates |
| 450 | Cl | 128 | 128 | 0.07 | 0.0329 ± 0.0013 | 2.60 ± 0.10 | 0 | 0 | 0.4 | not resolved | vibrates |
| 450 | K | 8 | 8 | 0.08 | 0.0407 ± 0.0020 | 3.22 ± 0.16 | 0 | 0 | 0.3 | not resolved | vibrates |
| 450 | Cu | 16 | 8 | 0.32 | 0.1036 ± 0.0169 | 8.18 ± 1.33 | 0 | 0 | 1.0 | not resolved | strays |
| 450 | Ag | 8 | 8 | 0.26 | 0.0690 ± 0.0064 | 5.45 ± 0.51 | 0 | 0 | 0.3 | not resolved | vibrates |
| 500 | Li | 76 | 75 | 0.11 | 0.0660 ± 0.0006 | 5.21 ± 0.05 | 0 | 0 | 0.5 | not resolved | vibrates |
| 500 | Na | 20 | 20 | 0.09 | 0.0482 ± 0.0010 | 3.81 ± 0.08 | 0 | 0 | 0.3 | not resolved | vibrates |
| 500 | Cl | 128 | 128 | 0.08 | 0.0410 ± 0.0004 | 3.23 ± 0.04 | 0 | 0 | 0.4 | not resolved | vibrates |
| 500 | K | 8 | 8 | 0.13 | 0.0504 ± 0.0038 | 3.98 ± 0.30 | 0 | 0 | 0.3 | not resolved | vibrates |
| 500 | Cu | 16 | 4 | 0.20 | 0.1266 ± 0.0286 | 10.00 ± 2.26 | 0 | 0 | 1.7 | not resolved | strays |
| 500 | Ag | 8 | 8 | 0.11 | 0.0927 ± 0.0084 | 7.32 ± 0.66 | 0 | 0 | 1.3 | not resolved | vibrates |
| 575 | Li | 76 | 76 | 0.14 | 0.0801 ± 0.0016 | 6.33 ± 0.12 | 0 | 0 | 0.5 | not resolved | vibrates |
| 575 | Na | 20 | 19 | 0.13 | 0.0614 ± 0.0017 | 4.85 ± 0.13 | 0 | 0 | 0.3 | not resolved | vibrates |
| 575 | Cl | 128 | 126 | 0.11 | 0.0527 ± 0.0011 | 4.16 ± 0.08 | 0 | 0 | 0.6 | not resolved | vibrates |
| 575 | K | 8 | 8 | 0.10 | 0.0660 ± 0.0024 | 5.21 ± 0.19 | 0 | 0 | 0.5 | not resolved | vibrates |
| 575 | Cu | 16 | 2 | 0.37 | none | none | 0 | 0 | 1.6 | not resolved | strays |
| 575 | Ag | 8 | 3 | 0.24 | none | none | 0 | 0 | 0.8 | not resolved | strays |

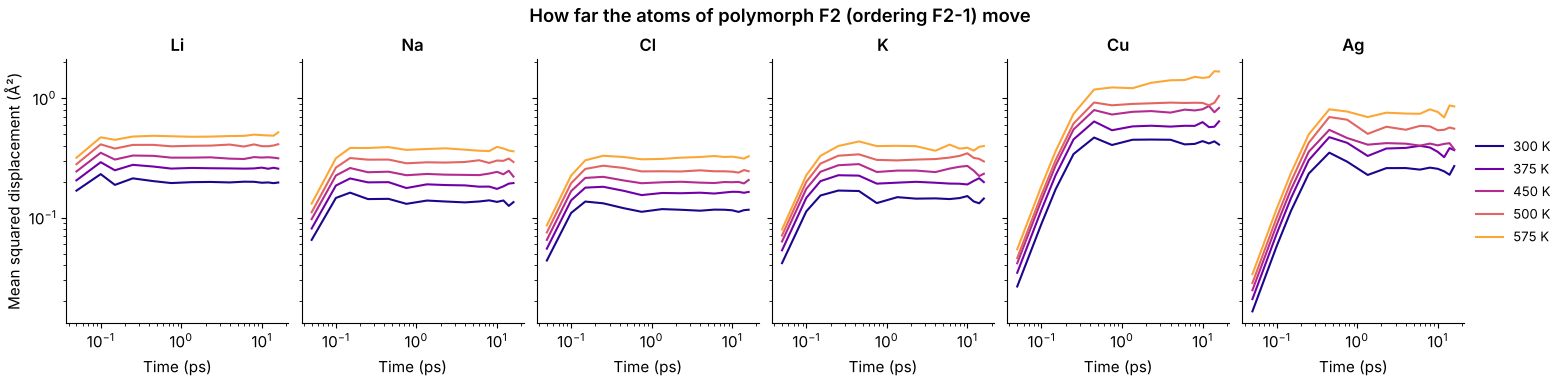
Each element's mean squared displacement against time in polymorph F2 (ordering F2-1), with no defects put in. A level line is bounded motion, such as vibration or a group's turning, and one that keeps rising is hopping, diffusion or the sliding of layers or chains.

#### Radial distributions

g(r) is the density of one element's atoms at a distance r from another's, over their mean density. It was gathered in the mean cell in steps of 0.05 Å, and is printed in steps of 0.1 Å from the first that isn't empty.

At 300 K:

| r (Å) | Li–Li | Li–Na | Li–Cl | Li–K | Li–Cu | Li–Ag | Na–Na | Na–Cl | Na–K | Na–Cu | Na–Ag | Cl–Cl | Cl–K | Cl–Cu | Cl–Ag | K–K | K–Cu | K–Ag | Cu–Cu | Cu–Ag | Ag–Ag |
| --- | --- | --- | --- | --- | --- | --- | --- | --- | --- | --- | --- | --- | --- | --- | --- | --- | --- | --- | --- | --- | --- |
| 2.05 | 0 | 0 | 0 | 0 | 0 | 0 | 0 | 0 | 0 | 0 | 0 | 0 | 0 | 0.09 | 0 | 0 | 0 | 0 | 0 | 0 | 0 |
| 2.15 | 0 | 0 | 0.16 | 0 | 0 | 0 | 0 | 0 | 0 | 0 | 0 | 0 | 0 | 2.16 | 0 | 0 | 0 | 0 | 0 | 0 | 0 |
| 2.25 | 0 | 0 | 1.23 | 0 | 0 | 0 | 0 | 0 | 0 | 0 | 0 | 0 | 0 | 5.61 | 0.01 | 0 | 0 | 0 | 0 | 0 | 0 |
| 2.35 | 0 | 0 | 3.53 | 0 | 0 | 0 | 0 | 0.03 | 0 | 0 | 0 | 0 | 0 | 4.46 | 0.17 | 0 | 0 | 0 | 0 | 0 | 0 |
| 2.45 | 0 | 0 | 5.50 | 0 | 0 | 0 | 0 | 0.59 | 0 | 0 | 0 | 0 | 0 | 3.00 | 1.29 | 0 | 0 | 0 | 0 | 0 | 0 |
| 2.55 | 0 | 0 | 5.37 | 0 | 0 | 0 | 0 | 2.52 | 0 | 0 | 0 | 0 | 0 | 1.82 | 4.32 | 0 | 0 | 0 | 0 | 0 | 0 |
| 2.65 | 0 | 0 | 4.29 | 0 | 0 | 0 | 0 | 5.36 | 0 | 0 | 0 | 0 | 0 | 1.46 | 5.55 | 0 | 0 | 0 | 0 | 0.18 | 0 |
| 2.75 | 0 | 0 | 2.84 | 0 | 0 | 0 | 0 | 5.80 | 0 | 0 | 0 | 0 | 0.38 | 1.00 | 3.59 | 0 | 0 | 0 | 0 | 0.08 | 0.32 |
| 2.85 | 0 | 0 | 1.81 | 0 | 0.03 | 0 | 0 | 4.52 | 0 | 0 | 0 | 0 | 2.27 | 0.76 | 2.45 | 0 | 0 | 0 | 0 | 0.23 | 0.30 |
| 2.95 | 0.04 | 0 | 1.11 | 0 | 0.12 | 0.02 | 0 | 2.67 | 0 | 0.06 | 0 | 0 | 4.89 | 0.74 | 1.54 | 0 | 0 | 0 | 0.07 | 0.14 | 0.84 |
| 3.05 | 0.10 | 0.01 | 0.62 | 0 | 0.26 | 0.07 | 0 | 1.39 | 0 | 0.24 | 0 | 0 | 5.60 | 0.60 | 1.03 | 0 | 0 | 0 | 0.07 | 0.40 | 0.26 |
| 3.15 | 0.36 | 0.01 | 0.39 | 0 | 0.45 | 0.14 | 0.04 | 0.62 | 0 | 0.52 | 0 | 0.02 | 4.03 | 0.53 | 0.89 | 0 | 0.19 | 0.12 | 0.12 | 0.75 | 1.25 |
| 3.25 | 1.04 | 0.11 | 0.21 | 0 | 1.10 | 0.26 | 0.07 | 0.26 | 0.14 | 1.23 | 0 | 0.20 | 1.82 | 0.63 | 0.75 | 0 | 0.58 | 0.23 | 0.12 | 0.41 | 2.33 |
| 3.35 | 2.29 | 0.24 | 0.11 | 0.01 | 1.50 | 0.65 | 0.07 | 0.12 | 0.52 | 2.15 | 0.04 | 0.85 | 0.71 | 0.60 | 0.61 | 0 | 1.43 | 1.10 | 0.22 | 1.15 | 3.51 |
| 3.45 | 3.66 | 0.87 | 0.08 | 0.09 | 2.05 | 0.94 | 0.63 | 0.05 | 1.28 | 3.59 | 0.12 | 2.19 | 0.46 | 0.56 | 0.43 | 0 | 2.07 | 1.56 | 0.42 | 1.97 | 2.90 |
| 3.55 | 5.02 | 1.76 | 0.04 | 0.18 | 2.32 | 1.38 | 1.32 | 0.01 | 3.63 | 4.38 | 0.31 | 3.79 | 0.39 | 0.47 | 0.35 | 0 | 3.08 | 4.32 | 0.93 | 2.68 | 3.35 |
| 3.65 | 5.59 | 2.56 | 0.02 | 0.37 | 2.51 | 1.76 | 2.64 | 0.01 | 5.60 | 5.21 | 0.48 | 4.71 | 0.38 | 0.53 | 0.38 | 0 | 3.10 | 6.41 | 0.93 | 3.61 | 4.46 |
| 3.75 | 5.10 | 2.92 | 0.03 | 0.62 | 1.98 | 2.37 | 3.76 | 0.01 | 8.28 | 4.75 | 0.88 | 4.26 | 0.47 | 0.46 | 0.32 | 0 | 4.39 | 9.73 | 1.15 | 4.26 | 4.76 |
| 3.85 | 4.12 | 2.90 | 0.05 | 1.19 | 1.73 | 2.12 | 4.29 | 0.03 | 8.88 | 4.40 | 1.20 | 3.12 | 0.43 | 0.44 | 0.38 | 0 | 3.30 | 12.74 | 1.50 | 5.42 | 3.34 |
| 3.95 | 2.84 | 2.59 | 0.10 | 1.80 | 1.27 | 1.88 | 3.80 | 0.07 | 8.03 | 3.76 | 1.94 | 2.05 | 0.45 | 0.52 | 0.43 | 0 | 4.20 | 9.91 | 1.47 | 6.22 | 2.07 |
| 4.05 | 1.61 | 1.84 | 0.28 | 2.04 | 0.93 | 1.58 | 2.41 | 0.13 | 6.49 | 3.39 | 2.05 | 1.35 | 0.41 | 0.48 | 0.41 | 0 | 3.20 | 7.17 | 1.09 | 4.90 | 3.02 |
| 4.15 | 0.76 | 1.22 | 0.53 | 1.90 | 0.56 | 0.97 | 1.08 | 0.20 | 4.86 | 2.78 | 2.07 | 0.94 | 0.54 | 0.75 | 0.50 | 0 | 2.47 | 5.68 | 1.47 | 4.09 | 1.87 |
| 4.25 | 0.34 | 0.68 | 0.98 | 1.77 | 0.39 | 0.65 | 0.74 | 0.39 | 2.69 | 2.85 | 2.19 | 0.70 | 0.50 | 0.90 | 0.50 | 0 | 2.36 | 2.88 | 1.20 | 3.32 | 0.96 |
| 4.35 | 0.13 | 0.42 | 1.32 | 1.24 | 0.34 | 0.40 | 0.29 | 0.74 | 1.13 | 2.24 | 1.62 | 0.59 | 0.54 | 1.03 | 0.57 | 0 | 1.14 | 1.64 | 0.95 | 2.56 | 0.66 |
| 4.45 | 0.05 | 0.24 | 1.72 | 0.66 | 0.26 | 0.29 | 0.08 | 1.11 | 0.42 | 1.55 | 1.40 | 0.45 | 0.64 | 1.14 | 0.55 | 0 | 0.94 | 0.75 | 1.03 | 1.75 | 0 |
| 4.55 | 0.03 | 0.17 | 1.79 | 0.32 | 0.14 | 0.15 | 0.02 | 1.32 | 0.24 | 1.21 | 1.36 | 0.32 | 0.72 | 1.04 | 0.73 | 0 | 0.24 | 0.48 | 0.54 | 1.02 | 0.12 |
| 4.65 | 0.10 | 0.12 | 1.59 | 0.11 | 0.19 | 0.11 | 0 | 1.47 | 0.07 | 0.62 | 0.82 | 0.24 | 0.80 | 0.94 | 0.86 | 0 | 0.20 | 0.23 | 0.86 | 0.86 | 0 |
| 4.75 | 0.25 | 0.09 | 1.17 | 0.04 | 0.28 | 0.17 | 0 | 1.38 | 0 | 0.54 | 0.46 | 0.23 | 0.92 | 0.81 | 0.82 | 0 | 0.25 | 0.05 | 0.71 | 0.66 | 0.11 |
| 4.85 | 0.50 | 0.11 | 0.78 | 0.03 | 0.41 | 0.14 | 0.02 | 1.16 | 0 | 0.26 | 0.40 | 0.35 | 1.01 | 0.68 | 0.68 | 0 | 0.24 | 0.11 | 1.02 | 0.34 | 0 |
| 4.95 | 0.77 | 0.22 | 0.50 | 0.02 | 0.53 | 0.21 | 0.13 | 0.83 | 0 | 0.11 | 0.98 | 0.50 | 1.06 | 0.60 | 0.72 | 0 | 0.83 | 0 | 1.24 | 0.15 | 0.10 |
| 5.05 | 0.97 | 0.43 | 0.32 | 0.13 | 0.58 | 0.28 | 0.76 | 0.59 | 0 | 0.05 | 1.82 | 0.68 | 0.90 | 0.54 | 0.78 | 0 | 1.59 | 0.05 | 1.07 | 0.15 | 0 |
| 5.15 | 1.12 | 0.58 | 0.26 | 0.36 | 0.56 | 0.42 | 1.34 | 0.53 | 0 | 0.02 | 2.99 | 0.78 | 0.75 | 0.57 | 0.76 | 0 | 3.00 | 0.05 | 1.11 | 0.09 | 0 |
| 5.25 | 1.00 | 0.75 | 0.34 | 0.57 | 0.55 | 0.45 | 1.60 | 0.47 | 0 | 0.02 | 4.02 | 0.76 | 0.46 | 0.62 | 0.82 | 0 | 4.30 | 0 | 0.92 | 0.05 | 0 |
| 5.35 | 0.91 | 0.84 | 0.57 | 0.82 | 0.47 | 0.37 | 1.65 | 0.55 | 0 | 0.02 | 3.68 | 0.70 | 0.22 | 0.88 | 0.88 | 0 | 4.15 | 0.04 | 0.78 | 0 | 0 |
| 5.45 | 0.70 | 0.76 | 1.03 | 1.05 | 0.37 | 0.51 | 0.88 | 0.63 | 0 | 0.03 | 2.95 | 0.55 | 0.22 | 1.15 | 1.05 | 0 | 2.83 | 0.04 | 0.83 | 0.06 | 0 |
| 5.55 | 0.46 | 0.55 | 1.63 | 0.97 | 0.39 | 0.49 | 0.64 | 0.83 | 0.03 | 0.10 | 2.05 | 0.41 | 0.29 | 1.48 | 1.19 | 0 | 1.89 | 0.12 | 1.00 | 0.14 | 0 |
| 5.65 | 0.31 | 0.45 | 2.33 | 0.85 | 0.42 | 0.42 | 0.43 | 1.21 | 0.12 | 0.12 | 1.19 | 0.35 | 0.49 | 1.81 | 1.42 | 0.31 | 1.01 | 0.27 | 0.68 | 0.16 | 0 |
| 5.75 | 0.28 | 0.34 | 2.79 | 0.59 | 0.50 | 0.48 | 0.47 | 1.68 | 0.16 | 0.13 | 0.82 | 0.35 | 0.87 | 1.96 | 1.54 | 0.30 | 0.73 | 0.26 | 0.54 | 0.24 | 0.22 |
| 5.85 | 0.33 | 0.33 | 2.83 | 0.29 | 0.66 | 0.47 | 0.27 | 2.10 | 0.38 | 0.26 | 0.69 | 0.42 | 1.42 | 1.98 | 1.74 | 0.72 | 0.51 | 0.43 | 0.65 | 0.41 | 0.22 |
| 5.95 | 0.62 | 0.35 | 2.63 | 0.19 | 0.95 | 0.56 | 0.35 | 2.45 | 0.81 | 0.45 | 0.63 | 0.62 | 2.18 | 1.87 | 2.09 | 2.09 | 0.35 | 0.28 | 0.70 | 0.79 | 0.42 |

At 375 K:

| r (Å) | Li–Li | Li–Na | Li–Cl | Li–K | Li–Cu | Li–Ag | Na–Na | Na–Cl | Na–K | Na–Cu | Na–Ag | Cl–Cl | Cl–K | Cl–Cu | Cl–Ag | K–K | K–Cu | K–Ag | Cu–Cu | Cu–Ag | Ag–Ag |
| --- | --- | --- | --- | --- | --- | --- | --- | --- | --- | --- | --- | --- | --- | --- | --- | --- | --- | --- | --- | --- | --- |
| 2.05 | 0 | 0 | 0.01 | 0 | 0 | 0 | 0 | 0 | 0 | 0 | 0 | 0 | 0 | 0.26 | 0 | 0 | 0 | 0 | 0 | 0 | 0 |
| 2.15 | 0 | 0 | 0.28 | 0 | 0 | 0 | 0 | 0 | 0 | 0 | 0 | 0 | 0 | 2.65 | 0 | 0 | 0 | 0 | 0 | 0 | 0 |
| 2.25 | 0 | 0 | 1.48 | 0 | 0 | 0 | 0 | 0 | 0 | 0 | 0 | 0 | 0 | 5.22 | 0.03 | 0 | 0 | 0 | 0 | 0 | 0 |
| 2.35 | 0 | 0 | 3.73 | 0 | 0 | 0 | 0 | 0.05 | 0 | 0 | 0 | 0 | 0 | 4.36 | 0.27 | 0 | 0 | 0 | 0 | 0 | 0 |
| 2.45 | 0 | 0 | 5.11 | 0 | 0 | 0 | 0 | 0.71 | 0 | 0 | 0 | 0 | 0 | 2.80 | 1.92 | 0 | 0 | 0 | 0 | 0 | 0 |
| 2.55 | 0 | 0 | 4.94 | 0 | 0 | 0 | 0 | 2.52 | 0 | 0 | 0 | 0 | 0 | 1.84 | 4.18 | 0 | 0 | 0 | 0 | 0 | 0 |
| 2.65 | 0 | 0 | 3.85 | 0 | 0 | 0 | 0 | 5.11 | 0 | 0 | 0 | 0 | 0.03 | 1.27 | 4.70 | 0 | 0 | 0 | 0.09 | 0 | 0 |
| 2.75 | 0 | 0 | 2.97 | 0 | 0.03 | 0 | 0 | 5.46 | 0 | 0 | 0 | 0 | 0.58 | 1.09 | 3.67 | 0 | 0 | 0 | 0.08 | 0.24 | 0 |
| 2.85 | 0.01 | 0 | 1.80 | 0 | 0.07 | 0.02 | 0 | 4.42 | 0 | 0.06 | 0 | 0 | 2.21 | 0.85 | 2.47 | 0 | 0 | 0 | 0 | 0.31 | 0 |
| 2.95 | 0.05 | 0 | 1.26 | 0 | 0.16 | 0.03 | 0 | 2.67 | 0 | 0 | 0 | 0 | 4.74 | 0.74 | 1.65 | 0 | 0 | 0 | 0 | 0.22 | 0.28 |
| 3.05 | 0.20 | 0.01 | 0.79 | 0 | 0.32 | 0.06 | 0 | 1.51 | 0 | 0.30 | 0 | 0 | 5.12 | 0.68 | 1.07 | 0 | 0.13 | 0 | 0.20 | 0.81 | 1.08 |
| 3.15 | 0.53 | 0.03 | 0.52 | 0 | 0.56 | 0.17 | 0.12 | 0.80 | 0.05 | 0.60 | 0 | 0.04 | 3.75 | 0.63 | 0.93 | 0 | 0.44 | 0.25 | 0.19 | 0.69 | 2.27 |
| 3.25 | 1.19 | 0.16 | 0.28 | 0.01 | 0.91 | 0.36 | 0.07 | 0.43 | 0.14 | 0.95 | 0 | 0.26 | 2.00 | 0.58 | 0.65 | 0 | 0.65 | 0.72 | 0.12 | 1.78 | 1.43 |
| 3.35 | 2.18 | 0.37 | 0.19 | 0.02 | 1.36 | 0.62 | 0.25 | 0.22 | 0.40 | 2.23 | 0.09 | 0.88 | 1.25 | 0.61 | 0.56 | 0 | 1.17 | 1.34 | 0.83 | 1.22 | 2.47 |
| 3.45 | 3.49 | 0.86 | 0.13 | 0.14 | 1.74 | 1.09 | 0.64 | 0.10 | 1.56 | 3.73 | 0.17 | 2.06 | 0.59 | 0.52 | 0.46 | 0 | 2.27 | 2.20 | 0.84 | 1.31 | 2.33 |
| 3.55 | 4.48 | 1.51 | 0.07 | 0.22 | 2.04 | 1.34 | 1.37 | 0.04 | 3.34 | 3.20 | 0.32 | 3.44 | 0.45 | 0.52 | 0.47 | 0 | 3.19 | 4.09 | 0.94 | 3.04 | 3.61 |
| 3.65 | 4.98 | 2.35 | 0.06 | 0.36 | 2.04 | 1.75 | 2.71 | 0.02 | 5.43 | 5.01 | 0.79 | 4.24 | 0.39 | 0.52 | 0.51 | 0 | 3.25 | 6.77 | 1.09 | 4.01 | 3.57 |
| 3.75 | 4.84 | 2.73 | 0.04 | 0.75 | 1.96 | 1.97 | 3.17 | 0.03 | 6.98 | 4.81 | 1.04 | 4.09 | 0.45 | 0.46 | 0.40 | 0 | 3.13 | 9.74 | 1.70 | 4.64 | 3.76 |
| 3.85 | 4.11 | 2.88 | 0.07 | 1.26 | 1.82 | 1.86 | 3.33 | 0.02 | 9.08 | 4.43 | 1.15 | 3.30 | 0.34 | 0.55 | 0.33 | 0 | 4.02 | 8.22 | 1.19 | 5.12 | 3.06 |
| 3.95 | 2.97 | 2.44 | 0.16 | 1.49 | 1.35 | 1.96 | 3.69 | 0.10 | 7.94 | 4.42 | 1.45 | 2.26 | 0.49 | 0.54 | 0.30 | 0 | 3.99 | 8.69 | 1.49 | 5.15 | 2.42 |
| 4.05 | 1.92 | 1.84 | 0.30 | 1.81 | 1.09 | 1.37 | 2.75 | 0.10 | 6.22 | 3.57 | 1.65 | 1.60 | 0.45 | 0.57 | 0.43 | 0 | 2.98 | 9.03 | 1.26 | 4.98 | 3.23 |
| 4.15 | 1.11 | 1.47 | 0.53 | 1.71 | 0.82 | 1.43 | 1.71 | 0.24 | 4.55 | 3.20 | 1.78 | 1.11 | 0.43 | 0.61 | 0.55 | 0 | 2.81 | 5.77 | 1.13 | 4.75 | 2.05 |
| 4.25 | 0.64 | 0.77 | 0.84 | 1.58 | 0.55 | 0.64 | 0.80 | 0.39 | 3.04 | 2.50 | 1.89 | 0.80 | 0.56 | 0.80 | 0.44 | 0 | 2.09 | 3.36 | 0.94 | 2.71 | 1.25 |
| 4.35 | 0.30 | 0.56 | 1.22 | 1.27 | 0.43 | 0.53 | 0.38 | 0.62 | 1.94 | 2.01 | 1.94 | 0.63 | 0.54 | 1.01 | 0.56 | 0 | 1.49 | 2.59 | 0.70 | 2.29 | 0.80 |
| 4.45 | 0.15 | 0.37 | 1.53 | 0.94 | 0.31 | 0.31 | 0.29 | 0.96 | 1.12 | 1.74 | 1.45 | 0.51 | 0.59 | 0.98 | 0.57 | 0 | 0.70 | 1.09 | 0.89 | 1.56 | 0.38 |
| 4.55 | 0.10 | 0.22 | 1.58 | 0.51 | 0.21 | 0.21 | 0.06 | 1.20 | 0.37 | 1.36 | 1.12 | 0.36 | 0.69 | 1.03 | 0.68 | 0 | 0.61 | 0.73 | 0.58 | 1.18 | 0.85 |
| 4.65 | 0.17 | 0.12 | 1.52 | 0.27 | 0.22 | 0.22 | 0.04 | 1.43 | 0.19 | 0.86 | 1.10 | 0.27 | 0.78 | 0.95 | 0.84 | 0 | 0.58 | 0.46 | 0.96 | 0.84 | 0.35 |
| 4.75 | 0.31 | 0.13 | 1.23 | 0.06 | 0.25 | 0.13 | 0.05 | 1.41 | 0.05 | 0.43 | 0.85 | 0.25 | 0.84 | 0.90 | 0.81 | 0 | 0.19 | 0.34 | 0.86 | 0.64 | 0.22 |
| 4.85 | 0.46 | 0.14 | 0.94 | 0.04 | 0.38 | 0.10 | 0.03 | 1.16 | 0.02 | 0.39 | 0.90 | 0.35 | 1.02 | 0.74 | 0.75 | 0 | 0.37 | 0.11 | 1.01 | 0.43 | 0.11 |
| 4.95 | 0.70 | 0.23 | 0.66 | 0.06 | 0.47 | 0.24 | 0.36 | 0.92 | 0.02 | 0.13 | 0.84 | 0.47 | 0.97 | 0.71 | 0.91 | 0 | 0.74 | 0.10 | 0.82 | 0.31 | 0 |
| 5.05 | 0.88 | 0.41 | 0.45 | 0.14 | 0.53 | 0.32 | 0.75 | 0.68 | 0 | 0.15 | 2.11 | 0.63 | 0.97 | 0.61 | 0.69 | 0 | 2.07 | 0.05 | 1.03 | 0.17 | 0 |
| 5.15 | 1.01 | 0.57 | 0.36 | 0.33 | 0.48 | 0.32 | 1.24 | 0.58 | 0 | 0.03 | 2.84 | 0.75 | 0.74 | 0.63 | 0.76 | 0 | 3.17 | 0 | 0.83 | 0.07 | 0 |
| 5.25 | 0.94 | 0.73 | 0.42 | 0.58 | 0.51 | 0.38 | 1.22 | 0.52 | 0 | 0.05 | 3.63 | 0.70 | 0.52 | 0.67 | 0.78 | 0 | 3.94 | 0.05 | 1.23 | 0.11 | 0.09 |
| 5.35 | 0.82 | 0.68 | 0.61 | 0.71 | 0.44 | 0.46 | 1.55 | 0.55 | 0 | 0.05 | 3.39 | 0.67 | 0.40 | 0.82 | 0.88 | 0 | 3.69 | 0.09 | 1.01 | 0.13 | 0 |
| 5.45 | 0.73 | 0.67 | 1.02 | 0.88 | 0.46 | 0.42 | 1.05 | 0.68 | 0.03 | 0.04 | 2.86 | 0.57 | 0.27 | 1.10 | 1.09 | 0.08 | 2.56 | 0.08 | 0.76 | 0.15 | 0.25 |
| 5.55 | 0.55 | 0.58 | 1.54 | 0.84 | 0.44 | 0.50 | 0.77 | 0.85 | 0.08 | 0.11 | 1.91 | 0.46 | 0.39 | 1.41 | 1.26 | 0.24 | 1.80 | 0.24 | 0.86 | 0.04 | 0.08 |
| 5.65 | 0.40 | 0.49 | 2.08 | 0.87 | 0.51 | 0.51 | 0.47 | 1.12 | 0.09 | 0.15 | 1.49 | 0.40 | 0.56 | 1.64 | 1.36 | 0.55 | 1.16 | 0.12 | 0.79 | 0.27 | 0.16 |
| 5.75 | 0.39 | 0.39 | 2.47 | 0.55 | 0.54 | 0.46 | 0.43 | 1.56 | 0.24 | 0.11 | 1.08 | 0.38 | 0.98 | 1.87 | 1.50 | 0.53 | 0.86 | 0.30 | 0.74 | 0.28 | 0.23 |
| 5.85 | 0.45 | 0.36 | 2.63 | 0.44 | 0.71 | 0.36 | 0.31 | 2.02 | 0.35 | 0.26 | 0.94 | 0.46 | 1.46 | 1.82 | 1.72 | 1.10 | 0.50 | 0.26 | 0.68 | 0.44 | 0.22 |
| 5.95 | 0.65 | 0.40 | 2.43 | 0.33 | 0.90 | 0.57 | 0.25 | 2.29 | 0.75 | 0.43 | 0.82 | 0.62 | 1.91 | 1.75 | 1.84 | 2.27 | 0.66 | 0.57 | 0.83 | 0.55 | 0.64 |

At 450 K:

| r (Å) | Li–Li | Li–Na | Li–Cl | Li–K | Li–Cu | Li–Ag | Na–Na | Na–Cl | Na–K | Na–Cu | Na–Ag | Cl–Cl | Cl–K | Cl–Cu | Cl–Ag | K–K | K–Cu | K–Ag | Cu–Cu | Cu–Ag | Ag–Ag |
| --- | --- | --- | --- | --- | --- | --- | --- | --- | --- | --- | --- | --- | --- | --- | --- | --- | --- | --- | --- | --- | --- |
| 1.95 | 0 | 0 | 0 | 0 | 0 | 0 | 0 | 0 | 0 | 0 | 0 | 0 | 0 | 0.01 | 0 | 0 | 0 | 0 | 0 | 0 | 0 |
| 2.05 | 0 | 0 | 0.03 | 0 | 0 | 0 | 0 | 0 | 0 | 0 | 0 | 0 | 0 | 0.28 | 0 | 0 | 0 | 0 | 0 | 0 | 0 |
| 2.15 | 0 | 0 | 0.43 | 0 | 0 | 0 | 0 | 0 | 0 | 0 | 0 | 0 | 0 | 2.69 | 0 | 0 | 0 | 0 | 0 | 0 | 0 |
| 2.25 | 0 | 0 | 1.69 | 0 | 0 | 0 | 0 | 0 | 0 | 0 | 0 | 0 | 0 | 5.08 | 0.02 | 0 | 0 | 0 | 0 | 0 | 0 |
| 2.35 | 0 | 0 | 3.86 | 0 | 0 | 0 | 0 | 0.10 | 0 | 0 | 0 | 0 | 0 | 4.23 | 0.33 | 0 | 0 | 0 | 0 | 0 | 0 |
| 2.45 | 0 | 0 | 4.83 | 0 | 0.01 | 0 | 0 | 0.77 | 0 | 0 | 0 | 0 | 0 | 3.00 | 2.19 | 0 | 0 | 0 | 0 | 0 | 0 |
| 2.55 | 0 | 0 | 4.60 | 0 | 0.01 | 0 | 0 | 2.83 | 0 | 0 | 0 | 0 | 0 | 1.86 | 4.02 | 0 | 0 | 0 | 0 | 0 | 0 |
| 2.65 | 0 | 0 | 3.67 | 0 | 0.02 | 0 | 0 | 4.88 | 0 | 0 | 0 | 0 | 0.07 | 1.32 | 4.52 | 0 | 0 | 0 | 0 | 0.09 | 0 |
| 2.75 | 0.01 | 0 | 2.83 | 0 | 0.04 | 0 | 0 | 5.02 | 0 | 0.03 | 0 | 0 | 0.70 | 0.92 | 3.55 | 0 | 0 | 0 | 0.09 | 0.08 | 0.66 |
| 2.85 | 0.04 | 0 | 1.97 | 0 | 0.16 | 0 | 0 | 4.13 | 0 | 0 | 0 | 0 | 2.45 | 0.78 | 2.44 | 0 | 0 | 0 | 0 | 0.23 | 0 |
| 2.95 | 0.10 | 0 | 1.30 | 0 | 0.23 | 0.03 | 0 | 2.65 | 0.06 | 0.09 | 0 | 0 | 4.47 | 0.76 | 1.68 | 0 | 0.07 | 0 | 0.36 | 0.80 | 0.29 |
| 3.05 | 0.27 | 0.01 | 0.86 | 0.01 | 0.39 | 0.07 | 0 | 1.73 | 0 | 0.43 | 0 | 0.01 | 4.65 | 0.65 | 1.22 | 0 | 0.21 | 0.14 | 0.27 | 0.68 | 1.08 |
| 3.15 | 0.73 | 0.06 | 0.59 | 0 | 0.59 | 0.21 | 0.04 | 0.96 | 0.05 | 0.69 | 0.10 | 0.06 | 3.59 | 0.70 | 1.00 | 0 | 0.38 | 0 | 0.19 | 0.96 | 1.82 |
| 3.25 | 1.28 | 0.23 | 0.38 | 0.04 | 0.89 | 0.38 | 0.16 | 0.47 | 0.38 | 1.48 | 0.09 | 0.33 | 2.27 | 0.59 | 0.82 | 0 | 0.60 | 0.83 | 0.18 | 1.08 | 1.43 |
| 3.35 | 2.42 | 0.50 | 0.21 | 0.08 | 1.31 | 0.69 | 0.18 | 0.30 | 0.72 | 1.83 | 0.09 | 1.00 | 1.22 | 0.58 | 0.57 | 0 | 1.12 | 1.01 | 0.50 | 1.41 | 2.72 |
| 3.45 | 3.35 | 0.90 | 0.17 | 0.13 | 1.85 | 0.94 | 0.61 | 0.14 | 1.79 | 3.19 | 0.17 | 1.99 | 0.75 | 0.61 | 0.45 | 0 | 1.86 | 2.01 | 0.96 | 1.70 | 3.18 |
| 3.55 | 4.15 | 1.53 | 0.09 | 0.27 | 1.71 | 1.30 | 1.89 | 0.07 | 3.65 | 4.12 | 0.32 | 3.26 | 0.54 | 0.58 | 0.40 | 0 | 3.16 | 6.13 | 0.75 | 2.66 | 2.62 |
| 3.65 | 4.43 | 1.98 | 0.06 | 0.47 | 1.93 | 1.52 | 2.52 | 0.07 | 4.52 | 4.20 | 0.76 | 4.03 | 0.42 | 0.53 | 0.38 | 0 | 2.90 | 7.60 | 1.14 | 4.03 | 3.05 |
| 3.75 | 4.55 | 2.70 | 0.08 | 0.68 | 1.87 | 2.09 | 3.43 | 0.05 | 7.32 | 4.49 | 1.15 | 3.87 | 0.45 | 0.55 | 0.33 | 0 | 3.33 | 7.75 | 1.04 | 4.24 | 4.15 |
| 3.85 | 3.90 | 2.59 | 0.10 | 1.09 | 1.73 | 1.86 | 3.08 | 0.05 | 7.93 | 4.37 | 1.20 | 3.24 | 0.38 | 0.57 | 0.40 | 0 | 3.72 | 8.81 | 1.32 | 4.86 | 3.93 |
| 3.95 | 3.03 | 2.40 | 0.18 | 1.48 | 1.34 | 1.59 | 3.17 | 0.07 | 7.24 | 3.80 | 1.66 | 2.42 | 0.46 | 0.51 | 0.38 | 0 | 3.45 | 9.02 | 1.26 | 5.00 | 2.76 |
| 4.05 | 2.09 | 1.85 | 0.35 | 1.74 | 1.08 | 1.66 | 2.47 | 0.13 | 7.09 | 3.53 | 1.79 | 1.70 | 0.42 | 0.59 | 0.39 | 0 | 3.21 | 7.40 | 1.39 | 4.59 | 3.09 |
| 4.15 | 1.30 | 1.50 | 0.54 | 1.68 | 0.88 | 1.06 | 1.51 | 0.25 | 5.06 | 3.18 | 1.94 | 1.16 | 0.44 | 0.66 | 0.40 | 0 | 3.39 | 5.67 | 1.18 | 4.50 | 1.92 |
| 4.25 | 0.85 | 0.94 | 0.83 | 1.37 | 0.60 | 1.01 | 1.14 | 0.43 | 3.14 | 2.78 | 1.43 | 0.92 | 0.64 | 0.79 | 0.49 | 0 | 1.65 | 3.23 | 1.09 | 3.55 | 0.98 |
| 4.35 | 0.44 | 0.70 | 1.14 | 1.23 | 0.44 | 0.47 | 0.60 | 0.60 | 2.01 | 2.12 | 1.66 | 0.69 | 0.59 | 0.90 | 0.61 | 0 | 1.54 | 2.74 | 0.87 | 2.25 | 0.67 |
| 4.45 | 0.26 | 0.42 | 1.38 | 1.02 | 0.41 | 0.38 | 0.37 | 0.88 | 0.92 | 1.73 | 1.51 | 0.52 | 0.57 | 0.87 | 0.65 | 0 | 1.09 | 1.54 | 1.19 | 1.86 | 0.90 |
| 4.55 | 0.17 | 0.24 | 1.50 | 0.60 | 0.34 | 0.31 | 0.20 | 1.20 | 0.61 | 1.27 | 1.20 | 0.36 | 0.67 | 0.98 | 0.76 | 0 | 0.70 | 0.86 | 0.70 | 1.44 | 0.12 |
| 4.65 | 0.22 | 0.15 | 1.46 | 0.35 | 0.27 | 0.20 | 0.04 | 1.34 | 0.14 | 0.96 | 1.15 | 0.31 | 0.79 | 0.93 | 0.73 | 0 | 0.76 | 0.59 | 1.02 | 0.85 | 0.23 |
| 4.75 | 0.33 | 0.15 | 1.22 | 0.16 | 0.31 | 0.17 | 0.05 | 1.32 | 0.11 | 0.65 | 0.90 | 0.31 | 0.83 | 0.89 | 0.85 | 0 | 0.39 | 0.28 | 0.87 | 0.79 | 0.45 |
| 4.85 | 0.52 | 0.18 | 0.99 | 0.10 | 0.41 | 0.18 | 0.07 | 1.15 | 0.09 | 0.41 | 0.95 | 0.39 | 0.80 | 0.79 | 0.79 | 0 | 0.51 | 0.33 | 0.92 | 0.38 | 0 |
| 4.95 | 0.72 | 0.31 | 0.71 | 0.09 | 0.43 | 0.28 | 0.35 | 0.96 | 0 | 0.39 | 0.93 | 0.46 | 1.04 | 0.73 | 0.72 | 0 | 0.98 | 0 | 0.80 | 0.36 | 0 |
| 5.05 | 0.75 | 0.38 | 0.54 | 0.16 | 0.48 | 0.31 | 0.51 | 0.79 | 0 | 0.18 | 2.20 | 0.60 | 0.99 | 0.70 | 0.73 | 0 | 2.14 | 0.10 | 0.92 | 0.17 | 0.10 |
| 5.15 | 0.87 | 0.55 | 0.44 | 0.32 | 0.51 | 0.31 | 1.27 | 0.63 | 0 | 0.10 | 2.63 | 0.66 | 0.74 | 0.72 | 0.80 | 0 | 2.89 | 0 | 0.98 | 0.19 | 0.10 |
| 5.25 | 0.88 | 0.64 | 0.48 | 0.52 | 0.48 | 0.37 | 1.50 | 0.56 | 0 | 0.12 | 3.04 | 0.71 | 0.54 | 0.82 | 0.90 | 0 | 3.47 | 0.18 | 0.71 | 0.07 | 0.09 |
| 5.35 | 0.76 | 0.64 | 0.70 | 0.70 | 0.56 | 0.40 | 1.28 | 0.58 | 0 | 0.05 | 3.20 | 0.67 | 0.42 | 0.82 | 0.94 | 0.18 | 3.32 | 0 | 0.95 | 0.02 | 0 |
| 5.45 | 0.79 | 0.59 | 1.03 | 0.76 | 0.43 | 0.46 | 1.23 | 0.71 | 0 | 0.08 | 2.71 | 0.57 | 0.38 | 1.10 | 0.99 | 0.34 | 2.60 | 0.17 | 0.81 | 0.21 | 0.08 |
| 5.55 | 0.57 | 0.55 | 1.50 | 0.87 | 0.50 | 0.50 | 0.74 | 0.86 | 0.07 | 0.09 | 2.24 | 0.48 | 0.47 | 1.28 | 1.15 | 0.33 | 1.73 | 0.04 | 0.92 | 0.19 | 0.08 |
| 5.65 | 0.48 | 0.50 | 1.94 | 0.81 | 0.46 | 0.47 | 0.79 | 1.14 | 0.21 | 0.18 | 1.58 | 0.42 | 0.59 | 1.55 | 1.26 | 0.32 | 1.47 | 0.04 | 0.81 | 0.30 | 0.08 |
| 5.75 | 0.44 | 0.47 | 2.30 | 0.64 | 0.62 | 0.51 | 0.33 | 1.50 | 0.26 | 0.18 | 1.06 | 0.41 | 0.90 | 1.70 | 1.56 | 0.31 | 1.11 | 0.19 | 0.94 | 0.48 | 0.08 |
| 5.85 | 0.57 | 0.41 | 2.47 | 0.48 | 0.71 | 0.46 | 0.28 | 1.82 | 0.58 | 0.24 | 0.96 | 0.47 | 1.32 | 1.78 | 1.74 | 1.04 | 0.65 | 0.48 | 0.74 | 0.44 | 0.15 |
| 5.95 | 0.73 | 0.45 | 2.34 | 0.39 | 0.91 | 0.51 | 0.32 | 2.19 | 0.73 | 0.41 | 0.93 | 0.62 | 1.85 | 1.74 | 1.82 | 2.29 | 0.54 | 0.50 | 0.88 | 0.84 | 0.43 |

At 500 K:

| r (Å) | Li–Li | Li–Na | Li–Cl | Li–K | Li–Cu | Li–Ag | Na–Na | Na–Cl | Na–K | Na–Cu | Na–Ag | Cl–Cl | Cl–K | Cl–Cu | Cl–Ag | K–K | K–Cu | K–Ag | Cu–Cu | Cu–Ag | Ag–Ag |
| --- | --- | --- | --- | --- | --- | --- | --- | --- | --- | --- | --- | --- | --- | --- | --- | --- | --- | --- | --- | --- | --- |
| 2.05 | 0 | 0 | 0.04 | 0 | 0 | 0 | 0 | 0 | 0 | 0 | 0 | 0 | 0 | 0.45 | 0 | 0 | 0 | 0 | 0 | 0 | 0 |
| 2.15 | 0 | 0 | 0.64 | 0 | 0 | 0 | 0 | 0 | 0 | 0 | 0 | 0 | 0 | 2.79 | 0 | 0 | 0 | 0 | 0 | 0 | 0 |
| 2.25 | 0 | 0 | 2.12 | 0 | 0 | 0 | 0 | 0 | 0 | 0 | 0 | 0 | 0 | 4.85 | 0.02 | 0 | 0 | 0 | 0 | 0 | 0 |
| 2.35 | 0 | 0 | 3.83 | 0 | 0 | 0 | 0 | 0.13 | 0 | 0 | 0 | 0 | 0 | 4.46 | 0.56 | 0 | 0 | 0 | 0 | 0 | 0 |
| 2.45 | 0 | 0 | 4.56 | 0 | 0 | 0 | 0 | 1.00 | 0 | 0 | 0 | 0 | 0 | 2.73 | 2.26 | 0 | 0 | 0 | 0 | 0 | 0 |
| 2.55 | 0 | 0 | 4.28 | 0 | 0.01 | 0 | 0 | 2.66 | 0 | 0 | 0 | 0 | 0 | 1.78 | 3.75 | 0 | 0 | 0 | 0.10 | 0.10 | 0 |
| 2.65 | 0 | 0 | 3.52 | 0 | 0.02 | 0 | 0 | 4.62 | 0 | 0 | 0 | 0 | 0.10 | 1.34 | 4.56 | 0 | 0 | 0 | 0.18 | 0.09 | 0 |
| 2.75 | 0.02 | 0 | 2.63 | 0 | 0.08 | 0 | 0 | 4.58 | 0 | 0 | 0 | 0 | 0.63 | 0.95 | 3.35 | 0 | 0 | 0 | 0 | 0.26 | 0.35 |
| 2.85 | 0.06 | 0.01 | 1.78 | 0 | 0.13 | 0 | 0 | 3.98 | 0 | 0.22 | 0 | 0 | 2.41 | 0.90 | 2.31 | 0 | 0 | 0 | 0.08 | 0.48 | 0.32 |
| 2.95 | 0.17 | 0 | 1.41 | 0 | 0.24 | 0.09 | 0 | 2.57 | 0 | 0.24 | 0 | 0 | 3.98 | 0.69 | 1.69 | 0 | 0.07 | 0 | 0.08 | 0.60 | 0.59 |
| 3.05 | 0.43 | 0.02 | 1.00 | 0.01 | 0.56 | 0.12 | 0 | 1.87 | 0.06 | 0.61 | 0 | 0.01 | 4.15 | 0.65 | 1.09 | 0 | 0.14 | 0 | 0.07 | 1.18 | 2.23 |
| 3.15 | 0.81 | 0.07 | 0.69 | 0.01 | 0.66 | 0.27 | 0.04 | 1.12 | 0.05 | 0.83 | 0 | 0.10 | 3.68 | 0.65 | 0.98 | 0 | 0.45 | 0.26 | 0.26 | 1.11 | 1.29 |
| 3.25 | 1.56 | 0.26 | 0.46 | 0.03 | 1.06 | 0.54 | 0.19 | 0.66 | 0.34 | 1.24 | 0 | 0.34 | 2.51 | 0.63 | 0.65 | 0 | 0.98 | 0.49 | 0.61 | 1.40 | 1.46 |
| 3.35 | 2.44 | 0.65 | 0.29 | 0.07 | 1.21 | 0.66 | 0.48 | 0.39 | 0.91 | 2.07 | 0.14 | 1.05 | 1.74 | 0.50 | 0.70 | 0 | 1.60 | 1.15 | 0.57 | 1.49 | 2.06 |
| 3.45 | 3.19 | 0.97 | 0.19 | 0.14 | 1.62 | 0.97 | 0.80 | 0.24 | 1.68 | 2.88 | 0.09 | 2.01 | 0.94 | 0.60 | 0.60 | 0 | 2.12 | 3.03 | 0.65 | 1.99 | 5.41 |
| 3.55 | 3.90 | 1.43 | 0.17 | 0.24 | 1.62 | 1.26 | 1.27 | 0.18 | 3.35 | 4.12 | 0.28 | 3.07 | 0.69 | 0.57 | 0.54 | 0 | 2.86 | 4.60 | 1.08 | 2.70 | 2.67 |
| 3.65 | 4.02 | 2.04 | 0.13 | 0.42 | 1.71 | 1.54 | 2.02 | 0.09 | 5.02 | 4.60 | 0.66 | 3.60 | 0.51 | 0.50 | 0.51 | 0 | 3.67 | 5.60 | 0.78 | 4.25 | 1.16 |
| 3.75 | 3.98 | 2.20 | 0.11 | 0.67 | 1.76 | 1.54 | 3.11 | 0.08 | 5.72 | 4.00 | 0.73 | 3.63 | 0.39 | 0.56 | 0.48 | 0 | 2.89 | 7.52 | 1.28 | 3.76 | 4.60 |
| 3.85 | 3.65 | 2.47 | 0.16 | 0.94 | 1.62 | 1.70 | 2.76 | 0.10 | 8.10 | 4.19 | 0.94 | 3.26 | 0.47 | 0.53 | 0.46 | 0 | 3.21 | 7.84 | 1.00 | 4.05 | 3.48 |
| 3.95 | 2.90 | 2.22 | 0.21 | 1.29 | 1.43 | 1.61 | 3.05 | 0.13 | 6.81 | 3.34 | 1.22 | 2.48 | 0.41 | 0.60 | 0.41 | 0 | 2.77 | 7.26 | 0.99 | 4.17 | 2.32 |
| 4.05 | 2.26 | 1.91 | 0.35 | 1.78 | 1.09 | 1.47 | 2.27 | 0.21 | 6.19 | 3.60 | 1.57 | 1.87 | 0.42 | 0.67 | 0.43 | 0 | 2.71 | 6.53 | 1.45 | 4.40 | 2.69 |
| 4.15 | 1.66 | 1.40 | 0.57 | 1.59 | 0.84 | 1.23 | 1.87 | 0.30 | 4.86 | 3.31 | 1.82 | 1.27 | 0.48 | 0.64 | 0.48 | 0 | 2.17 | 6.50 | 0.86 | 3.93 | 1.21 |
| 4.25 | 1.13 | 1.07 | 0.81 | 1.45 | 0.69 | 0.89 | 1.39 | 0.40 | 3.54 | 2.37 | 2.00 | 1.01 | 0.46 | 0.83 | 0.47 | 0 | 2.71 | 5.29 | 0.93 | 3.04 | 1.43 |
| 4.35 | 0.67 | 0.79 | 1.06 | 1.25 | 0.59 | 0.70 | 1.11 | 0.57 | 2.48 | 2.08 | 2.02 | 0.81 | 0.47 | 0.84 | 0.51 | 0 | 1.57 | 4.08 | 0.85 | 1.84 | 1.50 |
| 4.45 | 0.39 | 0.54 | 1.25 | 0.94 | 0.47 | 0.51 | 0.50 | 0.87 | 1.75 | 1.88 | 1.27 | 0.56 | 0.51 | 0.94 | 0.50 | 0 | 1.27 | 2.15 | 0.88 | 2.02 | 0.92 |
| 4.55 | 0.31 | 0.34 | 1.34 | 0.71 | 0.28 | 0.39 | 0.20 | 1.07 | 0.87 | 1.67 | 1.54 | 0.47 | 0.68 | 1.00 | 0.62 | 0 | 1.19 | 1.18 | 0.75 | 2.03 | 0.87 |
| 4.65 | 0.34 | 0.22 | 1.32 | 0.47 | 0.35 | 0.19 | 0.29 | 1.23 | 0.69 | 1.06 | 1.45 | 0.39 | 0.73 | 0.88 | 0.77 | 0 | 0.75 | 0.59 | 0.83 | 1.22 | 0.24 |
| 4.75 | 0.40 | 0.22 | 1.24 | 0.30 | 0.36 | 0.29 | 0.06 | 1.15 | 0.30 | 0.72 | 0.62 | 0.35 | 0.87 | 0.85 | 0.69 | 0 | 0.46 | 0.63 | 0.97 | 1.00 | 0.12 |
| 4.85 | 0.56 | 0.27 | 1.02 | 0.14 | 0.41 | 0.23 | 0.18 | 1.09 | 0.07 | 0.66 | 1.19 | 0.40 | 0.85 | 0.76 | 0.82 | 0 | 0.93 | 0.27 | 1.07 | 0.49 | 0 |
| 4.95 | 0.64 | 0.28 | 0.82 | 0.15 | 0.46 | 0.25 | 0.30 | 0.92 | 0.04 | 0.37 | 1.49 | 0.50 | 0.90 | 0.73 | 0.79 | 0 | 1.63 | 0.16 | 1.18 | 0.58 | 0.11 |
| 5.05 | 0.79 | 0.43 | 0.64 | 0.21 | 0.48 | 0.28 | 0.73 | 0.82 | 0.04 | 0.27 | 1.92 | 0.55 | 0.86 | 0.72 | 0.82 | 0 | 1.67 | 0.30 | 0.88 | 0.43 | 0 |
| 5.15 | 0.76 | 0.55 | 0.56 | 0.35 | 0.44 | 0.35 | 1.20 | 0.71 | 0 | 0.22 | 3.07 | 0.62 | 0.82 | 0.74 | 0.87 | 0 | 2.50 | 0.10 | 1.29 | 0.32 | 0.10 |
| 5.25 | 0.82 | 0.58 | 0.58 | 0.45 | 0.44 | 0.36 | 1.36 | 0.66 | 0 | 0.08 | 2.73 | 0.65 | 0.64 | 0.74 | 0.85 | 0 | 3.30 | 0.14 | 0.91 | 0.16 | 0 |
| 5.35 | 0.74 | 0.59 | 0.79 | 0.58 | 0.46 | 0.41 | 1.36 | 0.66 | 0.04 | 0.13 | 3.12 | 0.62 | 0.56 | 0.90 | 0.94 | 0 | 3.16 | 0.04 | 0.99 | 0.29 | 0.18 |
| 5.45 | 0.69 | 0.58 | 1.07 | 0.78 | 0.53 | 0.41 | 0.76 | 0.73 | 0.12 | 0.09 | 2.40 | 0.56 | 0.48 | 1.12 | 1.07 | 0.26 | 2.89 | 0.09 | 1.02 | 0.15 | 0 |
| 5.55 | 0.62 | 0.54 | 1.48 | 0.73 | 0.44 | 0.43 | 0.79 | 0.90 | 0.07 | 0.09 | 2.14 | 0.50 | 0.52 | 1.30 | 1.20 | 0.17 | 1.97 | 0.17 | 0.92 | 0.31 | 0.08 |
| 5.65 | 0.59 | 0.45 | 1.83 | 0.63 | 0.61 | 0.43 | 0.45 | 1.14 | 0.18 | 0.15 | 2.04 | 0.46 | 0.66 | 1.50 | 1.28 | 0.89 | 1.43 | 0.16 | 0.87 | 0.30 | 0.32 |
| 5.75 | 0.55 | 0.45 | 2.12 | 0.70 | 0.61 | 0.57 | 0.61 | 1.47 | 0.33 | 0.23 | 1.25 | 0.45 | 0.82 | 1.70 | 1.51 | 1.01 | 0.94 | 0.31 | 0.59 | 0.37 | 0.23 |
| 5.85 | 0.57 | 0.47 | 2.22 | 0.63 | 0.73 | 0.54 | 0.47 | 1.70 | 0.54 | 0.35 | 0.91 | 0.49 | 1.20 | 1.65 | 1.53 | 1.20 | 0.74 | 0.45 | 0.96 | 0.73 | 0.38 |
| 5.95 | 0.86 | 0.56 | 2.19 | 0.43 | 0.87 | 0.64 | 0.58 | 1.94 | 0.76 | 0.44 | 1.31 | 0.66 | 1.67 | 1.72 | 1.57 | 2.04 | 0.56 | 0.58 | 0.71 | 0.91 | 0.29 |

At 575 K:

| r (Å) | Li–Li | Li–Na | Li–Cl | Li–K | Li–Cu | Li–Ag | Na–Na | Na–Cl | Na–K | Na–Cu | Na–Ag | Cl–Cl | Cl–K | Cl–Cu | Cl–Ag | K–K | K–Cu | K–Ag | Cu–Cu | Cu–Ag | Ag–Ag |
| --- | --- | --- | --- | --- | --- | --- | --- | --- | --- | --- | --- | --- | --- | --- | --- | --- | --- | --- | --- | --- | --- |
| 1.95 | 0 | 0 | 0.01 | 0 | 0 | 0 | 0 | 0 | 0 | 0 | 0 | 0 | 0 | 0.02 | 0 | 0 | 0 | 0 | 0 | 0 | 0 |
| 2.05 | 0 | 0 | 0.13 | 0 | 0 | 0 | 0 | 0 | 0 | 0 | 0 | 0 | 0 | 0.50 | 0 | 0 | 0 | 0 | 0 | 0 | 0 |
| 2.15 | 0 | 0 | 0.76 | 0 | 0 | 0 | 0 | 0 | 0 | 0 | 0 | 0 | 0 | 2.86 | 0 | 0 | 0 | 0 | 0 | 0 | 0 |
| 2.25 | 0 | 0 | 2.29 | 0 | 0 | 0 | 0 | 0.02 | 0 | 0 | 0 | 0 | 0 | 4.81 | 0.09 | 0 | 0 | 0 | 0 | 0 | 0 |
| 2.35 | 0 | 0 | 3.81 | 0 | 0.02 | 0 | 0 | 0.20 | 0 | 0 | 0 | 0 | 0 | 4.20 | 0.37 | 0 | 0 | 0 | 0 | 0.12 | 0 |
| 2.45 | 0 | 0 | 4.51 | 0 | 0 | 0 | 0 | 1.27 | 0 | 0 | 0 | 0 | 0 | 2.86 | 2.65 | 0 | 0 | 0 | 0.11 | 0 | 0 |
| 2.55 | 0 | 0 | 3.99 | 0 | 0.02 | 0 | 0 | 2.90 | 0 | 0 | 0 | 0 | 0.01 | 1.99 | 3.80 | 0 | 0 | 0 | 0.10 | 0.10 | 0 |
| 2.65 | 0.01 | 0 | 3.25 | 0 | 0.11 | 0.04 | 0 | 4.09 | 0 | 0.04 | 0 | 0 | 0.14 | 1.34 | 3.99 | 0 | 0 | 0 | 0.09 | 0.55 | 0.36 |
| 2.75 | 0.03 | 0.01 | 2.54 | 0 | 0.22 | 0 | 0 | 4.42 | 0 | 0.11 | 0 | 0 | 0.80 | 0.93 | 3.28 | 0 | 0 | 0 | 0.26 | 0.60 | 0.35 |
| 2.85 | 0.10 | 0 | 1.87 | 0 | 0.26 | 0.12 | 0 | 3.80 | 0 | 0.16 | 0 | 0 | 2.18 | 0.80 | 2.11 | 0 | 0 | 0 | 0.08 | 0.80 | 0.96 |
| 2.95 | 0.23 | 0.02 | 1.39 | 0 | 0.39 | 0.11 | 0 | 2.61 | 0 | 0.35 | 0 | 0 | 3.53 | 0.79 | 1.78 | 0 | 0.07 | 0 | 0.37 | 0.98 | 1.48 |
| 3.05 | 0.52 | 0.09 | 1.05 | 0.01 | 0.55 | 0.12 | 0.09 | 1.98 | 0.06 | 0.59 | 0 | 0.04 | 4.14 | 0.61 | 1.54 | 0 | 0.21 | 0.42 | 0.28 | 0.97 | 2.50 |
| 3.15 | 0.91 | 0.18 | 0.76 | 0.01 | 0.82 | 0.26 | 0.08 | 1.13 | 0.37 | 0.94 | 0 | 0.12 | 3.80 | 0.61 | 0.92 | 0 | 0.33 | 0.65 | 0.39 | 1.38 | 2.36 |
| 3.25 | 1.53 | 0.33 | 0.48 | 0 | 0.81 | 0.58 | 0.20 | 0.78 | 0.49 | 1.82 | 0.10 | 0.44 | 2.57 | 0.56 | 0.85 | 0 | 0.49 | 0.99 | 0.61 | 1.84 | 1.72 |
| 3.35 | 2.48 | 0.65 | 0.36 | 0.05 | 1.26 | 0.65 | 0.33 | 0.43 | 1.06 | 2.43 | 0.23 | 1.05 | 1.58 | 0.52 | 0.70 | 0 | 1.80 | 0.58 | 0.64 | 1.97 | 2.78 |
| 3.45 | 2.98 | 1.04 | 0.27 | 0.14 | 1.49 | 0.98 | 0.94 | 0.32 | 1.66 | 2.99 | 0.31 | 2.01 | 1.18 | 0.56 | 0.49 | 0 | 1.69 | 2.51 | 0.43 | 2.03 | 3.50 |
| 3.55 | 3.67 | 1.34 | 0.22 | 0.27 | 1.55 | 1.28 | 0.99 | 0.17 | 3.63 | 3.28 | 0.33 | 2.89 | 0.69 | 0.61 | 0.52 | 0 | 2.68 | 5.76 | 0.62 | 3.05 | 3.93 |
| 3.65 | 3.81 | 1.89 | 0.13 | 0.39 | 1.58 | 1.43 | 1.90 | 0.16 | 4.19 | 4.43 | 0.55 | 3.51 | 0.57 | 0.53 | 0.48 | 0 | 2.64 | 4.90 | 1.16 | 2.88 | 2.72 |
| 3.75 | 3.92 | 2.16 | 0.14 | 0.71 | 1.49 | 1.44 | 2.58 | 0.13 | 6.61 | 3.87 | 0.85 | 3.43 | 0.46 | 0.58 | 0.37 | 0 | 3.24 | 7.49 | 1.02 | 3.46 | 3.33 |
| 3.85 | 3.54 | 2.19 | 0.18 | 0.87 | 1.43 | 1.60 | 2.75 | 0.11 | 6.53 | 3.82 | 1.12 | 3.08 | 0.43 | 0.58 | 0.50 | 0 | 2.85 | 7.91 | 0.92 | 3.77 | 1.76 |
| 3.95 | 3.04 | 2.06 | 0.26 | 1.08 | 1.22 | 1.45 | 2.83 | 0.13 | 7.07 | 3.51 | 1.40 | 2.59 | 0.39 | 0.61 | 0.44 | 0 | 2.42 | 7.09 | 0.62 | 3.59 | 1.17 |
| 4.05 | 2.27 | 1.87 | 0.38 | 1.40 | 1.10 | 1.39 | 2.41 | 0.19 | 6.38 | 3.76 | 1.30 | 1.91 | 0.41 | 0.67 | 0.34 | 0 | 2.70 | 7.45 | 0.75 | 3.93 | 1.74 |
| 4.15 | 1.66 | 1.51 | 0.54 | 1.61 | 0.98 | 1.16 | 2.06 | 0.32 | 4.72 | 2.96 | 1.54 | 1.42 | 0.53 | 0.73 | 0.42 | 0 | 2.20 | 4.92 | 0.91 | 3.03 | 1.66 |
| 4.25 | 1.16 | 1.11 | 0.79 | 1.52 | 0.73 | 0.93 | 1.41 | 0.45 | 3.76 | 2.29 | 1.93 | 1.10 | 0.54 | 0.77 | 0.50 | 0 | 2.63 | 4.32 | 1.22 | 3.32 | 1.30 |
| 4.35 | 0.77 | 0.83 | 0.99 | 1.19 | 0.65 | 0.77 | 1.12 | 0.66 | 3.12 | 2.06 | 1.35 | 0.80 | 0.47 | 0.76 | 0.58 | 0 | 1.93 | 3.03 | 1.03 | 2.69 | 0.69 |
| 4.45 | 0.53 | 0.59 | 1.17 | 1.00 | 0.51 | 0.54 | 0.72 | 0.81 | 1.42 | 2.01 | 1.39 | 0.61 | 0.55 | 0.88 | 0.60 | 0 | 1.64 | 3.10 | 0.92 | 2.20 | 0.92 |
| 4.55 | 0.39 | 0.44 | 1.30 | 0.78 | 0.42 | 0.40 | 0.32 | 0.94 | 1.08 | 1.33 | 1.23 | 0.51 | 0.73 | 0.91 | 0.69 | 0 | 1.10 | 1.95 | 0.79 | 1.79 | 1.26 |
| 4.65 | 0.42 | 0.34 | 1.29 | 0.63 | 0.44 | 0.34 | 0.25 | 1.06 | 0.53 | 1.27 | 1.20 | 0.41 | 0.63 | 0.90 | 0.80 | 0 | 1.09 | 0.78 | 0.93 | 0.84 | 0.49 |
| 4.75 | 0.48 | 0.26 | 1.17 | 0.35 | 0.46 | 0.39 | 0.26 | 1.10 | 0.39 | 0.88 | 1.13 | 0.40 | 0.79 | 0.92 | 0.79 | 0 | 0.95 | 0.46 | 1.12 | 1.18 | 0.58 |
| 4.85 | 0.52 | 0.26 | 1.03 | 0.23 | 0.47 | 0.24 | 0.18 | 1.07 | 0.09 | 0.70 | 1.35 | 0.42 | 0.92 | 0.89 | 0.72 | 0 | 0.78 | 0.83 | 1.02 | 0.86 | 0.33 |
| 4.95 | 0.63 | 0.32 | 0.85 | 0.22 | 0.46 | 0.22 | 0.47 | 1.00 | 0.13 | 0.47 | 1.43 | 0.48 | 0.90 | 0.87 | 0.80 | 0 | 1.43 | 0.42 | 0.85 | 0.59 | 0.21 |
| 5.05 | 0.71 | 0.46 | 0.72 | 0.23 | 0.45 | 0.40 | 0.59 | 0.81 | 0.06 | 0.44 | 1.94 | 0.54 | 0.83 | 0.72 | 0.87 | 0 | 1.94 | 0.56 | 1.12 | 0.51 | 0.20 |
| 5.15 | 0.75 | 0.53 | 0.63 | 0.38 | 0.55 | 0.39 | 0.91 | 0.80 | 0 | 0.27 | 2.57 | 0.59 | 0.82 | 0.82 | 0.77 | 0 | 2.48 | 0.30 | 1.06 | 0.56 | 0 |
| 5.25 | 0.79 | 0.63 | 0.66 | 0.51 | 0.44 | 0.38 | 1.21 | 0.65 | 0.02 | 0.21 | 2.61 | 0.62 | 0.65 | 0.91 | 0.86 | 0.28 | 2.65 | 0 | 1.09 | 0.19 | 0 |
| 5.35 | 0.71 | 0.62 | 0.85 | 0.62 | 0.46 | 0.45 | 1.41 | 0.66 | 0.09 | 0.19 | 2.51 | 0.63 | 0.58 | 0.94 | 0.94 | 0.09 | 3.43 | 0.18 | 0.91 | 0.36 | 0.09 |
| 5.45 | 0.64 | 0.51 | 1.08 | 0.69 | 0.52 | 0.38 | 1.05 | 0.78 | 0.11 | 0.17 | 2.98 | 0.56 | 0.45 | 1.09 | 1.02 | 0.09 | 2.96 | 0.22 | 1.05 | 0.48 | 0.09 |
| 5.55 | 0.66 | 0.50 | 1.41 | 0.77 | 0.54 | 0.46 | 0.92 | 0.91 | 0.07 | 0.12 | 2.23 | 0.52 | 0.52 | 1.23 | 1.14 | 0.09 | 2.03 | 0.09 | 0.89 | 0.30 | 0.42 |
| 5.65 | 0.61 | 0.46 | 1.75 | 0.67 | 0.63 | 0.40 | 0.77 | 1.17 | 0.16 | 0.23 | 2.02 | 0.49 | 0.66 | 1.37 | 1.27 | 0.41 | 1.79 | 0.12 | 0.88 | 0.26 | 0.08 |
| 5.75 | 0.68 | 0.45 | 2.02 | 0.63 | 0.66 | 0.48 | 0.61 | 1.45 | 0.28 | 0.20 | 1.62 | 0.45 | 0.88 | 1.48 | 1.46 | 0.79 | 1.28 | 0.28 | 0.85 | 0.53 | 0.16 |
| 5.85 | 0.68 | 0.49 | 2.10 | 0.52 | 0.73 | 0.46 | 0.47 | 1.65 | 0.52 | 0.37 | 1.11 | 0.51 | 1.13 | 1.48 | 1.70 | 1.45 | 0.84 | 0.49 | 0.93 | 0.65 | 0.38 |
| 5.95 | 0.84 | 0.52 | 2.09 | 0.41 | 0.88 | 0.58 | 0.47 | 1.91 | 0.66 | 0.56 | 1.21 | 0.66 | 1.60 | 1.57 | 1.58 | 1.39 | 0.66 | 0.26 | 0.79 | 0.83 | 0.44 |

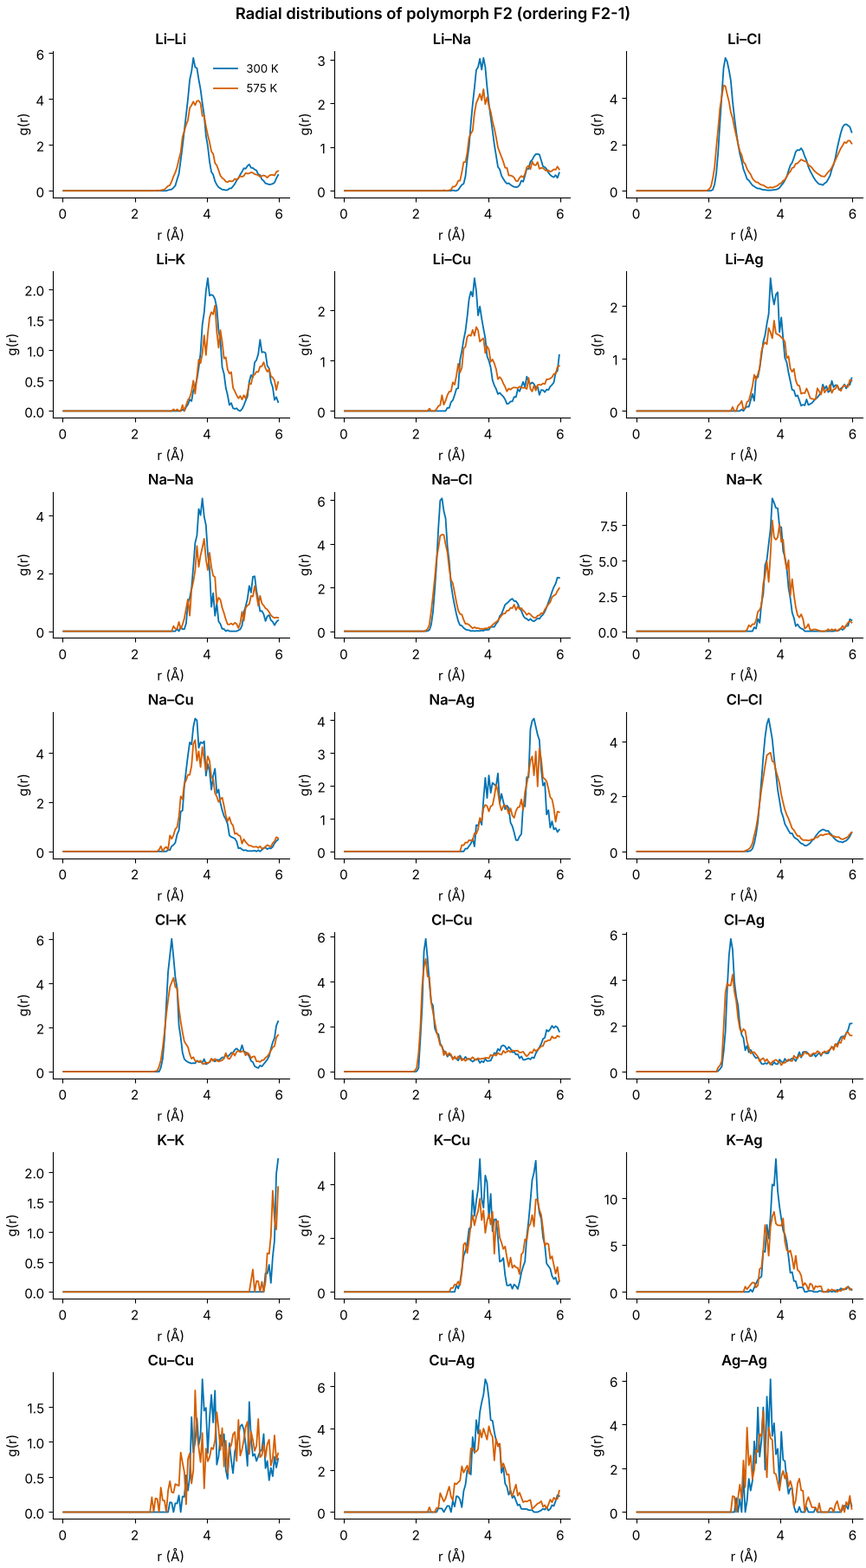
The radial distribution of each pair of elements in polymorph F2 (ordering F2-1), at 300 and 575 K.

The number of neighbours is the integral of 4πr²ρ g(r) out to the minimum after the first peak, on the finer steps. A peak under 0.8 doesn't count, and a pair is left out unless g(r), smoothed, then falls to under 1 and under 0.6 of the peak within the range gathered.

| T (K) | Pair | Peak (Å) | Height | Minimum (Å) | Of the second round the first | Of the first round the second |
| --- | --- | --- | --- | --- | --- | --- |
| 300 | Li–Li | 3.62 | 5.8 | 4.55 | 8.63 | 8.63 |
| 375 | Li–Li | 3.68 | 5.2 | 4.55 | 8.62 | 8.62 |
| 450 | Li–Li | 3.73 | 4.6 | 4.60 | 8.64 | 8.64 |
| 500 | Li–Li | 3.73 | 4.1 | 4.60 | 8.60 | 8.60 |
| 575 | Li–Li | 3.78 | 3.9 | 4.65 | 8.63 | 8.63 |
| 300 | Li–Na | 3.88 | 3.0 | 4.80 | 1.41 | 5.36 |
| 375 | Li–Na | 3.83 | 2.9 | 4.75 | 1.40 | 5.33 |
| 450 | Li–Na | 3.78 | 2.7 | 4.75 | 1.40 | 5.31 |
| 500 | Li–Na | 3.93 | 2.5 | 4.75 | 1.38 | 5.25 |
| 575 | Li–Na | 3.88 | 2.3 | 4.85 | 1.40 | 5.33 |
| 300 | Li–Cl | 2.48 | 5.7 | 3.70 | 5.99 | 3.56 |
| 375 | Li–Cl | 2.48 | 5.3 | 3.75 | 6.00 | 3.56 |
| 450 | Li–Cl | 2.48 | 4.9 | 3.70 | 5.98 | 3.55 |
| 500 | Li–Cl | 2.48 | 4.6 | 3.75 | 5.98 | 3.55 |
| 575 | Li–Cl | 2.43 | 4.5 | 3.75 | 5.97 | 3.55 |
| 300 | Li–K | 4.03 | 2.2 | 4.90 | 0.42 | 4.00 |
| 375 | Li–K | 4.08 | 2.0 | 4.85 | 0.42 | 3.98 |
| 450 | Li–K | 4.08 | 1.9 | 4.95 | 0.42 | 4.02 |
| 500 | Li–K | 4.03 | 1.8 | 4.95 | 0.42 | 3.98 |
| 575 | Li–K | 4.23 | 1.7 | 5.00 | 0.42 | 4.01 |
| 300 | Li–Cu | 3.62 | 2.6 | 4.60 | 0.98 | 4.67 |
| 375 | Li–Cu | 3.58 | 2.1 | 4.65 | 0.99 | 4.69 |
| 450 | Li–Cu | 3.62 | 2.1 | 4.70 | 1.00 | 4.73 |
| 500 | Li–Cu | 3.73 | 1.9 | 4.60 | 0.95 | 4.51 |
| 575 | Li–Cu | 3.68 | 1.7 | 4.60 | 0.93 | 4.42 |
| 300 | Li–Ag | 3.73 | 2.5 | 4.65 | 0.47 | 4.43 |
| 375 | Li–Ag | 3.73 | 2.0 | 4.85 | 0.48 | 4.55 |
| 450 | Li–Ag | 3.73 | 2.1 | 4.80 | 0.47 | 4.48 |
| 500 | Li–Ag | 4.03 | 1.8 | 4.95 | 0.49 | 4.61 |
| 575 | Li–Ag | 3.83 | 1.7 | 4.90 | 0.48 | 4.52 |
| 300 | Na–Na | 3.88 | 4.6 | 4.75 | 1.60 | 1.60 |
| 375 | Na–Na | 3.93 | 4.2 | 4.75 | 1.60 | 1.60 |
| 450 | Na–Na | 3.78 | 3.8 | 4.75 | 1.60 | 1.60 |
| 500 | Na–Na | 3.93 | 3.8 | 4.80 | 1.60 | 1.60 |
| 575 | Na–Na | 3.93 | 3.2 | 4.85 | 1.61 | 1.61 |
| 300 | Na–Cl | 2.73 | 6.1 | 3.65 | 6.00 | 0.94 |
| 375 | Na–Cl | 2.73 | 5.7 | 3.80 | 6.01 | 0.94 |
| 450 | Na–Cl | 2.73 | 5.2 | 3.85 | 6.03 | 0.94 |
| 500 | Na–Cl | 2.68 | 4.8 | 3.75 | 5.98 | 0.93 |
| 575 | Na–Cl | 2.73 | 4.4 | 3.90 | 6.07 | 0.95 |
| 300 | Na–K | 3.78 | 9.4 | 4.80 | 1.60 | 4.00 |
| 375 | Na–K | 3.88 | 9.2 | 5.10 | 1.60 | 4.00 |
| 450 | Na–K | 3.88 | 8.4 | 5.05 | 1.60 | 4.00 |
| 500 | Na–K | 3.88 | 8.8 | 5.20 | 1.60 | 4.00 |
| 575 | Na–K | 3.98 | 7.5 | 5.20 | 1.60 | 4.00 |
| 300 | Na–Cu | 3.68 | 5.4 | 5.30 | 2.80 | 3.50 |
| 375 | Na–Cu | 3.68 | 5.6 | 5.25 | 2.80 | 3.50 |
| 450 | Na–Cu | 3.73 | 4.9 | 5.40 | 2.81 | 3.51 |
| 500 | Na–Cu | 3.58 | 5.2 | 5.50 | 2.82 | 3.52 |
| 575 | Na–Cu | 3.68 | 4.5 | 5.55 | 2.85 | 3.56 |
| 300 | Na–Ag | 4.28 | 2.4 | 4.85 | 0.61 | 1.52 |
| 375 | Na–Ag | 4.28 | 2.3 | 4.80 | 0.59 | 1.47 |
| 450 | Na–Ag | 4.17 | 2.4 | 4.90 | 0.63 | 1.59 |
| 500 | Na–Ag | 4.28 | 2.2 | 4.80 | 0.57 | 1.42 |
| 300 | Cl–Cl | 3.68 | 4.8 | 4.75 | 12.02 | 12.02 |
| 375 | Cl–Cl | 3.68 | 4.4 | 4.75 | 12.01 | 12.01 |
| 450 | Cl–Cl | 3.68 | 4.2 | 4.70 | 11.87 | 11.87 |
| 500 | Cl–Cl | 3.73 | 3.7 | 4.75 | 11.93 | 11.93 |
| 575 | Cl–Cl | 3.73 | 3.6 | 4.75 | 11.88 | 11.88 |
| 300 | Cl–K | 3.03 | 6.0 | 3.60 | 0.39 | 6.26 |
| 375 | Cl–K | 2.98 | 5.3 | 3.80 | 0.41 | 6.63 |
| 450 | Cl–K | 3.03 | 4.7 | 3.85 | 0.42 | 6.67 |
| 500 | Cl–K | 3.03 | 4.2 | 4.05 | 0.45 | 7.13 |
| 575 | Cl–K | 3.08 | 4.2 | 3.95 | 0.43 | 6.83 |
| 300 | Cl–Cu | 2.27 | 5.9 | 3.85 | 0.72 | 5.74 |
| 375 | Cl–Cu | 2.27 | 5.5 | 3.70 | 0.67 | 5.36 |
| 450 | Cl–Cu | 2.27 | 5.3 | 4.00 | 0.76 | 6.10 |
| 500 | Cl–Cu | 2.23 | 5.0 | 3.65 | 0.63 | 5.08 |
| 575 | Cl–Cu | 2.27 | 5.0 | 3.40 | 0.56 | 4.50 |
| 300 | Cl–Ag | 2.62 | 5.8 | 3.80 | 0.38 | 6.10 |
| 375 | Cl–Ag | 2.68 | 4.9 | 3.95 | 0.40 | 6.33 |
| 450 | Cl–Ag | 2.62 | 4.9 | 3.80 | 0.38 | 6.02 |
| 500 | Cl–Ag | 2.62 | 4.7 | 3.95 | 0.39 | 6.32 |
| 575 | Cl–Ag | 2.68 | 4.2 | 4.05 | 0.40 | 6.44 |
| 300 | K–Cu | 3.78 | 4.9 | 4.75 | 2.01 | 1.00 |
| 375 | K–Cu | 3.93 | 4.2 | 4.80 | 2.03 | 1.01 |
| 450 | K–Cu | 3.78 | 3.9 | 4.80 | 2.02 | 1.01 |
| 500 | K–Cu | 3.68 | 3.8 | 4.75 | 1.96 | 0.98 |
| 575 | K–Cu | 3.78 | 3.5 | 4.80 | 1.97 | 0.98 |
| 300 | K–Ag | 3.88 | 14.2 | 5.30 | 2.00 | 2.00 |
| 375 | K–Ag | 3.73 | 9.8 | 5.25 | 2.00 | 2.00 |
| 450 | K–Ag | 3.93 | 9.5 | 5.00 | 1.99 | 1.99 |
| 500 | K–Ag | 3.83 | 9.2 | 5.40 | 2.01 | 2.01 |
| 575 | K–Ag | 3.83 | 8.5 | 5.30 | 2.02 | 2.02 |
| 300 | Cu–Cu | 3.88 | 1.9 | 4.60 | 0.85 | 0.85 |
| 375 | Cu–Cu | 3.73 | 2.0 | 4.55 | 0.84 | 0.84 |
| 450 | Cu–Cu | 4.03 | 1.5 | 4.60 | 0.88 | 0.88 |
| 500 | Cu–Cu | 4.08 | 1.5 | 4.55 | 0.76 | 0.76 |
| 300 | Cu–Ag | 3.93 | 6.3 | 5.35 | 1.50 | 3.01 |
| 375 | Cu–Ag | 3.88 | 5.8 | 5.20 | 1.49 | 2.99 |
| 450 | Cu–Ag | 3.88 | 6.1 | 5.35 | 1.50 | 3.01 |
| 500 | Cu–Ag | 3.98 | 4.5 | 5.50 | 1.51 | 3.03 |
| 575 | Cu–Ag | 4.03 | 4.1 | 5.30 | 1.48 | 2.96 |
| 300 | Ag–Ag | 3.73 | 6.1 | 5.15 | 1.00 | 1.00 |
| 375 | Ag–Ag | 3.73 | 4.7 | 5.00 | 0.99 | 0.99 |
| 450 | Ag–Ag | 3.73 | 4.7 | 4.95 | 0.99 | 0.99 |

#### Vibrational spectra

Each element's spectrum is the power of the Fourier transform of its velocities, in overlapping windows of 4 ps, with the frequencies corrected for the time step. For comparison the 768 harmonic modes of the same box were found at 0 K by finite displacements, up to 11.6 THz, and none is imaginary beyond 0.3i THz. The difference between the two is from expansion and anharmonic motion.

The spectrum of Li in 1/THz, smoothed by a Gaussian of σ = 0.15 THz, up to 13.4 THz and without the empty rows:

| THz | Harmonic | 300 K | 375 K | 450 K | 500 K | 575 K |
| --- | --- | --- | --- | --- | --- | --- |
| 0.12 | 0.002 | 0.000 | 0.000 | 0.000 | 0.000 | 0.001 |
| 0.38 | 0.001 | 0.001 | 0.001 | 0.001 | 0.001 | 0.002 |
| 0.62 | 0.001 | 0.002 | 0.002 | 0.003 | 0.003 | 0.004 |
| 0.88 | 0.002 | 0.004 | 0.005 | 0.005 | 0.006 | 0.008 |
| 1.12 | 0.004 | 0.007 | 0.008 | 0.008 | 0.010 | 0.011 |
| 1.38 | 0.005 | 0.009 | 0.010 | 0.012 | 0.013 | 0.015 |
| 1.62 | 0.007 | 0.012 | 0.014 | 0.016 | 0.017 | 0.019 |
| 1.88 | 0.010 | 0.016 | 0.019 | 0.019 | 0.022 | 0.023 |
| 2.12 | 0.011 | 0.019 | 0.023 | 0.023 | 0.026 | 0.028 |
| 2.38 | 0.016 | 0.023 | 0.027 | 0.027 | 0.030 | 0.033 |
| 2.62 | 0.021 | 0.027 | 0.031 | 0.032 | 0.035 | 0.039 |
| 2.88 | 0.024 | 0.031 | 0.036 | 0.037 | 0.041 | 0.045 |
| 3.12 | 0.026 | 0.035 | 0.041 | 0.044 | 0.047 | 0.052 |
| 3.38 | 0.031 | 0.042 | 0.046 | 0.051 | 0.054 | 0.060 |
| 3.62 | 0.037 | 0.052 | 0.056 | 0.060 | 0.066 | 0.068 |
| 3.88 | 0.048 | 0.063 | 0.067 | 0.072 | 0.079 | 0.079 |
| 4.12 | 0.061 | 0.074 | 0.080 | 0.084 | 0.091 | 0.091 |
| 4.38 | 0.079 | 0.086 | 0.095 | 0.098 | 0.103 | 0.103 |
| 4.62 | 0.115 | 0.107 | 0.115 | 0.115 | 0.115 | 0.115 |
| 4.88 | 0.151 | 0.135 | 0.138 | 0.133 | 0.127 | 0.126 |
| 5.12 | 0.178 | 0.159 | 0.158 | 0.149 | 0.139 | 0.136 |
| 5.38 | 0.212 | 0.176 | 0.170 | 0.162 | 0.149 | 0.141 |
| 5.62 | 0.230 | 0.184 | 0.174 | 0.168 | 0.156 | 0.144 |
| 5.88 | 0.215 | 0.183 | 0.172 | 0.165 | 0.156 | 0.145 |
| 6.12 | 0.194 | 0.180 | 0.167 | 0.160 | 0.153 | 0.141 |
| 6.38 | 0.210 | 0.173 | 0.162 | 0.155 | 0.149 | 0.138 |
| 6.62 | 0.201 | 0.160 | 0.155 | 0.148 | 0.141 | 0.134 |
| 6.88 | 0.171 | 0.146 | 0.142 | 0.138 | 0.133 | 0.129 |
| 7.12 | 0.150 | 0.135 | 0.126 | 0.127 | 0.125 | 0.124 |
| 7.38 | 0.129 | 0.129 | 0.117 | 0.117 | 0.119 | 0.118 |
| 7.62 | 0.102 | 0.121 | 0.114 | 0.110 | 0.114 | 0.115 |
| 7.88 | 0.084 | 0.110 | 0.109 | 0.106 | 0.106 | 0.112 |
| 8.12 | 0.094 | 0.099 | 0.103 | 0.103 | 0.101 | 0.107 |
| 8.38 | 0.105 | 0.093 | 0.098 | 0.099 | 0.100 | 0.102 |
| 8.62 | 0.107 | 0.094 | 0.091 | 0.095 | 0.096 | 0.097 |
| 8.88 | 0.094 | 0.094 | 0.087 | 0.093 | 0.092 | 0.091 |
| 9.12 | 0.088 | 0.090 | 0.088 | 0.090 | 0.089 | 0.087 |
| 9.38 | 0.074 | 0.084 | 0.090 | 0.088 | 0.086 | 0.085 |
| 9.62 | 0.084 | 0.081 | 0.087 | 0.084 | 0.084 | 0.082 |
| 9.88 | 0.091 | 0.081 | 0.083 | 0.081 | 0.083 | 0.080 |
| 10.12 | 0.076 | 0.081 | 0.078 | 0.080 | 0.079 | 0.079 |
| 10.38 | 0.095 | 0.080 | 0.076 | 0.079 | 0.075 | 0.078 |
| 10.62 | 0.074 | 0.077 | 0.076 | 0.078 | 0.072 | 0.074 |
| 10.88 | 0.088 | 0.071 | 0.071 | 0.072 | 0.066 | 0.066 |
| 11.12 | 0.101 | 0.064 | 0.064 | 0.064 | 0.060 | 0.059 |
| 11.38 | 0.062 | 0.056 | 0.056 | 0.055 | 0.054 | 0.053 |
| 11.62 | 0.034 | 0.046 | 0.044 | 0.044 | 0.047 | 0.046 |
| 11.88 | 0.004 | 0.036 | 0.034 | 0.035 | 0.039 | 0.040 |
| 12.12 | 0.000 | 0.027 | 0.028 | 0.028 | 0.032 | 0.033 |
| 12.38 | 0.000 | 0.021 | 0.024 | 0.023 | 0.025 | 0.028 |
| 12.62 | 0.000 | 0.017 | 0.019 | 0.019 | 0.020 | 0.023 |
| 12.88 | 0.000 | 0.013 | 0.014 | 0.015 | 0.017 | 0.020 |
| 13.12 | 0.000 | 0.011 | 0.012 | 0.013 | 0.016 | 0.016 |
| 13.38 | 0.000 | 0.009 | 0.010 | 0.012 | 0.014 | 0.014 |

The spectrum of Na in 1/THz, smoothed by a Gaussian of σ = 0.15 THz, up to 13.4 THz and without the empty rows:

| THz | Harmonic | 300 K | 375 K | 450 K | 500 K | 575 K |
| --- | --- | --- | --- | --- | --- | --- |
| 0.12 | 0.006 | 0.000 | 0.001 | 0.001 | 0.001 | 0.001 |
| 0.38 | 0.002 | 0.002 | 0.002 | 0.002 | 0.003 | 0.005 |
| 0.62 | 0.003 | 0.005 | 0.008 | 0.008 | 0.010 | 0.013 |
| 0.88 | 0.009 | 0.014 | 0.020 | 0.018 | 0.022 | 0.026 |
| 1.12 | 0.020 | 0.028 | 0.032 | 0.030 | 0.037 | 0.042 |
| 1.38 | 0.032 | 0.039 | 0.042 | 0.043 | 0.050 | 0.055 |
| 1.62 | 0.046 | 0.050 | 0.054 | 0.058 | 0.065 | 0.068 |
| 1.88 | 0.056 | 0.063 | 0.067 | 0.072 | 0.085 | 0.084 |
| 2.12 | 0.060 | 0.077 | 0.084 | 0.085 | 0.107 | 0.105 |
| 2.38 | 0.069 | 0.095 | 0.111 | 0.108 | 0.130 | 0.130 |
| 2.62 | 0.099 | 0.116 | 0.146 | 0.141 | 0.151 | 0.158 |
| 2.88 | 0.130 | 0.135 | 0.171 | 0.176 | 0.172 | 0.178 |
| 3.12 | 0.145 | 0.152 | 0.172 | 0.199 | 0.191 | 0.191 |
| 3.38 | 0.190 | 0.173 | 0.173 | 0.194 | 0.203 | 0.194 |
| 3.62 | 0.220 | 0.197 | 0.191 | 0.190 | 0.201 | 0.195 |
| 3.88 | 0.204 | 0.222 | 0.212 | 0.208 | 0.200 | 0.202 |
| 4.12 | 0.216 | 0.243 | 0.217 | 0.218 | 0.209 | 0.205 |
| 4.38 | 0.229 | 0.239 | 0.209 | 0.217 | 0.211 | 0.200 |
| 4.62 | 0.209 | 0.218 | 0.212 | 0.216 | 0.200 | 0.197 |
| 4.88 | 0.210 | 0.202 | 0.208 | 0.204 | 0.186 | 0.189 |
| 5.12 | 0.208 | 0.190 | 0.187 | 0.184 | 0.172 | 0.175 |
| 5.38 | 0.196 | 0.173 | 0.166 | 0.168 | 0.153 | 0.163 |
| 5.62 | 0.173 | 0.158 | 0.145 | 0.158 | 0.136 | 0.152 |
| 5.88 | 0.148 | 0.157 | 0.133 | 0.142 | 0.129 | 0.138 |
| 6.12 | 0.132 | 0.148 | 0.126 | 0.121 | 0.119 | 0.122 |
| 6.38 | 0.136 | 0.121 | 0.118 | 0.102 | 0.104 | 0.109 |
| 6.62 | 0.144 | 0.100 | 0.102 | 0.087 | 0.097 | 0.097 |
| 6.88 | 0.112 | 0.084 | 0.085 | 0.080 | 0.094 | 0.086 |
| 7.12 | 0.083 | 0.075 | 0.077 | 0.081 | 0.087 | 0.077 |
| 7.38 | 0.074 | 0.076 | 0.076 | 0.082 | 0.079 | 0.068 |
| 7.62 | 0.058 | 0.078 | 0.082 | 0.078 | 0.068 | 0.057 |
| 7.88 | 0.042 | 0.077 | 0.079 | 0.065 | 0.052 | 0.048 |
| 8.12 | 0.054 | 0.069 | 0.061 | 0.048 | 0.041 | 0.039 |
| 8.38 | 0.051 | 0.046 | 0.042 | 0.035 | 0.035 | 0.031 |
| 8.62 | 0.053 | 0.030 | 0.030 | 0.027 | 0.028 | 0.027 |
| 8.88 | 0.070 | 0.023 | 0.023 | 0.021 | 0.024 | 0.023 |
| 9.12 | 0.041 | 0.019 | 0.020 | 0.017 | 0.021 | 0.020 |
| 9.38 | 0.015 | 0.016 | 0.017 | 0.015 | 0.017 | 0.017 |
| 9.62 | 0.016 | 0.013 | 0.014 | 0.012 | 0.015 | 0.015 |
| 9.88 | 0.010 | 0.011 | 0.012 | 0.011 | 0.013 | 0.012 |
| 10.12 | 0.005 | 0.009 | 0.010 | 0.010 | 0.011 | 0.011 |
| 10.38 | 0.005 | 0.008 | 0.009 | 0.009 | 0.009 | 0.010 |
| 10.62 | 0.003 | 0.007 | 0.008 | 0.008 | 0.008 | 0.008 |
| 10.88 | 0.004 | 0.006 | 0.007 | 0.007 | 0.007 | 0.007 |
| 11.12 | 0.005 | 0.005 | 0.006 | 0.006 | 0.006 | 0.006 |
| 11.38 | 0.002 | 0.004 | 0.005 | 0.005 | 0.005 | 0.005 |
| 11.62 | 0.001 | 0.003 | 0.004 | 0.004 | 0.004 | 0.004 |
| 11.88 | 0.000 | 0.003 | 0.003 | 0.003 | 0.004 | 0.004 |
| 12.12 | 0.000 | 0.002 | 0.003 | 0.003 | 0.003 | 0.003 |
| 12.38 | 0.000 | 0.002 | 0.002 | 0.002 | 0.003 | 0.003 |
| 12.62 | 0.000 | 0.002 | 0.002 | 0.002 | 0.002 | 0.003 |
| 12.88 | 0.000 | 0.001 | 0.002 | 0.002 | 0.002 | 0.002 |
| 13.12 | 0.000 | 0.001 | 0.001 | 0.001 | 0.002 | 0.002 |
| 13.38 | 0.000 | 0.001 | 0.001 | 0.001 | 0.001 | 0.002 |

The spectrum of Cl in 1/THz, smoothed by a Gaussian of σ = 0.15 THz, up to 13.4 THz and without the empty rows:

| THz | Harmonic | 300 K | 375 K | 450 K | 500 K | 575 K |
| --- | --- | --- | --- | --- | --- | --- |
| 0.12 | 0.010 | 0.001 | 0.001 | 0.001 | 0.001 | 0.002 |
| 0.38 | 0.003 | 0.003 | 0.004 | 0.004 | 0.005 | 0.007 |
| 0.62 | 0.005 | 0.008 | 0.012 | 0.012 | 0.016 | 0.021 |
| 0.88 | 0.013 | 0.022 | 0.029 | 0.028 | 0.035 | 0.042 |
| 1.12 | 0.030 | 0.042 | 0.047 | 0.049 | 0.057 | 0.067 |
| 1.38 | 0.048 | 0.061 | 0.065 | 0.072 | 0.078 | 0.090 |
| 1.62 | 0.063 | 0.082 | 0.091 | 0.097 | 0.101 | 0.113 |
| 1.88 | 0.082 | 0.109 | 0.121 | 0.123 | 0.128 | 0.138 |
| 2.12 | 0.096 | 0.132 | 0.150 | 0.149 | 0.156 | 0.161 |
| 2.38 | 0.128 | 0.155 | 0.176 | 0.173 | 0.180 | 0.180 |
| 2.62 | 0.161 | 0.181 | 0.195 | 0.195 | 0.197 | 0.197 |
| 2.88 | 0.180 | 0.196 | 0.209 | 0.209 | 0.210 | 0.210 |
| 3.12 | 0.189 | 0.207 | 0.213 | 0.217 | 0.217 | 0.216 |
| 3.38 | 0.215 | 0.217 | 0.211 | 0.221 | 0.217 | 0.218 |
| 3.62 | 0.234 | 0.226 | 0.215 | 0.226 | 0.213 | 0.212 |
| 3.88 | 0.227 | 0.226 | 0.212 | 0.218 | 0.207 | 0.201 |
| 4.12 | 0.224 | 0.218 | 0.198 | 0.202 | 0.199 | 0.193 |
| 4.38 | 0.221 | 0.203 | 0.187 | 0.194 | 0.189 | 0.186 |
| 4.62 | 0.201 | 0.184 | 0.186 | 0.186 | 0.179 | 0.176 |
| 4.88 | 0.190 | 0.176 | 0.183 | 0.177 | 0.174 | 0.167 |
| 5.12 | 0.202 | 0.177 | 0.177 | 0.169 | 0.168 | 0.157 |
| 5.38 | 0.205 | 0.169 | 0.162 | 0.156 | 0.150 | 0.136 |
| 5.62 | 0.184 | 0.148 | 0.135 | 0.136 | 0.130 | 0.114 |
| 5.88 | 0.128 | 0.126 | 0.114 | 0.114 | 0.111 | 0.102 |
| 6.12 | 0.100 | 0.107 | 0.099 | 0.094 | 0.091 | 0.090 |
| 6.38 | 0.101 | 0.090 | 0.085 | 0.078 | 0.075 | 0.078 |
| 6.62 | 0.105 | 0.078 | 0.071 | 0.068 | 0.066 | 0.068 |
| 6.88 | 0.085 | 0.070 | 0.062 | 0.060 | 0.059 | 0.060 |
| 7.12 | 0.065 | 0.061 | 0.052 | 0.052 | 0.052 | 0.052 |
| 7.38 | 0.061 | 0.051 | 0.045 | 0.044 | 0.045 | 0.045 |
| 7.62 | 0.043 | 0.041 | 0.041 | 0.038 | 0.039 | 0.039 |
| 7.88 | 0.027 | 0.036 | 0.037 | 0.032 | 0.033 | 0.034 |
| 8.12 | 0.035 | 0.031 | 0.032 | 0.027 | 0.027 | 0.027 |
| 8.38 | 0.030 | 0.024 | 0.025 | 0.022 | 0.023 | 0.023 |
| 8.62 | 0.028 | 0.019 | 0.020 | 0.019 | 0.020 | 0.020 |
| 8.88 | 0.018 | 0.015 | 0.016 | 0.016 | 0.017 | 0.018 |
| 9.12 | 0.009 | 0.013 | 0.014 | 0.014 | 0.015 | 0.016 |
| 9.38 | 0.006 | 0.011 | 0.013 | 0.012 | 0.013 | 0.013 |
| 9.62 | 0.007 | 0.010 | 0.011 | 0.011 | 0.011 | 0.011 |
| 9.88 | 0.006 | 0.009 | 0.010 | 0.009 | 0.010 | 0.010 |
| 10.12 | 0.004 | 0.008 | 0.008 | 0.008 | 0.009 | 0.009 |
| 10.38 | 0.005 | 0.007 | 0.007 | 0.008 | 0.008 | 0.008 |
| 10.62 | 0.004 | 0.006 | 0.007 | 0.007 | 0.007 | 0.007 |
| 10.88 | 0.005 | 0.005 | 0.006 | 0.006 | 0.006 | 0.006 |
| 11.12 | 0.005 | 0.005 | 0.005 | 0.005 | 0.005 | 0.006 |
| 11.38 | 0.003 | 0.004 | 0.005 | 0.005 | 0.005 | 0.005 |
| 11.62 | 0.001 | 0.004 | 0.004 | 0.004 | 0.004 | 0.004 |
| 11.88 | 0.000 | 0.003 | 0.003 | 0.003 | 0.004 | 0.004 |
| 12.12 | 0.000 | 0.002 | 0.003 | 0.003 | 0.003 | 0.003 |
| 12.38 | 0.000 | 0.002 | 0.002 | 0.002 | 0.003 | 0.003 |
| 12.62 | 0.000 | 0.002 | 0.002 | 0.002 | 0.002 | 0.003 |
| 12.88 | 0.000 | 0.001 | 0.002 | 0.002 | 0.002 | 0.002 |
| 13.12 | 0.000 | 0.001 | 0.001 | 0.002 | 0.002 | 0.002 |
| 13.38 | 0.000 | 0.001 | 0.001 | 0.001 | 0.002 | 0.002 |

The spectrum of K in 1/THz, smoothed by a Gaussian of σ = 0.15 THz, up to 13.4 THz and without the empty rows:

| THz | Harmonic | 300 K | 375 K | 450 K | 500 K | 575 K |
| --- | --- | --- | --- | --- | --- | --- |
| 0.12 | 0.011 | 0.001 | 0.001 | 0.001 | 0.002 | 0.003 |
| 0.38 | 0.004 | 0.004 | 0.007 | 0.007 | 0.010 | 0.013 |
| 0.62 | 0.008 | 0.015 | 0.022 | 0.022 | 0.029 | 0.039 |
| 0.88 | 0.026 | 0.046 | 0.048 | 0.054 | 0.061 | 0.084 |
| 1.12 | 0.066 | 0.094 | 0.075 | 0.090 | 0.100 | 0.117 |
| 1.38 | 0.126 | 0.129 | 0.103 | 0.119 | 0.130 | 0.133 |
| 1.62 | 0.137 | 0.134 | 0.135 | 0.147 | 0.155 | 0.159 |
| 1.88 | 0.125 | 0.134 | 0.153 | 0.171 | 0.176 | 0.175 |
| 2.12 | 0.120 | 0.152 | 0.178 | 0.175 | 0.190 | 0.190 |
| 2.38 | 0.156 | 0.184 | 0.205 | 0.183 | 0.200 | 0.215 |
| 2.62 | 0.219 | 0.213 | 0.211 | 0.209 | 0.216 | 0.232 |
| 2.88 | 0.195 | 0.211 | 0.233 | 0.232 | 0.230 | 0.244 |
| 3.12 | 0.190 | 0.222 | 0.264 | 0.231 | 0.248 | 0.244 |
| 3.38 | 0.203 | 0.271 | 0.269 | 0.232 | 0.252 | 0.244 |
| 3.62 | 0.225 | 0.282 | 0.245 | 0.254 | 0.242 | 0.237 |
| 3.88 | 0.240 | 0.245 | 0.215 | 0.248 | 0.232 | 0.207 |
| 4.12 | 0.240 | 0.213 | 0.201 | 0.207 | 0.209 | 0.183 |
| 4.38 | 0.270 | 0.183 | 0.189 | 0.172 | 0.190 | 0.179 |
| 4.62 | 0.214 | 0.157 | 0.166 | 0.163 | 0.173 | 0.172 |
| 4.88 | 0.184 | 0.142 | 0.150 | 0.161 | 0.152 | 0.150 |
| 5.12 | 0.156 | 0.131 | 0.147 | 0.147 | 0.137 | 0.126 |
| 5.38 | 0.128 | 0.131 | 0.140 | 0.137 | 0.121 | 0.109 |
| 5.62 | 0.131 | 0.132 | 0.120 | 0.122 | 0.104 | 0.096 |
| 5.88 | 0.131 | 0.124 | 0.105 | 0.100 | 0.086 | 0.082 |
| 6.12 | 0.125 | 0.107 | 0.094 | 0.086 | 0.065 | 0.068 |
| 6.38 | 0.102 | 0.083 | 0.074 | 0.069 | 0.051 | 0.056 |
| 6.62 | 0.066 | 0.058 | 0.051 | 0.051 | 0.042 | 0.043 |
| 6.88 | 0.053 | 0.039 | 0.035 | 0.036 | 0.032 | 0.033 |
| 7.12 | 0.041 | 0.029 | 0.027 | 0.028 | 0.025 | 0.025 |
| 7.38 | 0.032 | 0.024 | 0.022 | 0.023 | 0.021 | 0.019 |
| 7.62 | 0.017 | 0.018 | 0.017 | 0.018 | 0.018 | 0.017 |
| 7.88 | 0.009 | 0.014 | 0.014 | 0.014 | 0.014 | 0.015 |
| 8.12 | 0.008 | 0.011 | 0.012 | 0.012 | 0.012 | 0.013 |
| 8.38 | 0.006 | 0.010 | 0.009 | 0.011 | 0.010 | 0.011 |
| 8.62 | 0.006 | 0.009 | 0.008 | 0.009 | 0.009 | 0.009 |
| 8.88 | 0.004 | 0.007 | 0.007 | 0.008 | 0.007 | 0.008 |
| 9.12 | 0.003 | 0.006 | 0.006 | 0.007 | 0.006 | 0.007 |
| 9.38 | 0.003 | 0.005 | 0.005 | 0.006 | 0.006 | 0.006 |
| 9.62 | 0.003 | 0.004 | 0.005 | 0.005 | 0.005 | 0.005 |
| 9.88 | 0.003 | 0.004 | 0.004 | 0.004 | 0.004 | 0.004 |
| 10.12 | 0.002 | 0.003 | 0.003 | 0.004 | 0.004 | 0.003 |
| 10.38 | 0.001 | 0.003 | 0.003 | 0.003 | 0.003 | 0.003 |
| 10.62 | 0.001 | 0.002 | 0.002 | 0.003 | 0.003 | 0.002 |
| 10.88 | 0.001 | 0.002 | 0.002 | 0.002 | 0.002 | 0.002 |
| 11.12 | 0.001 | 0.002 | 0.002 | 0.002 | 0.002 | 0.002 |
| 11.38 | 0.001 | 0.001 | 0.002 | 0.002 | 0.001 | 0.002 |
| 11.62 | 0.000 | 0.001 | 0.001 | 0.001 | 0.001 | 0.001 |
| 11.88 | 0.000 | 0.001 | 0.001 | 0.001 | 0.001 | 0.001 |
| 12.12 | 0.000 | 0.001 | 0.001 | 0.001 | 0.001 | 0.001 |
| 12.38 | 0.000 | 0.000 | 0.001 | 0.001 | 0.001 | 0.001 |
| 12.62 | 0.000 | 0.000 | 0.000 | 0.000 | 0.001 | 0.001 |
| 12.88 | 0.000 | 0.000 | 0.000 | 0.000 | 0.000 | 0.001 |

The spectrum of Cu in 1/THz, smoothed by a Gaussian of σ = 0.15 THz, up to 13.4 THz and without the empty rows:

| THz | Harmonic | 300 K | 375 K | 450 K | 500 K | 575 K |
| --- | --- | --- | --- | --- | --- | --- |
| 0.12 | 0.028 | 0.029 | 0.028 | 0.033 | 0.030 | 0.049 |
| 0.38 | 0.110 | 0.092 | 0.086 | 0.102 | 0.104 | 0.135 |
| 0.62 | 0.220 | 0.206 | 0.206 | 0.226 | 0.233 | 0.289 |
| 0.88 | 0.351 | 0.370 | 0.395 | 0.377 | 0.399 | 0.444 |
| 1.12 | 0.309 | 0.492 | 0.525 | 0.497 | 0.513 | 0.500 |
| 1.38 | 0.400 | 0.484 | 0.504 | 0.503 | 0.518 | 0.451 |
| 1.62 | 0.570 | 0.420 | 0.419 | 0.424 | 0.435 | 0.372 |
| 1.88 | 0.482 | 0.343 | 0.323 | 0.339 | 0.315 | 0.287 |
| 2.12 | 0.276 | 0.255 | 0.247 | 0.245 | 0.222 | 0.206 |
| 2.38 | 0.184 | 0.178 | 0.182 | 0.164 | 0.153 | 0.145 |
| 2.62 | 0.123 | 0.118 | 0.117 | 0.112 | 0.103 | 0.104 |
| 2.88 | 0.075 | 0.077 | 0.076 | 0.079 | 0.073 | 0.079 |
| 3.12 | 0.050 | 0.056 | 0.055 | 0.060 | 0.057 | 0.064 |
| 3.38 | 0.041 | 0.047 | 0.045 | 0.050 | 0.049 | 0.055 |
| 3.62 | 0.035 | 0.043 | 0.039 | 0.047 | 0.043 | 0.047 |
| 3.88 | 0.029 | 0.040 | 0.033 | 0.042 | 0.037 | 0.039 |
| 4.12 | 0.034 | 0.034 | 0.029 | 0.033 | 0.031 | 0.034 |
| 4.38 | 0.034 | 0.028 | 0.026 | 0.028 | 0.027 | 0.030 |
| 4.62 | 0.026 | 0.025 | 0.022 | 0.025 | 0.024 | 0.027 |
| 4.88 | 0.020 | 0.023 | 0.020 | 0.022 | 0.022 | 0.025 |
| 5.12 | 0.016 | 0.021 | 0.019 | 0.020 | 0.021 | 0.025 |
| 5.38 | 0.014 | 0.020 | 0.018 | 0.020 | 0.022 | 0.024 |
| 5.62 | 0.012 | 0.018 | 0.017 | 0.021 | 0.022 | 0.023 |
| 5.88 | 0.009 | 0.018 | 0.017 | 0.021 | 0.022 | 0.023 |
| 6.12 | 0.009 | 0.018 | 0.018 | 0.021 | 0.022 | 0.024 |
| 6.38 | 0.014 | 0.020 | 0.019 | 0.022 | 0.023 | 0.027 |
| 6.62 | 0.016 | 0.022 | 0.022 | 0.024 | 0.025 | 0.030 |
| 6.88 | 0.013 | 0.024 | 0.026 | 0.028 | 0.028 | 0.032 |
| 7.12 | 0.014 | 0.032 | 0.030 | 0.032 | 0.032 | 0.034 |
| 7.38 | 0.019 | 0.043 | 0.035 | 0.034 | 0.034 | 0.035 |
| 7.62 | 0.043 | 0.051 | 0.043 | 0.037 | 0.037 | 0.036 |
| 7.88 | 0.060 | 0.054 | 0.052 | 0.039 | 0.039 | 0.034 |
| 8.12 | 0.115 | 0.053 | 0.052 | 0.037 | 0.038 | 0.031 |
| 8.38 | 0.096 | 0.047 | 0.045 | 0.036 | 0.034 | 0.030 |
| 8.62 | 0.078 | 0.037 | 0.035 | 0.034 | 0.029 | 0.027 |
| 8.88 | 0.028 | 0.028 | 0.026 | 0.026 | 0.024 | 0.025 |
| 9.12 | 0.009 | 0.023 | 0.022 | 0.019 | 0.022 | 0.023 |
| 9.38 | 0.007 | 0.020 | 0.021 | 0.016 | 0.020 | 0.018 |
| 9.62 | 0.005 | 0.016 | 0.018 | 0.014 | 0.017 | 0.014 |
| 9.88 | 0.003 | 0.012 | 0.013 | 0.012 | 0.014 | 0.012 |
| 10.12 | 0.002 | 0.009 | 0.010 | 0.010 | 0.012 | 0.011 |
| 10.38 | 0.002 | 0.007 | 0.008 | 0.008 | 0.010 | 0.009 |
| 10.62 | 0.001 | 0.006 | 0.007 | 0.007 | 0.008 | 0.007 |
| 10.88 | 0.001 | 0.004 | 0.005 | 0.005 | 0.006 | 0.006 |
| 11.12 | 0.001 | 0.004 | 0.004 | 0.004 | 0.005 | 0.005 |
| 11.38 | 0.001 | 0.003 | 0.004 | 0.003 | 0.004 | 0.004 |
| 11.62 | 0.000 | 0.003 | 0.003 | 0.003 | 0.003 | 0.004 |
| 11.88 | 0.000 | 0.002 | 0.002 | 0.003 | 0.003 | 0.003 |
| 12.12 | 0.000 | 0.002 | 0.002 | 0.002 | 0.003 | 0.003 |
| 12.38 | 0.000 | 0.001 | 0.002 | 0.002 | 0.002 | 0.002 |
| 12.62 | 0.000 | 0.001 | 0.002 | 0.002 | 0.002 | 0.002 |
| 12.88 | 0.000 | 0.001 | 0.001 | 0.001 | 0.002 | 0.002 |
| 13.12 | 0.000 | 0.001 | 0.001 | 0.001 | 0.001 | 0.001 |
| 13.38 | 0.000 | 0.001 | 0.001 | 0.001 | 0.001 | 0.001 |

The spectrum of Ag in 1/THz, smoothed by a Gaussian of σ = 0.15 THz, up to 13.4 THz and without the empty rows:

| THz | Harmonic | 300 K | 375 K | 450 K | 500 K | 575 K |
| --- | --- | --- | --- | --- | --- | --- |
| 0.12 | 0.041 | 0.016 | 0.024 | 0.020 | 0.030 | 0.040 |
| 0.38 | 0.096 | 0.104 | 0.142 | 0.095 | 0.163 | 0.144 |
| 0.62 | 0.230 | 0.312 | 0.381 | 0.286 | 0.405 | 0.339 |
| 0.88 | 0.573 | 0.530 | 0.557 | 0.521 | 0.558 | 0.560 |
| 1.12 | 0.553 | 0.628 | 0.587 | 0.616 | 0.553 | 0.652 |
| 1.38 | 0.573 | 0.570 | 0.536 | 0.556 | 0.487 | 0.574 |
| 1.62 | 0.446 | 0.433 | 0.428 | 0.469 | 0.414 | 0.433 |
| 1.88 | 0.310 | 0.328 | 0.310 | 0.361 | 0.324 | 0.285 |
| 2.12 | 0.250 | 0.234 | 0.213 | 0.216 | 0.208 | 0.170 |
| 2.38 | 0.179 | 0.137 | 0.135 | 0.121 | 0.115 | 0.103 |
| 2.62 | 0.079 | 0.082 | 0.083 | 0.081 | 0.071 | 0.070 |
| 2.88 | 0.058 | 0.061 | 0.057 | 0.056 | 0.056 | 0.056 |
| 3.12 | 0.039 | 0.047 | 0.042 | 0.047 | 0.051 | 0.051 |
| 3.38 | 0.036 | 0.040 | 0.035 | 0.042 | 0.043 | 0.046 |
| 3.62 | 0.035 | 0.036 | 0.030 | 0.039 | 0.034 | 0.040 |
| 3.88 | 0.027 | 0.035 | 0.029 | 0.038 | 0.032 | 0.037 |
| 4.12 | 0.028 | 0.036 | 0.030 | 0.038 | 0.034 | 0.033 |
| 4.38 | 0.034 | 0.036 | 0.032 | 0.037 | 0.034 | 0.029 |
| 4.62 | 0.036 | 0.032 | 0.033 | 0.035 | 0.033 | 0.029 |
| 4.88 | 0.048 | 0.028 | 0.031 | 0.033 | 0.032 | 0.028 |
| 5.12 | 0.050 | 0.027 | 0.029 | 0.031 | 0.031 | 0.028 |
| 5.38 | 0.033 | 0.027 | 0.027 | 0.028 | 0.027 | 0.028 |
| 5.62 | 0.026 | 0.028 | 0.025 | 0.026 | 0.027 | 0.026 |
| 5.88 | 0.028 | 0.029 | 0.025 | 0.026 | 0.028 | 0.024 |
| 6.12 | 0.024 | 0.027 | 0.025 | 0.026 | 0.028 | 0.022 |
| 6.38 | 0.025 | 0.024 | 0.026 | 0.023 | 0.029 | 0.021 |
| 6.62 | 0.027 | 0.021 | 0.024 | 0.022 | 0.027 | 0.018 |
| 6.88 | 0.024 | 0.018 | 0.019 | 0.020 | 0.022 | 0.016 |
| 7.12 | 0.018 | 0.013 | 0.014 | 0.015 | 0.017 | 0.014 |
| 7.38 | 0.019 | 0.010 | 0.010 | 0.011 | 0.013 | 0.011 |
| 7.62 | 0.014 | 0.007 | 0.008 | 0.009 | 0.010 | 0.009 |
| 7.88 | 0.002 | 0.006 | 0.007 | 0.008 | 0.008 | 0.008 |
| 8.12 | 0.002 | 0.005 | 0.005 | 0.006 | 0.007 | 0.006 |
| 8.38 | 0.001 | 0.004 | 0.004 | 0.005 | 0.005 | 0.005 |
| 8.62 | 0.001 | 0.003 | 0.003 | 0.004 | 0.005 | 0.004 |
| 8.88 | 0.002 | 0.002 | 0.003 | 0.004 | 0.004 | 0.004 |
| 9.12 | 0.001 | 0.002 | 0.003 | 0.003 | 0.003 | 0.003 |
| 9.38 | 0.001 | 0.002 | 0.002 | 0.003 | 0.003 | 0.003 |
| 9.62 | 0.002 | 0.002 | 0.002 | 0.002 | 0.002 | 0.002 |
| 9.88 | 0.001 | 0.001 | 0.002 | 0.002 | 0.002 | 0.002 |
| 10.12 | 0.001 | 0.001 | 0.001 | 0.002 | 0.002 | 0.002 |
| 10.38 | 0.000 | 0.001 | 0.001 | 0.001 | 0.002 | 0.002 |
| 10.62 | 0.000 | 0.001 | 0.001 | 0.001 | 0.001 | 0.001 |
| 10.88 | 0.001 | 0.001 | 0.001 | 0.001 | 0.001 | 0.001 |
| 11.12 | 0.001 | 0.001 | 0.001 | 0.001 | 0.001 | 0.001 |
| 11.38 | 0.000 | 0.000 | 0.001 | 0.001 | 0.001 | 0.001 |
| 11.62 | 0.000 | 0.000 | 0.001 | 0.001 | 0.001 | 0.001 |
| 11.88 | 0.000 | 0.000 | 0.000 | 0.001 | 0.001 | 0.001 |
| 12.12 | 0.000 | 0.000 | 0.000 | 0.000 | 0.001 | 0.001 |
| 12.38 | 0.000 | 0.000 | 0.000 | 0.000 | 0.001 | 0.000 |

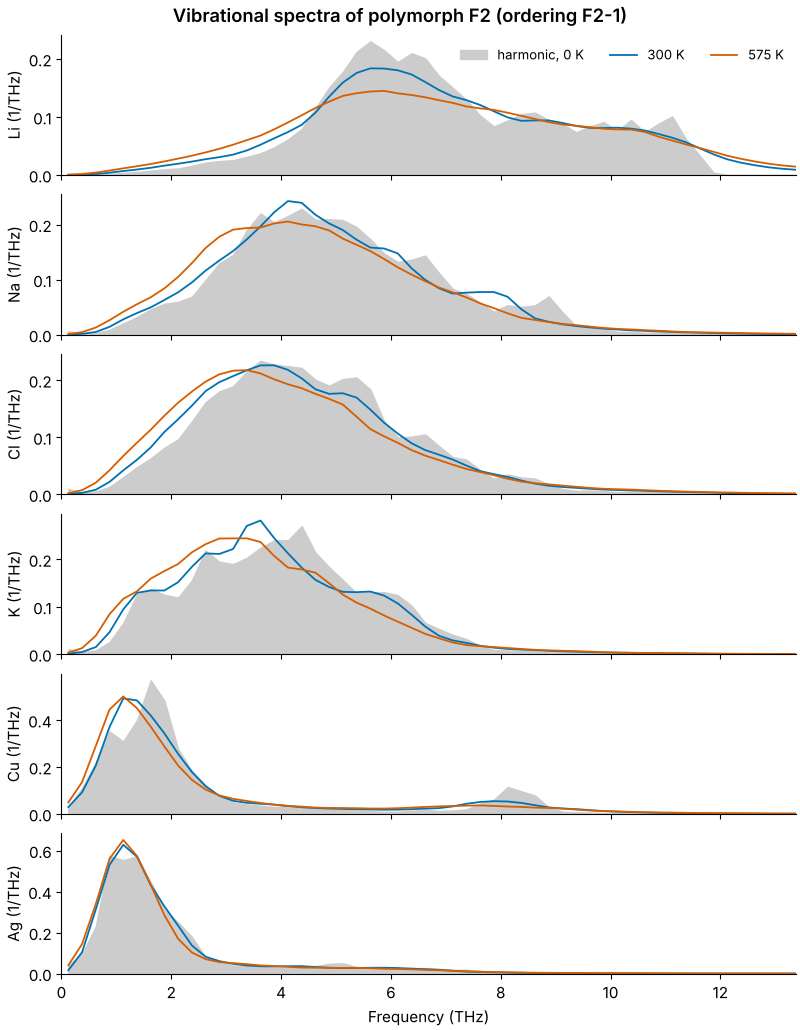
Each element's vibrational spectrum in polymorph F2 (ordering F2-1), from its velocities at 300 and 575 K, over the harmonic spectrum of the same box at 0 K (grey). Each curve has an area of 1.

Each element's mean frequency is the first moment of its spectrum before smoothing, from 0.2 THz to a quarter above the highest harmonic mode. Broad tails count in it, so it can rise while the peaks fall. The table has it in THz, with the error from the scatter between parts of the run, and its change from the harmonic one.

| Element | Harmonic | 300 K | 375 K | 450 K | 500 K | 575 K |
| --- | --- | --- | --- | --- | --- | --- |
| Li | 7.02 | 7.15 ± 0.02 (+1.8%) | 7.12 ± 0.01 (+1.4%) | 7.12 ± 0.01 (+1.5%) | 7.12 ± 0.01 (+1.4%) | 7.12 ± 0.04 (+1.4%) |
| Na | 5.00 | 4.91 ± 0.05 (−1.8%) | 4.84 ± 0.04 (−3.2%) | 4.77 ± 0.03 (−4.6%) | 4.71 ± 0.06 (−5.8%) | 4.67 ± 0.05 (−6.6%) |
| Cl | 4.50 | 4.40 ± 0.01 (−2.3%) | 4.33 ± 0.02 (−3.9%) | 4.28 ± 0.01 (−4.8%) | 4.26 ± 0.01 (−5.4%) | 4.21 ± 0.01 (−6.5%) |
| K | 3.98 | 3.85 ± 0.07 (−3.0%) | 3.81 ± 0.04 (−4.1%) | 3.80 ± 0.06 (−4.4%) | 3.68 ± 0.04 (−7.5%) | 3.62 ± 0.02 (−9.0%) |
| Cu | 2.61 | 2.66 ± 0.05 (+1.7%) | 2.62 ± 0.08 (+0.1%) | 2.56 ± 0.08 (−2.0%) | 2.57 ± 0.06 (−1.8%) | 2.54 ± 0.04 (−2.8%) |
| Ag | 1.95 | 1.90 ± 0.11 (−2.2%) | 1.87 ± 0.08 (−3.9%) | 1.95 ± 0.06 (+0.4%) | 1.93 ± 0.03 (−1.0%) | 1.86 ± 0.03 (−4.5%) |

### Over the orderings

Averaged over these orderings, with their spread and their mean error in quadrature, the volume at 300 K is 19.505 ± 0.059 Å³ per atom, the volume's expansion is 182 ± 18 × 10⁻⁶/K and the heat capacity is 3.37 ± 0.05 k per atom.

